# Simulated properties of Dy5Al2N3F12, polymorph S1 (part 1 of 2)

The nominal charges in Dy5Al2N3F12 are Dy +3, Al +3, N -3 and F -1. A structure search gave the polymorphs and their orderings their names. “The learned potential” is the interatomic potential of that search. PET-MAD and PET-OMat are open learned potentials, and are named wherever they're used. Our DFT code, like VASP, is a plane-wave DFT code. These logs supplement a report on the compound, whose other calculations supply the inputs that aren't derived here.

S1, an ordered state, as relaxed in r²SCAN+rVV10 with no U, in fractional coordinates:
P1; a 5.924, b 7.816, c 13.298, α 73.1, β 87.2, γ 81.1
Dy 0.170 0.961 0.090
Dy 0.671 0.048 0.913
Dy 0.836 0.928 0.351
Dy 0.352 0.827 0.531
Dy 0.842 0.365 0.472
Dy 0.336 0.272 0.651
Dy 0.222 0.800 0.799
Dy 0.718 0.601 0.205
Dy 0.820 0.537 0.754
Dy 0.316 0.292 0.252
Al 0.994 0.651 0.996
Al 0.494 0.645 0.008
Al 0.121 0.312 0.938
Al 0.619 0.248 0.066
N 0.031 0.556 0.885
N 0.528 0.440 0.119
N 0.384 0.180 0.005
N 0.883 0.183 0.998
N 0.221 0.792 0.976
N 0.720 0.767 0.027
F 0.450 0.035 0.384
F 0.145 0.759 0.424
F 0.646 0.178 0.578
F 0.214 0.328 0.488
F 0.520 0.736 0.692
F 0.096 0.696 0.664
F 0.720 0.815 0.516
F 0.950 0.413 0.621
F 0.120 0.288 0.801
F 0.617 0.090 0.203
F 0.966 0.102 0.433
F 0.588 0.366 0.340
F 0.934 0.811 0.216
F 0.437 0.022 0.786
F 0.224 0.019 0.625
F 0.016 0.436 0.311
F 0.477 0.525 0.565
F 0.715 0.652 0.377
F 0.093 0.095 0.237
F 0.592 0.328 0.766
F 0.399 0.766 0.215
F 0.904 0.978 0.787
F 0.544 0.590 0.884
F 0.041 0.474 0.120
Dy has 6 to 8 N/F at 2.14–2.47 Å; Al has 4 N/F at 1.82–1.88 Å.
By those neighbours, the Dy polyhedra share corners, edges and faces with one another and form a three-dimensional network; the Al polyhedra share corners with one another and form chains. All the bonds between cations and anions together form a three-dimensional network.

A calculation below may use another cell or other axes, or relax the structure again.

## Magnetism of Dy5Al2N3F12, polymorph S1

The report has this polymorph's magnetic study, which fixed its Hubbard U as follows.

Our DFT code, linear response in r²SCAN+U, polymorph S1, in a first state, with U in = Dy 4.0 eV, cell repeated 2×1×1
Crystal: 88 atoms, lattice volume = 1163.887 Å³
The response gave no U.

Our DFT code, linear response in r²SCAN+U, polymorph S1, in the lowest state of that study, with U in = Dy 2.77 eV, cell repeated 2×1×1
Crystal: 88 atoms, lattice volume = 1163.887 Å³
The response gave no U.

U by element, polymorph S1. The U used comes from the state before the last search, as the mean over that element's sites, and the last column is how far it moves when recalculated in that search's lowest state
element  U used (eV)  from              change (eV)
Dy       2.77         matched to HSE06  0.05

## Charges and bonding of Dy5Al2N3F12 in polymorph S1

It is one ordered structure, in space group P1.

Bader's analysis divides space at the surfaces across which the electron density has no gradient, so that each nucleus has a basin. The basins were found in the density of all electrons, rebuilt from the projector-augmented waves, with the weights of Yu and Trinkle in critic2. The smooth valence density was then added up in them, since a grid can't resolve the cusps at the nuclei.

The cell has 44 atoms, and these vectors in Å, which fix the axes x, y and z and all fractional coordinates: a₁ = (5.9236, 0.0138, -0.0051); a₂ = (1.1930, 7.7246, 0.0092); a₃ = (0.6558, 3.7981, 12.7270). The 4f electrons of Dy are kept in the core, so their levels, moments and transitions are left out. The density is that of r²SCAN+rVV10 in VASP at 600 eV, on a 3×3×2 mesh of k-points, and is tabulated on a grid of 100×144×240 points.

```
       N       E                     dE             d eps       ncg     rms          rms(c)
DAV:   1    -0.626550895378E+03   -0.62655E+03   -0.93284E+00  5224   0.173E+01    0.578E+00
DAV:   2    -0.626536175275E+03    0.14720E-01   -0.11627E+00  5640   0.530E+00    0.408E+00
DAV:   3    -0.626528593424E+03    0.75819E-02   -0.32958E-01  5896   0.305E+00    0.206E+00
DAV:   4    -0.626519066804E+03    0.95266E-02   -0.10100E-01  5720   0.169E+00    0.805E-01
DAV:   5    -0.626518061791E+03    0.10050E-02   -0.66222E-03  5664   0.390E-01    0.226E-01
DAV:   6    -0.626518112683E+03   -0.50891E-04   -0.18639E-03  5792   0.209E-01    0.127E-01
DAV:   7    -0.626518062841E+03    0.49841E-04   -0.20223E-04  4904   0.724E-02    0.739E-02
DAV:   8    -0.626518006835E+03    0.56006E-04   -0.11209E-04  4944   0.765E-02    0.220E-02
DAV:   9    -0.626518003037E+03    0.37978E-05   -0.86951E-05  4640   0.458E-02
   1 F= -.62651800E+03 E0= -.62651800E+03  d E =-.263478E-24
```

This is critic2's table, with the atoms in order of atomic number. Volumes are in bohr³, each of 0.14818 Å³. The last column has the valence electrons in each basin, and the columns cp, ncp and mult, which label the sites, aren't used. Nor are Pop and Lap, the sums of the whole density and its Laplacian, which the cusps spoil.

```
* Integrated atomic properties
# Integrable properties 1 to 4
# Id   cp   ncp   Name  Z   mult     Volume            Pop             Lap          electrons
  1    1    1      N    7   --   1.18056232E+02  9.18389815E+00 -4.55823732E-01  7.11994543E+00
  2    2    2      N    7   --   1.18270100E+02  9.17286941E+00 -3.67356120E-01  7.11748495E+00
  3    3    3      N    7   --   1.26391314E+02  9.19055789E+00 -1.98191701E-02  7.13618428E+00
  4    4    4      N    7   --   1.26288337E+02  9.17668172E+00 -7.26138833E-01  7.13435462E+00
  5    5    5      N    7   --   1.16804555E+02  9.21217191E+00  2.14594974E+00  7.14551359E+00
  6    6    6      N    7   --   1.16476844E+02  9.19769534E+00 -6.17650020E-01  7.14313772E+00
  7    7    7      F    9   --   8.93038240E+01  9.86107708E+00  3.08408889E-01  7.77406625E+00
  8    8    8      F    9   --   1.03184629E+02  9.74029391E+00 -3.36593328E-01  7.74645317E+00
  9    9    9      F    9   --   1.02627951E+02  9.74111581E+00 -1.84735681E+00  7.74391010E+00
  10   10   10     F    9   --   9.19326608E+01  9.76261973E+00 -2.32515633E-01  7.75845232E+00
  11   11   11     F    9   --   8.44051881E+01  9.93041376E+00  3.51073308E-01  7.76105154E+00
  12   12   12     F    9   --   9.50146699E+01  9.78431513E+00 -1.86824146E-01  7.78704259E+00
  13   13   13     F    9   --   9.21279048E+01  9.79564631E+00  8.00455731E-01  7.75613703E+00
  14   14   14     F    9   --   8.92405376E+01  9.81706451E+00 -1.27377645E-01  7.77583579E+00
  15   15   15     F    9   --   8.75722471E+01  9.88099651E+00  2.43957340E-01  7.85507336E+00
  16   16   16     F    9   --   8.77226725E+01  9.86287911E+00  1.10957039E+00  7.85330639E+00
  17   17   17     F    9   --   9.17958599E+01  9.78002557E+00  1.01703354E-01  7.77946704E+00
  18   18   18     F    9   --   9.40904346E+01  9.79064365E+00  1.92127256E-01  7.78533341E+00
  19   19   19     F    9   --   8.40077576E+01  9.80002406E+00 -2.39888706E-01  7.77952578E+00
  20   20   20     F    9   --   8.44880328E+01  9.80279293E+00  1.70491672E+00  7.77934303E+00
  21   21   21     F    9   --   8.90351915E+01  9.79269631E+00  1.72902460E+00  7.77369272E+00
  22   22   22     F    9   --   8.41370375E+01  9.76239797E+00  2.22189730E-01  7.76068538E+00
  23   23   23     F    9   --   9.04692058E+01  9.77521040E+00  3.10293227E-01  7.78082633E+00
  24   24   24     F    9   --   8.77249221E+01  9.76810934E+00  3.65975740E+00  7.77722397E+00
  25   25   25     F    9   --   9.27241703E+01  9.80389356E+00  1.97325354E-01  7.79434533E+00
  26   26   26     F    9   --   9.27623995E+01  9.83458517E+00 -8.77172228E-01  7.79459654E+00
  27   27   27     F    9   --   1.02973810E+02  9.80989097E+00  1.47687860E-01  7.77349013E+00
  28   28   28     F    9   --   1.03966697E+02  9.79408599E+00  8.59388703E-01  7.77449922E+00
  29   29   29     F    9   --   8.79026647E+01  9.89867627E+00  5.31222889E-01  7.87467319E+00
  30   30   30     F    9   --   8.79558826E+01  9.93833265E+00 -4.63051163E-01  7.87334693E+00
  31   31   31     Al   13  --   2.55903451E+01  1.04888404E+01  1.03672906E-01  5.87835223E-01
  32   32   32     Al   13  --   2.54230444E+01  1.05344850E+01  1.21973021E-01  5.84940847E-01
  33   33   33     Al   13  --   2.74211420E+01  1.10126944E+01 -1.69914750E-01  5.79893636E-01
  34   34   34     Al   13  --   2.80180689E+01  1.06389479E+01  3.77926342E-01  5.87549370E-01
  35   35   35     Dy   66  --   9.52330964E+01  6.26850903E+01  6.36281223E-01  6.94083193E+00
  36   36   36     Dy   66  --   9.57494525E+01  8.76243405E+01  1.14894695E-01  6.94139733E+00
  37   37   37     Dy   66  --   8.62924436E+01  6.07771365E+01 -5.88468554E-01  6.70232906E+00
  38   38   38     Dy   66  --   8.98915478E+01  6.21024694E+01 -2.40632769E-01  6.69571062E+00
  39   39   39     Dy   66  --   8.93153081E+01  6.16928879E+01 -1.04260199E+00  6.69515879E+00
  40   40   40     Dy   66  --   8.67028383E+01  6.13851366E+01 -1.25106943E+00  6.69988099E+00
  41   41   41     Dy   66  --   8.62221614E+01  6.27739239E+01 -3.25343830E+00  6.85349269E+00
  42   42   42     Dy   66  --   8.63343142E+01  6.21032798E+01 -2.96187737E+00  6.85522601E+00
  43   43   43     Dy   66  --   9.27136748E+01  6.42738984E+01  6.93087376E-02  6.78583706E+00
  44   44   44     Dy   66  --   9.27938685E+01  6.12990820E+01 -3.35387156E-02  6.78091758E+00
------------------------------------------------------------------------------------------------
  Sum                            3.92715504E+03  9.80053874E+02 -3.72008049E-11  2.99999999E+02
```

critic2 took 12.1 s, reading the grids included, with 16 threads (AMD EPYC).

The basins hold 300.000 of the cell's 300 valence electrons, and fill 581.94 of its 581.94 Å³. An atom's charge is the valence count that the calculation gives it, less the electrons N in its basin. Its radius is that of a sphere of the basin's volume.

| Site | Atoms | Fractional position | Valence | N | Charge (e) | Volume (Å³) | Radius (Å) |
| --- | --- | --- | --- | --- | --- | --- | --- |
| Dy1 | 1 | 0.170 0.961 0.090 | 9 | 6.941 | +2.059 | 14.11 | 1.50 |
| Dy2 | 1 | 0.671 0.048 0.913 | 9 | 6.941 | +2.059 | 14.19 | 1.50 |
| Dy3 | 1 | 0.836 0.928 0.351 | 9 | 6.702 | +2.298 | 12.79 | 1.45 |
| Dy4 | 1 | 0.352 0.827 0.531 | 9 | 6.696 | +2.304 | 13.32 | 1.47 |
| Dy5 | 1 | 0.842 0.365 0.472 | 9 | 6.695 | +2.305 | 13.24 | 1.47 |
| Dy6 | 1 | 0.336 0.272 0.651 | 9 | 6.700 | +2.300 | 12.85 | 1.45 |
| Dy7 | 1 | 0.222 0.800 0.799 | 9 | 6.854 | +2.146 | 12.78 | 1.45 |
| Dy8 | 1 | 0.718 0.601 0.205 | 9 | 6.855 | +2.145 | 12.79 | 1.45 |
| Dy9 | 1 | 0.820 0.537 0.754 | 9 | 6.786 | +2.214 | 13.74 | 1.49 |
| Dy10 | 1 | 0.316 0.292 0.252 | 9 | 6.781 | +2.219 | 13.75 | 1.49 |
| Al1 | 1 | 0.994 0.651 0.996 | 3 | 0.588 | +2.412 | 3.79 | 0.97 |
| Al2 | 1 | 0.494 0.645 0.008 | 3 | 0.585 | +2.415 | 3.77 | 0.97 |
| Al3 | 1 | 0.121 0.312 0.938 | 3 | 0.580 | +2.420 | 4.06 | 0.99 |
| Al4 | 1 | 0.619 0.248 0.066 | 3 | 0.588 | +2.413 | 4.15 | 1.00 |
| N1 | 1 | 0.031 0.556 0.885 | 5 | 7.120 | -2.120 | 17.49 | 1.61 |
| N2 | 1 | 0.528 0.440 0.119 | 5 | 7.117 | -2.117 | 17.53 | 1.61 |
| N3 | 1 | 0.384 0.180 0.005 | 5 | 7.136 | -2.136 | 18.73 | 1.65 |
| N4 | 1 | 0.883 0.183 0.998 | 5 | 7.134 | -2.134 | 18.71 | 1.65 |
| N5 | 1 | 0.221 0.792 0.976 | 5 | 7.146 | -2.146 | 17.31 | 1.60 |
| N6 | 1 | 0.720 0.767 0.027 | 5 | 7.143 | -2.143 | 17.26 | 1.60 |
| F1 | 1 | 0.450 0.035 0.384 | 7 | 7.774 | -0.774 | 13.23 | 1.47 |
| F2 | 1 | 0.145 0.759 0.424 | 7 | 7.747 | -0.747 | 15.29 | 1.54 |
| F3 | 1 | 0.646 0.178 0.578 | 7 | 7.744 | -0.744 | 15.21 | 1.54 |
| F4 | 1 | 0.214 0.328 0.488 | 7 | 7.758 | -0.758 | 13.62 | 1.48 |
| F5 | 1 | 0.520 0.736 0.692 | 7 | 7.761 | -0.761 | 12.51 | 1.44 |
| F6 | 1 | 0.096 0.696 0.664 | 7 | 7.787 | -0.787 | 14.08 | 1.50 |
| F7 | 1 | 0.720 0.815 0.516 | 7 | 7.756 | -0.756 | 13.65 | 1.48 |
| F8 | 1 | 0.950 0.413 0.621 | 7 | 7.776 | -0.776 | 13.22 | 1.47 |
| F9 | 1 | 0.120 0.288 0.801 | 7 | 7.855 | -0.855 | 12.98 | 1.46 |
| F10 | 1 | 0.617 0.090 0.203 | 7 | 7.853 | -0.853 | 13.00 | 1.46 |
| F11 | 1 | 0.966 0.102 0.433 | 7 | 7.779 | -0.779 | 13.60 | 1.48 |
| F12 | 1 | 0.588 0.366 0.340 | 7 | 7.785 | -0.785 | 13.94 | 1.49 |
| F13 | 1 | 0.934 0.811 0.216 | 7 | 7.779 | -0.779 | 12.45 | 1.44 |
| F14 | 1 | 0.437 0.022 0.786 | 7 | 7.779 | -0.779 | 12.52 | 1.44 |
| F15 | 1 | 0.224 0.019 0.625 | 7 | 7.774 | -0.774 | 13.19 | 1.47 |
| F16 | 1 | 0.016 0.436 0.311 | 7 | 7.761 | -0.761 | 12.47 | 1.44 |
| F17 | 1 | 0.477 0.525 0.565 | 7 | 7.781 | -0.781 | 13.41 | 1.47 |
| F18 | 1 | 0.715 0.652 0.377 | 7 | 7.777 | -0.777 | 13.00 | 1.46 |
| F19 | 1 | 0.093 0.095 0.237 | 7 | 7.794 | -0.794 | 13.74 | 1.49 |
| F20 | 1 | 0.592 0.328 0.766 | 7 | 7.795 | -0.795 | 13.75 | 1.49 |
| F21 | 1 | 0.399 0.766 0.215 | 7 | 7.774 | -0.774 | 15.26 | 1.54 |
| F22 | 1 | 0.904 0.978 0.787 | 7 | 7.774 | -0.774 | 15.41 | 1.54 |
| F23 | 1 | 0.544 0.590 0.884 | 7 | 7.875 | -0.875 | 13.03 | 1.46 |
| F24 | 1 | 0.041 0.474 0.120 | 7 | 7.873 | -0.873 | 13.03 | 1.46 |

For an error bar the charges were found again in r²SCAN with lighter settings: 500 eV, a 2×2×1 mesh, a grid of 90×108×192 points and no rVV10.

```
* Integrated atomic properties
# Integrable properties 1 to 4
# Id   cp   ncp   Name  Z   mult     Volume            Pop             Lap          electrons
  1    1    1      N    7   --   1.17208149E+02  9.22911655E+00  3.94215169E-01  7.11440636E+00
  2    2    2      N    7   --   1.17368589E+02  9.14370270E+00 -4.13739171E-01  7.11162221E+00
  3    3    3      N    7   --   1.26635902E+02  9.16944940E+00 -3.29092447E-01  7.13573687E+00
  4    4    4      N    7   --   1.26461658E+02  9.16875739E+00 -7.11629802E-02  7.13348528E+00
  5    5    5      N    7   --   1.16847156E+02  9.17781953E+00  1.19389591E+00  7.14265779E+00
  6    6    6      N    7   --   1.16417008E+02  9.24135692E+00 -2.49753376E-01  7.13960313E+00
  7    7    7      F    9   --   8.93107279E+01  9.75720469E+00  2.65604931E-01  7.77432029E+00
  8    8    8      F    9   --   1.03682946E+02  9.80666465E+00 -6.94354071E-01  7.74832167E+00
  9    9    9      F    9   --   1.03020675E+02  9.82741900E+00 -7.72408188E-01  7.74530613E+00
  10   10   10     F    9   --   9.21690290E+01  9.72837179E+00  5.68706634E-01  7.76023709E+00
  11   11   11     F    9   --   8.43305806E+01  9.76157830E+00  1.08360390E+00  7.76262163E+00
  12   12   12     F    9   --   9.49932699E+01  9.76401005E+00 -2.21118785E-01  7.78785788E+00
  13   13   13     F    9   --   9.22949134E+01  1.00150019E+01 -4.96338309E-02  7.75744101E+00
  14   14   14     F    9   --   8.94189993E+01  9.74669538E+00 -1.66959283E-01  7.77691726E+00
  15   15   15     F    9   --   8.74509423E+01  9.94719726E+00  8.86429762E-02  7.85356938E+00
  16   16   16     F    9   --   8.75050695E+01  9.84023962E+00 -2.05358179E-02  7.85107550E+00
  17   17   17     F    9   --   9.13823174E+01  9.93396995E+00  1.13844225E+00  7.77779262E+00
  18   18   18     F    9   --   9.40573166E+01  9.76821862E+00  2.60012463E-01  7.78620212E+00
  19   19   19     F    9   --   8.38000566E+01  9.76547586E+00  2.74221591E-01  7.77983235E+00
  20   20   20     F    9   --   8.42716577E+01  9.76833903E+00  1.59715385E-01  7.77958122E+00
  21   21   21     F    9   --   8.79698897E+01  9.99605090E+00  8.96145835E-01  7.77114183E+00
  22   22   22     F    9   --   8.40506475E+01  9.79728010E+00 -2.20776438E-01  7.76237667E+00
  23   23   23     F    9   --   8.99219488E+01  9.78727544E+00 -1.69255891E+00  7.77849764E+00
  24   24   24     F    9   --   8.67160876E+01  9.72543396E+00 -1.38815092E+00  7.77467340E+00
  25   25   25     F    9   --   9.25300224E+01  9.74778861E+00 -7.59873890E-01  7.79422042E+00
  26   26   26     F    9   --   9.25490568E+01  9.77880587E+00  8.22831165E-02  7.79442123E+00
  27   27   27     F    9   --   1.03319974E+02  9.80330500E+00  3.56042629E-01  7.77593569E+00
  28   28   28     F    9   --   1.04274128E+02  9.76475268E+00 -1.88144722E+00  7.77677665E+00
  29   29   29     F    9   --   8.78129032E+01  9.87687382E+00 -7.94679472E-02  7.87243772E+00
  30   30   30     F    9   --   8.77926500E+01  9.94730244E+00  9.53185525E-02  7.87036941E+00
  31   31   31     Al   13  --   2.59670270E+01  1.03110889E+01  1.53269064E-01  5.96024362E-01
  32   32   32     Al   13  --   2.57496718E+01  1.02813010E+01  1.74581179E-01  5.92422950E-01
  33   33   33     Al   13  --   2.76121155E+01  1.05705423E+01 -3.85834350E-02  5.84573862E-01
  34   34   34     Al   13  --   2.83066014E+01  1.04233289E+01  5.83593997E-01  5.93264496E-01
  35   35   35     Dy   66  --   9.50275631E+01  6.18975608E+01  7.14553491E-01  6.93835640E+00
  36   36   36     Dy   66  --   9.55652241E+01  6.07414783E+01 -1.75479028E-01  6.93923681E+00
  37   37   37     Dy   66  --   8.65781063E+01  6.08814969E+01 -1.76771610E+00  6.70083486E+00
  38   38   38     Dy   66  --   9.00862234E+01  6.28536969E+01  1.82076142E-01  6.69445779E+00
  39   39   39     Dy   66  --   8.95986674E+01  6.07347066E+01 -4.70466281E-01  6.69379769E+00
  40   40   40     Dy   66  --   8.69534999E+01  6.14739121E+01 -5.32757926E-01  6.69831246E+00
  41   41   41     Dy   66  --   8.64932735E+01  6.08478700E+01 -1.19909498E+00  6.85340054E+00
  42   42   42     Dy   66  --   8.67024526E+01  6.13451579E+01  2.65169578E+00  6.85573281E+00
  43   43   43     Dy   66  --   9.34547310E+01  6.36007080E+01  1.20662801E+00  6.78748197E+00
  44   44   44     Dy   66  --   9.34956129E+01  5.88151426E+01  6.71882020E-01  6.78266783E+00
------------------------------------------------------------------------------------------------
  Sum                            3.92715504E+03  9.45563449E+02  5.59785551E-12  3.00000003E+02
```

critic2 took 7.2 s, reading the grids included, with 16 threads (AMD EPYC).

Then they were found with those settings in the hybrid HSE06.

```
       N       E                     dE             d eps       ncg     rms          rms(c)
DAV:   1    -0.359501361580E+03   -0.35950E+03   -0.49125E+00  1632   0.890E+00    0.826E+00
DAV:   2    -0.359549785563E+03   -0.48424E-01   -0.38655E-01  2120   0.196E+00    0.117E+01
DAV:   3    -0.359541029781E+03    0.87558E-02   -0.22254E-02  2052   0.648E-01    0.966E+00
DAV:   4    -0.359536034630E+03    0.49952E-02   -0.53304E-03  1472   0.273E-01    0.739E+00
DAV:   5    -0.359533793113E+03    0.22415E-02   -0.39084E-03  1492   0.198E-01    0.556E+00
DAV:   6    -0.359532729301E+03    0.10638E-02   -0.97444E-04  1152   0.145E-01    0.417E+00
DAV:   7    -0.359532201278E+03    0.52802E-03   -0.70772E-04   956   0.110E-01    0.312E+00
DAV:   8    -0.359531948174E+03    0.25310E-03   -0.44397E-04   960   0.112E-01    0.233E+00
DAV:   9    -0.359531828180E+03    0.11999E-03   -0.33290E-04   900   0.912E-02    0.173E+00
DAV:  10    -0.359531775085E+03    0.53095E-04   -0.21422E-04   820   0.766E-02    0.129E+00
DAV:  11    -0.359531750754E+03    0.24332E-04   -0.14239E-04   808   0.668E-02    0.951E-01
DAV:  12    -0.359531739194E+03    0.11560E-04   -0.90396E-05   824   0.521E-02    0.705E-01
DAV:  13    -0.359531733495E+03    0.56983E-05   -0.57172E-05   808   0.431E-02    0.517E-01
DAV:  14    -0.359531729854E+03    0.36412E-05   -0.35486E-05   816   0.341E-02
   1 F= -.35953173E+03 E0= -.35953173E+03  d E =-.269420E-23
```

```
* Integrated atomic properties
# Integrable properties 1 to 4
# Id   cp   ncp   Name  Z   mult     Volume            Pop             Lap          electrons
  1    1    1      N    7   --   1.17064052E+02  9.22616515E+00  4.56386676E-01  7.11054751E+00
  2    2    2      N    7   --   1.17221622E+02  9.14080860E+00 -4.44853433E-01  7.10778996E+00
  3    3    3      N    7   --   1.26506454E+02  9.16527673E+00 -3.48025240E-01  7.13095039E+00
  4    4    4      N    7   --   1.26333494E+02  9.16479746E+00 -6.93001433E-02  7.12887313E+00
  5    5    5      N    7   --   1.16756934E+02  9.17421477E+00  1.33898279E+00  7.13839387E+00
  6    6    6      N    7   --   1.16311325E+02  9.23764834E+00 -2.41095354E-01  7.13532624E+00
  7    7    7      F    9   --   8.93695714E+01  9.76295088E+00  3.59165892E-01  7.78040175E+00
  8    8    8      F    9   --   1.03903579E+02  9.81379148E+00 -6.66735499E-01  7.75607375E+00
  9    9    9      F    9   --   1.03256091E+02  9.83474765E+00 -7.72609835E-01  7.75324469E+00
  10   10   10     F    9   --   9.22397176E+01  9.73562093E+00  6.67260681E-01  7.76797326E+00
  11   11   11     F    9   --   8.43651492E+01  9.76696895E+00  1.09449165E+00  7.76798388E+00
  12   12   12     F    9   --   9.50570748E+01  9.76982592E+00 -2.04642420E-01  7.79379642E+00
  13   13   13     F    9   --   9.23979265E+01  1.00223069E+01 -1.06339269E-01  7.76534764E+00
  14   14   14     F    9   --   8.94686751E+01  9.75229286E+00 -1.26320594E-01  7.78284779E+00
  15   15   15     F    9   --   8.74533181E+01  9.95043159E+00  1.15148825E-01  7.85653395E+00
  16   16   16     F    9   --   8.75045121E+01  9.84341753E+00  1.82599135E-03  7.85394761E+00
  17   17   17     F    9   --   9.14427438E+01  9.94049399E+00  1.06787535E+00  7.78484619E+00
  18   18   18     F    9   --   9.41250640E+01  9.77401011E+00  2.73209312E-01  7.79208992E+00
  19   19   19     F    9   --   8.37663109E+01  9.77063668E+00  2.73716358E-01  7.78456519E+00
  20   20   20     F    9   --   8.42435387E+01  9.77355925E+00  1.74045234E-01  7.78438754E+00
  21   21   21     F    9   --   8.80114984E+01  1.00019594E+01  8.84788821E-01  7.77742152E+00
  22   22   22     F    9   --   8.40975379E+01  9.80277035E+00 -2.22497828E-01  7.76783248E+00
  23   23   23     F    9   --   8.99677602E+01  9.79354351E+00 -1.70285176E+00  7.78525759E+00
  24   24   24     F    9   --   8.67541299E+01  9.73139118E+00 -1.43330575E+00  7.78086904E+00
  25   25   25     F    9   --   9.26067643E+01  9.75326824E+00 -6.94860845E-01  7.79940867E+00
  26   26   26     F    9   --   9.26321549E+01  9.78436475E+00  9.22600722E-02  7.79970695E+00
  27   27   27     F    9   --   1.03461896E+02  9.81020003E+00  2.97264989E-01  7.78232685E+00
  28   28   28     F    9   --   1.04426468E+02  9.77168988E+00 -1.67749039E+00  7.78321469E+00
  29   29   29     F    9   --   8.78055927E+01  9.87911435E+00 -9.03690415E-02  7.87421846E+00
  30   30   30     F    9   --   8.77856325E+01  9.94949024E+00  1.33274972E-01  7.87212145E+00
  31   31   31     Al   13  --   2.62475286E+01  1.03257287E+01  1.44263889E-01  6.10128532E-01
  32   32   32     Al   13  --   2.60257779E+01  1.02958513E+01  1.66805403E-01  6.06437870E-01
  33   33   33     Al   13  --   2.79052919E+01  1.05848698E+01 -8.22360779E-02  5.98335735E-01
  34   34   34     Al   13  --   2.86236429E+01  1.04379105E+01  5.70933297E-01  6.07290546E-01
  35   35   35     Dy   66  --   9.49024921E+01  6.18859024E+01  5.14258841E-01  6.92641017E+00
  36   36   36     Dy   66  --   9.54404076E+01  6.07297203E+01 -1.87602777E-01  6.92719596E+00
  37   37   37     Dy   66  --   8.63781956E+01  6.08622266E+01 -1.68672669E+00  6.68270076E+00
  38   38   38     Dy   66  --   8.98471593E+01  6.28333138E+01  2.71525378E-01  6.67547534E+00
  39   39   39     Dy   66  --   8.93677599E+01  6.07146040E+01 -4.32619740E-01  6.67504612E+00
  40   40   40     Dy   66  --   8.67518732E+01  6.14544655E+01 -5.02262216E-01  6.68003158E+00
  41   41   41     Dy   66  --   8.63505168E+01  6.08332469E+01 -1.19359581E+00  6.83899344E+00
  42   42   42     Dy   66  --   8.65670839E+01  6.13306123E+01  2.64114623E+00  6.84138335E+00
  43   43   43     Dy   66  --   9.31835976E+01  6.35812567E+01  8.81835545E-01  6.76862855E+00
  44   44   44     Dy   66  --   9.32271245E+01  5.87955697E+01  4.65874505E-01  6.76364696E+00
------------------------------------------------------------------------------------------------
  Sum                            3.92715504E+03  9.45563036E+02 -5.84449156E-12  3.00000003E+02
```

The error bar is the root of the sum of the squares of the two changes in each element's mean. It covers the settings and the choice between these two functionals, and not the choice of how to divide space.

| Element | First run (e) | Lighter settings (e) | HSE06 (e) | ± |
| --- | --- | --- | --- | --- |
| Dy | +2.205 | +2.206 | +2.222 | 0.017 |
| Al | +2.415 | +2.408 | +2.394 | 0.015 |
| N | -2.133 | -2.130 | -2.125 | 0.005 |
| F | -0.788 | -0.788 | -0.794 | 0.006 |

Hirshfeld's rule divides space otherwise. It shares the density at each point among the atoms in proportion to their free, neutral densities, and usually gives smaller charges. Here it was applied to the smooth valence density of the first run.

```
* Integrated atomic properties
# Integrable properties 1 to 4
# Id   cp   ncp   Name  Z   mult     Volume            Pop             Lap          electrons
  1    1    1      N    7   --   5.73749415E+01  7.55073312E+00 -2.14911346E+00  5.46324477E+00
  2    2    2      N    7   --   5.75498588E+01  7.54166769E+00 -2.15206039E+00  5.46316520E+00
  3    3    3      N    7   --   5.91352577E+01  7.52347405E+00 -2.25026955E+00  5.44888500E+00
  4    4    4      N    7   --   5.92143089E+01  7.51053463E+00 -2.25222967E+00  5.44829812E+00
  5    5    5      N    7   --   5.69957717E+01  7.52975861E+00 -2.21870052E+00  5.44094991E+00
  6    6    6      N    7   --   5.70247858E+01  7.51745521E+00 -2.21307697E+00  5.44077316E+00
  7    7    7      F    9   --   5.79718151E+01  9.32036548E+00 -2.29670602E+00  7.22673766E+00
  8    8    8      F    9   --   6.53342701E+01  9.24077245E+00 -2.08655129E+00  7.23824703E+00
  9    9    9      F    9   --   6.52631990E+01  9.24381859E+00 -2.08066093E+00  7.23783179E+00
  10   10   10     F    9   --   6.12218751E+01  9.26686806E+00 -2.08437485E+00  7.25544436E+00
  11   11   11     F    9   --   5.53449970E+01  9.39593992E+00 -2.30753592E+00  7.21700331E+00
  12   12   12     F    9   --   5.92005170E+01  9.22599506E+00 -2.33568522E+00  7.22329512E+00
  13   13   13     F    9   --   6.13922648E+01  9.30063949E+00 -2.08439234E+00  7.25364494E+00
  14   14   14     F    9   --   5.76109505E+01  9.27515821E+00 -2.29326985E+00  7.22704112E+00
  15   15   15     F    9   --   5.41387864E+01  9.18375982E+00 -2.77490552E+00  7.15077728E+00
  16   16   16     F    9   --   5.42558775E+01  9.16754586E+00 -2.77270029E+00  7.15093111E+00
  17   17   17     F    9   --   5.97525548E+01  9.24732728E+00 -2.22289233E+00  7.24092785E+00
  18   18   18     F    9   --   5.88932769E+01  9.23248761E+00 -2.33875552E+00  7.22146597E+00
  19   19   19     F    9   --   5.52699786E+01  9.24569925E+00 -2.35307775E+00  7.21680039E+00
  20   20   20     F    9   --   5.55296204E+01  9.24935903E+00 -2.34870700E+00  7.21768947E+00
  21   21   21     F    9   --   5.79836902E+01  9.25433504E+00 -2.27303674E+00  7.22897084E+00
  22   22   22     F    9   --   5.53528540E+01  9.22834350E+00 -2.29566475E+00  7.21718888E+00
  23   23   23     F    9   --   5.91859327E+01  9.23717107E+00 -2.25491034E+00  7.23733690E+00
  24   24   24     F    9   --   5.73578210E+01  9.22647838E+00 -2.28259296E+00  7.22940371E+00
  25   25   25     F    9   --   5.86353754E+01  9.24371502E+00 -2.33111107E+00  7.22838374E+00
  26   26   26     F    9   --   5.87723831E+01  9.27532180E+00 -2.32853892E+00  7.22974277E+00
  27   27   27     F    9   --   6.34768277E+01  9.27688094E+00 -2.20367504E+00  7.23277626E+00
  28   28   28     F    9   --   6.38289461E+01  9.26083934E+00 -2.19866840E+00  7.23365273E+00
  29   29   29     F    9   --   5.33364396E+01  9.16451605E+00 -2.87633425E+00  7.13272663E+00
  30   30   30     F    9   --   5.35110782E+01  9.20628276E+00 -2.87482384E+00  7.13368179E+00
  31   31   31     Al   13  --   9.85502658E+01  1.26203122E+01  3.62532386E+00  2.73898184E+00
  32   32   32     Al   13  --   9.85195299E+01  1.26692615E+01  3.62364314E+00  2.73909592E+00
  33   33   33     Al   13  --   1.09310561E+02  1.31187115E+01  3.68716034E+00  2.70367369E+00
  34   34   34     Al   13  --   1.09610067E+02  1.27349636E+01  3.69012474E+00  2.70187143E+00
  35   35   35     Dy   66  --   1.69150863E+02  6.41065108E+01  3.83215179E+00  8.38734643E+00
  36   36   36     Dy   66  --   1.69735908E+02  8.90430960E+01  3.77229901E+00  8.38501253E+00
  37   37   37     Dy   66  --   1.78532198E+02  6.23486294E+01  6.56477301E+00  8.29502362E+00
  38   38   38     Dy   66  --   1.88601357E+02  6.36553307E+01  6.53143928E+00  8.26966267E+00
  39   39   39     Dy   66  --   1.86858647E+02  6.32516554E+01  6.56243075E+00  8.27495249E+00
  40   40   40     Dy   66  --   1.79071344E+02  6.29538954E+01  6.55635886E+00  8.28958279E+00
  41   41   41     Dy   66  --   1.65989705E+02  6.42728467E+01  5.09592975E+00  8.37711421E+00
  42   42   42     Dy   66  --   1.65296357E+02  6.36014967E+01  5.10014072E+00  8.37830915E+00
  43   43   43     Dy   66  --   1.78882290E+02  6.57535610E+01  5.43582022E+00  8.28807185E+00
  44   44   44     Dy   66  --   1.79129690E+02  6.27803596E+01  5.45742623E+00  8.28428290E+00
------------------------------------------------------------------------------------------------
  Sum                            3.92715504E+03  9.80053874E+02 -1.91757721E-11  2.99999999E+02
```

critic2 took 27.7 s, reading the grids included, with 16 threads (AMD EPYC).

| Element | Valence | Mean N | Hirshfeld charge (e) | Bader charge (e) |
| --- | --- | --- | --- | --- |
| Dy | 9 | 8.323 | +0.677 | +2.205 |
| Al | 3 | 2.721 | +0.279 | +2.415 |
| N | 5 | 5.451 | -0.451 | -2.133 |
| F | 7 | 7.216 | -0.216 | -0.788 |

The nominal charges are oxidation states that were assumed with the composition, and not calculated, so they need not be this structure's. Against them the mean Bader charges are Dy +2.20 for +3 (73%), Al +2.41 for +3 (80%), N -2.13 for -3 (71%) and F -0.79 for -1 (79%).

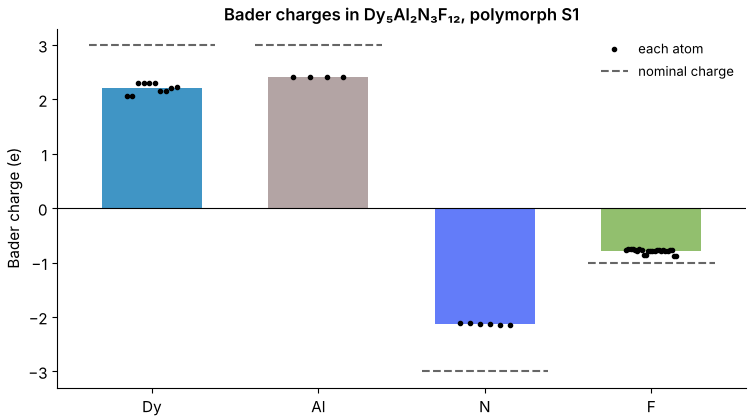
The Bader charge of each atom (dots) and each element's mean (bars), with the assumed nominal charges (dashed).

Neighbours are pairs with no third atom in the sphere that they span, and within 1.2 times either atom's nearest distance, with each distance scaled by the two covalent radii. A contact with under a fifth of the density of the densest one between the same elements is left out, as is one whose line dips twice. Along each pair's straight line the density of all electrons was interpolated, and its least value found. That lies close to the bond critical point of an unbent bond. It is low where closed shells touch, and higher where electrons are shared. Its place divides the distance into two radii.

| Pair | Distance (Å) | In the cell | Least density (e/Å³) | First radius (Å) | Second radius (Å) |
| --- | --- | --- | --- | --- | --- |
| Al1–N6 | 1.819 | 1 | 0.651 | 0.76 | 1.06 |
| Al2–N5 | 1.819 | 1 | 0.651 | 0.76 | 1.06 |
| Al1–N5 | 1.829 | 1 | 0.638 | 0.77 | 1.06 |
| Al2–N6 | 1.829 | 1 | 0.638 | 0.77 | 1.06 |
| Al1–N1 | 1.833 | 1 | 0.636 | 0.77 | 1.06 |
| Al3–N1 | 1.833 | 1 | 0.630 | 0.77 | 1.06 |
| Al2–N2 | 1.834 | 1 | 0.635 | 0.77 | 1.06 |
| Al4–N2 | 1.835 | 1 | 0.627 | 0.77 | 1.06 |
| Al3–N3 | 1.841 | 1 | 0.623 | 0.77 | 1.07 |
| Al4–N4 | 1.845 | 1 | 0.619 | 0.77 | 1.07 |
| Al3–N4 | 1.868 | 1 | 0.587 | 0.77 | 1.10 |
| Al4–N3 | 1.868 | 1 | 0.587 | 0.77 | 1.10 |
| Dy9–N1 | 2.247 | 1 | 0.583 | 1.19 | 1.06 |
| Dy10–N2 | 2.252 | 1 | 0.576 | 1.19 | 1.06 |
| Dy1–N5 | 2.260 | 1 | 0.547 | 1.20 | 1.06 |
| Dy2–N6 | 2.262 | 1 | 0.545 | 1.20 | 1.06 |
| Dy1–N3 | 2.287 | 1 | 0.519 | 1.21 | 1.07 |
| Dy2–N4 | 2.290 | 1 | 0.516 | 1.21 | 1.08 |
| Dy2–N3 | 2.332 | 1 | 0.469 | 1.21 | 1.12 |
| Dy1–N4 | 2.337 | 1 | 0.464 | 1.22 | 1.12 |
| Dy7–N1 | 2.345 | 1 | 0.463 | 1.22 | 1.13 |
| Dy7–N5 | 2.348 | 1 | 0.465 | 1.22 | 1.13 |
| Dy8–N6 | 2.348 | 1 | 0.465 | 1.22 | 1.13 |
| Dy8–N2 | 2.351 | 1 | 0.457 | 1.22 | 1.13 |
| Al1–F24 | 1.819 | 1 | 0.470 | 0.78 | 1.04 |
| Al2–F23 | 1.821 | 1 | 0.468 | 0.78 | 1.04 |
| Al4–F10 | 1.878 | 1 | 0.396 | 0.79 | 1.09 |
| Al3–F9 | 1.881 | 1 | 0.393 | 0.79 | 1.09 |
| Dy8–F21 | 2.142 | 1 | 0.564 | 1.16 | 0.99 |
| Dy7–F22 | 2.143 | 1 | 0.563 | 1.16 | 0.99 |
| Dy4–F2 | 2.151 | 1 | 0.552 | 1.16 | 0.99 |
| Dy5–F3 | 2.154 | 1 | 0.548 | 1.16 | 0.99 |
| Dy6–F3 | 2.157 | 1 | 0.545 | 1.16 | 0.99 |
| Dy3–F2 | 2.166 | 1 | 0.531 | 1.17 | 1.00 |
| Dy4–F7 | 2.172 | 1 | 0.532 | 1.17 | 1.00 |
| Dy5–F4 | 2.188 | 1 | 0.511 | 1.18 | 1.01 |
| Dy9–F5 | 2.190 | 1 | 0.491 | 1.18 | 1.01 |
| Dy10–F16 | 2.192 | 1 | 0.489 | 1.18 | 1.01 |
| Dy3–F11 | 2.216 | 1 | 0.468 | 1.20 | 1.02 |
| Dy6–F4 | 2.219 | 1 | 0.471 | 1.20 | 1.02 |
| Dy3–F7 | 2.221 | 1 | 0.468 | 1.20 | 1.02 |
| Dy10–F19 | 2.238 | 1 | 0.441 | 1.21 | 1.03 |
| Dy6–F17 | 2.242 | 1 | 0.437 | 1.21 | 1.03 |
| Dy9–F20 | 2.242 | 1 | 0.437 | 1.21 | 1.03 |
| Dy1–F21 | 2.243 | 1 | 0.436 | 1.21 | 1.03 |
| Dy4–F15 | 2.248 | 1 | 0.429 | 1.21 | 1.03 |
| Dy2–F22 | 2.249 | 1 | 0.430 | 1.21 | 1.03 |
| Dy3–F13 | 2.257 | 1 | 0.418 | 1.22 | 1.04 |
| Dy6–F14 | 2.260 | 1 | 0.415 | 1.22 | 1.04 |
| Dy5–F8 | 2.262 | 1 | 0.410 | 1.22 | 1.04 |
| Dy4–F1 | 2.263 | 1 | 0.409 | 1.22 | 1.04 |
| Dy5–F18 | 2.264 | 1 | 0.412 | 1.20 | 1.06 |
| Dy5–F11 | 2.265 | 1 | 0.409 | 1.20 | 1.06 |
| Dy10–F12 | 2.269 | 1 | 0.403 | 1.23 | 1.04 |
| Dy8–F13 | 2.274 | 1 | 0.400 | 1.23 | 1.05 |
| Dy7–F14 | 2.275 | 1 | 0.400 | 1.23 | 1.05 |
| Dy4–F5 | 2.277 | 1 | 0.394 | 1.23 | 1.05 |
| Dy4–F17 | 2.277 | 1 | 0.397 | 1.21 | 1.07 |
| Dy5–F16 | 2.281 | 1 | 0.390 | 1.23 | 1.05 |
| Dy9–F6 | 2.281 | 1 | 0.390 | 1.23 | 1.05 |
| Dy8–F16 | 2.294 | 1 | 0.376 | 1.24 | 1.06 |
| Dy9–F8 | 2.294 | 1 | 0.376 | 1.22 | 1.08 |
| Dy1–F13 | 2.296 | 1 | 0.376 | 1.24 | 1.06 |
| Dy7–F5 | 2.296 | 1 | 0.375 | 1.24 | 1.06 |
| Dy6–F15 | 2.300 | 1 | 0.372 | 1.22 | 1.08 |
| Dy3–F18 | 2.302 | 1 | 0.371 | 1.22 | 1.08 |
| Dy2–F14 | 2.305 | 1 | 0.368 | 1.24 | 1.06 |
| Dy10–F1 | 2.313 | 1 | 0.357 | 1.23 | 1.09 |
| Dy3–F10 | 2.339 | 1 | 0.331 | 1.26 | 1.08 |
| Dy6–F9 | 2.339 | 1 | 0.331 | 1.26 | 1.08 |
| Dy8–F12 | 2.362 | 1 | 0.325 | 1.25 | 1.11 |
| Dy5–F12 | 2.365 | 1 | 0.314 | 1.25 | 1.11 |
| Dy3–F19 | 2.366 | 1 | 0.314 | 1.25 | 1.11 |
| Dy7–F6 | 2.368 | 1 | 0.320 | 1.26 | 1.11 |
| Dy4–F6 | 2.373 | 1 | 0.308 | 1.26 | 1.12 |
| Dy3–F1 | 2.375 | 1 | 0.309 | 1.26 | 1.12 |
| Dy6–F20 | 2.375 | 1 | 0.307 | 1.26 | 1.12 |
| Dy6–F8 | 2.378 | 1 | 0.307 | 1.26 | 1.12 |
| Dy9–F9 | 2.382 | 1 | 0.305 | 1.26 | 1.12 |
| Dy10–F10 | 2.391 | 1 | 0.298 | 1.27 | 1.12 |
| Dy8–F24 | 2.402 | 1 | 0.286 | 1.27 | 1.13 |
| Dy7–F23 | 2.403 | 1 | 0.285 | 1.27 | 1.13 |
| Dy9–F23 | 2.403 | 1 | 0.274 | 1.27 | 1.13 |
| Dy10–F24 | 2.421 | 1 | 0.261 | 1.28 | 1.14 |
| Dy8–F18 | 2.431 | 1 | 0.269 | 1.29 | 1.14 |
| Dy7–F15 | 2.441 | 1 | 0.262 | 1.29 | 1.15 |
| Dy1–F19 | 2.463 | 1 | 0.249 | 1.33 | 1.13 |
| Dy2–F20 | 2.472 | 1 | 0.244 | 1.33 | 1.14 |
| Dy1–Al3 | 2.880 | 1 | 0.198 | 1.47 | 1.41 |
| Dy2–Al4 | 2.890 | 1 | 0.197 | 1.47 | 1.42 |
| Dy8–Al2 | 2.903 | 1 | 0.196 | 1.48 | 1.42 |
| Dy7–Al1 | 2.906 | 1 | 0.196 | 1.48 | 1.42 |

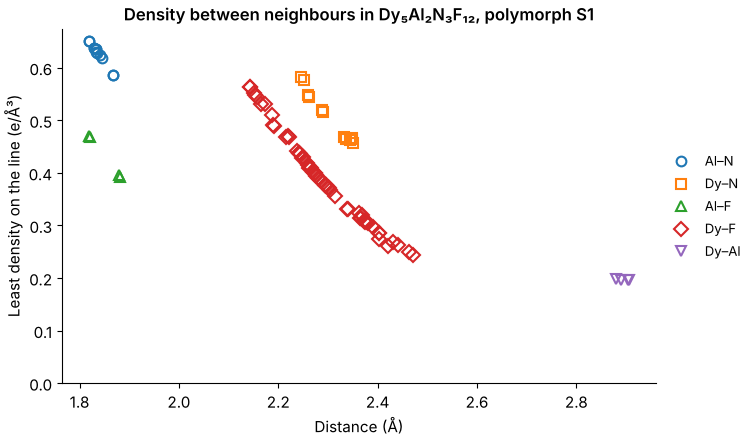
The least electron density on the straight line between each pair of neighbours, against their distance.

This is the density in e/Å³ along the densest contact of each pair of elements, against the share of the way from the first atom to the second.

| Share | Al–N, 1.82 Å | Dy–N, 2.25 Å | Al–F, 1.82 Å | Dy–F, 2.14 Å | Dy–Al, 2.88 Å |
| --- | --- | --- | --- | --- | --- |
| 0.15 | 24.9 | 57.2 | 24.7 | 68.1 | 19.6 |
| 0.20 | 10.2 | 16.5 | 10.1 | 20.4 | 6.41 |
| 0.25 | 3.98 | 6.91 | 3.93 | 8.24 | 2.96 |
| 0.30 | 1.67 | 3.73 | 1.58 | 4.45 | 1.37 |
| 0.35 | 0.876 | 2.1 | 0.745 | 2.56 | 0.635 |
| 0.40 | 0.664 | 1.21 | 0.496 | 1.47 | 0.334 |
| 0.45 | 0.676 | 0.768 | 0.484 | 0.881 | 0.226 |
| 0.50 | 0.794 | 0.601 | 0.598 | 0.617 | 0.199 |
| 0.55 | 0.99 | 0.597 | 0.827 | 0.569 | 0.203 |
| 0.60 | 1.27 | 0.714 | 1.22 | 0.699 | 0.218 |
| 0.65 | 1.65 | 0.962 | 1.87 | 1.05 | 0.235 |
| 0.70 | 2.14 | 1.37 | 2.92 | 1.75 | 0.265 |
| 0.75 | 2.75 | 1.97 | 4.6 | 3.01 | 0.402 |
| 0.80 | 3.44 | 2.77 | 7.13 | 5.24 | 1.15 |
| 0.85 | 4.88 | 3.77 | 10.5 | 8.71 | 4.95 |

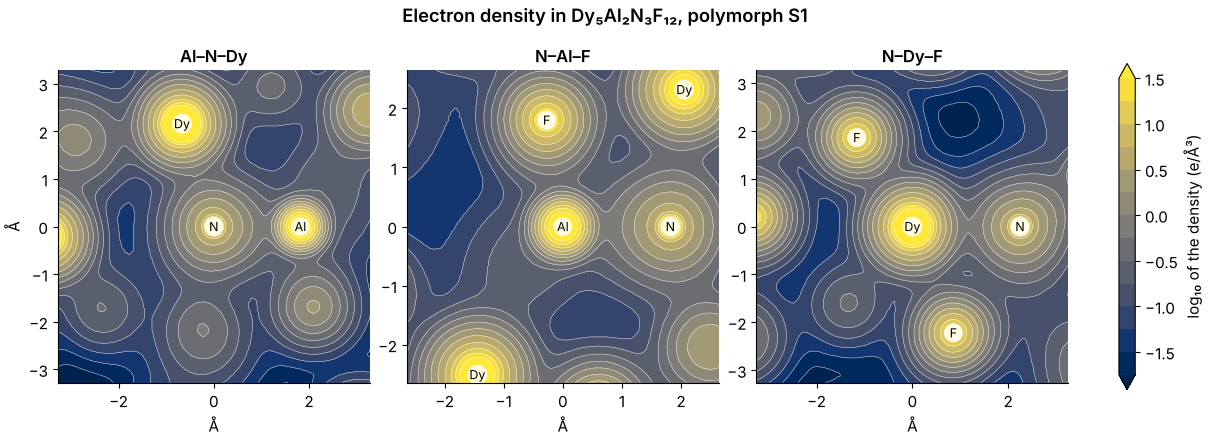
The density of all electrons in planes through Al–N–Dy, N–Al–F and N–Dy–F, with contours a quarter of a decade apart. Atoms within 0.35 Å of a plane are labelled.

The electron localisation function, ELF, is near 1 where electrons pair, 0.5 in a uniform gas, and near 0 between closed shells. It was found from the smooth valence orbitals on a grid of 36×48×80 points, so it is only qualitative near a nucleus, and means nothing inside the cores. These are its values along the same lines.

| Share | Al–N | Dy–N | Al–F | Dy–F | Dy–Al |
| --- | --- | --- | --- | --- | --- |
| 0.25 | 0.26 | 0.18 | 0.07 | 0.18 | 0.33 |
| 0.30 | 0.47 | 0.26 | 0.18 | 0.28 | 0.29 |
| 0.35 | 0.64 | 0.28 | 0.35 | 0.31 | 0.18 |
| 0.40 | 0.75 | 0.27 | 0.51 | 0.26 | 0.10 |
| 0.45 | 0.81 | 0.26 | 0.62 | 0.19 | 0.08 |
| 0.50 | 0.84 | 0.32 | 0.70 | 0.17 | 0.10 |
| 0.55 | 0.85 | 0.47 | 0.76 | 0.23 | 0.14 |
| 0.60 | 0.86 | 0.66 | 0.81 | 0.43 | 0.18 |
| 0.65 | 0.85 | 0.80 | 0.83 | 0.67 | 0.19 |
| 0.70 | 0.82 | 0.85 | 0.83 | 0.80 | 0.16 |
| 0.75 | 0.75 | 0.83 | 0.81 | 0.83 | 0.10 |

| Pair | Mean ELF where the density is least |
| --- | --- |
| Al–N | 0.78 |
| Dy–N | 0.33 |
| Al–F | 0.54 |
| Dy–F | 0.14 |
| Dy–Al | 0.11 |

Only the outer shell of Al counts in this ELF, which raises it beside that element even where a bond is ionic. A high value there doesn't show covalent bonding.

Its maxima above 0.6 that lie over 0.45 Å from every nucleus mark bonding pairs, lone pairs, or the closed outer shell of an anion or a cation. One this close to a heavy atom can lie inside its core. In a void with almost no density the function is unreliable. Those over 0.5 Å beyond the nearest atom's covalent radius aren't listed. This is the highest beside each site.

| Nearest site | ELF | Fractional position | Distance (Å) | Next nearest | Its distance (Å) |
| --- | --- | --- | --- | --- | --- |
| N1 | 0.87 | 0.000 0.604 0.925 | 0.74 | Al1 | 1.11 |
| N2 | 0.87 | 0.500 0.521 0.075 | 0.73 | Al2 | 1.11 |
| N3 | 0.87 | 0.472 0.208 0.025 | 0.69 | Al4 | 1.18 |
| N4 | 0.87 | 0.972 0.229 0.975 | 0.69 | Al3 | 1.18 |
| N6 | 0.86 | 0.611 0.729 0.025 | 0.76 | Al2 | 1.10 |
| N5 | 0.86 | 0.111 0.750 0.988 | 0.76 | Al1 | 1.10 |
| F9 | 0.85 | 0.083 0.229 0.800 | 0.54 | Al3 | 2.14 |
| F10 | 0.85 | 0.611 0.021 0.200 | 0.56 | Al4 | 2.12 |
| F3 | 0.85 | 0.667 0.104 0.588 | 0.55 | Dy6 | 2.44 |
| F7 | 0.85 | 0.778 0.792 0.550 | 0.55 | F5 | 2.35 |
| F18 | 0.85 | 0.639 0.667 0.400 | 0.55 | F7 | 2.29 |
| F15 | 0.85 | 0.139 0.042 0.612 | 0.53 | Dy4 | 2.42 |
| F2 | 0.85 | 0.167 0.688 0.425 | 0.55 | Dy4 | 2.41 |
| F4 | 0.85 | 0.250 0.333 0.450 | 0.53 | F16 | 2.24 |
| F22 | 0.85 | 0.861 0.000 0.750 | 0.54 | Dy7 | 2.44 |
| F23 | 0.85 | 0.472 0.562 0.875 | 0.54 | Al2 | 2.06 |
| F24 | 0.85 | 0.000 0.417 0.125 | 0.53 | Al1 | 2.11 |
| F21 | 0.85 | 0.389 0.792 0.250 | 0.55 | Dy8 | 2.43 |
| F17 | 0.85 | 0.556 0.521 0.588 | 0.56 | F8 | 2.38 |
| F11 | 0.84 | 0.028 0.125 0.400 | 0.57 | F19 | 2.26 |
| F1 | 0.84 | 0.389 0.062 0.350 | 0.57 | Dy10 | 1.89 |
| F16 | 0.84 | 0.028 0.479 0.338 | 0.56 | Dy5 | 2.10 |
| F19 | 0.84 | 0.028 0.146 0.212 | 0.55 | Dy10 | 2.36 |
| F6 | 0.84 | 0.056 0.729 0.625 | 0.55 | Dy4 | 2.21 |
| F5 | 0.84 | 0.556 0.792 0.700 | 0.55 | Dy9 | 2.29 |
| F13 | 0.84 | 0.000 0.750 0.225 | 0.56 | Dy8 | 2.25 |
| F14 | 0.84 | 0.472 0.979 0.762 | 0.54 | Dy7 | 2.14 |
| F8 | 0.84 | 0.889 0.438 0.650 | 0.57 | Dy9 | 1.77 |
| F20 | 0.84 | 0.583 0.271 0.800 | 0.54 | Dy2 | 1.96 |
| F12 | 0.84 | 0.528 0.354 0.375 | 0.56 | Dy10 | 2.31 |
| Dy9 | 0.63 | 0.750 0.542 0.700 | 0.83 | F5 | 1.86 |
| Dy10 | 0.63 | 0.250 0.250 0.312 | 0.87 | F16 | 1.85 |

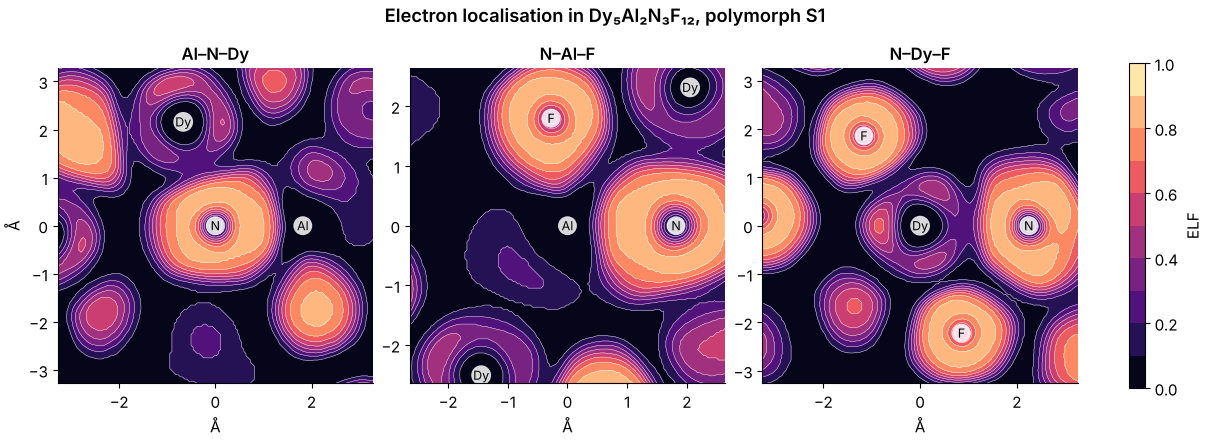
The electron localisation function of the valence electrons in planes through Al–N–Dy, N–Al–F and N–Dy–F. Atoms within 0.35 Å of a plane are labelled, and values inside their cores mean nothing. Any specks or ragged edges where the density is low are numerical noise.

VASP averages an electron's electrostatic energy in the smooth density over a small sphere round each nucleus. Between atoms of one element, a lower energy tends to bind the core electrons more tightly. It isn't a core level, which also feels exchange and correlation, and the true shape of the atom's own shells inside its sphere. So calculated core levels can split by more or less. These are VASP's values in eV, with the atoms in order of atomic number.

```
 average (electrostatic) potential at core
       1-120.4770       2-120.4735       3-120.4648       4-120.4730       5-120.3860
       6-120.3890       7-119.9415       8-119.3957       9-119.3620      10-118.9516
      11-120.1212      12-119.7968      13-118.9936      14-119.9613      15-120.2027
      16-120.1875      17-119.3676      18-119.8101      19-119.6556      20-119.6510
      21-119.6709      22-120.0884      23-119.5157      24-119.6425      25-119.5707
      26-119.5392      27-118.9110      28-118.9215      29-120.1676      30-120.1266
      31 -77.7037      32 -77.7082      33 -77.9579      34 -77.9621      35 -37.4696
      36 -37.4928      37 -39.0018      38 -39.1325      39 -39.1004      40 -39.0550
      41 -38.0794      42 -38.0649      43 -38.8748      44 -38.8991
```

| Site | Energy at the core (eV) | Below the element's mean (eV) | Madelung potential of the Bader charges (V) | Of the nominal charges (V) |
| --- | --- | --- | --- | --- |
| Dy1 | -37.470 | -1.05 | -21.07 | -31.21 |
| Dy2 | -37.493 | -1.02 | -21.07 | -31.20 |
| Dy3 | -39.002 | +0.48 | -21.98 | -27.52 |
| Dy4 | -39.133 | +0.62 | -22.00 | -27.42 |
| Dy5 | -39.100 | +0.58 | -22.07 | -27.50 |
| Dy6 | -39.055 | +0.54 | -21.97 | -27.48 |
| Dy7 | -38.079 | -0.44 | -20.77 | -28.94 |
| Dy8 | -38.065 | -0.45 | -20.74 | -28.95 |
| Dy9 | -38.875 | +0.36 | -20.99 | -28.02 |
| Dy10 | -38.899 | +0.38 | -21.05 | -28.07 |
| Al1 | -77.704 | -0.13 | -27.50 | -37.97 |
| Al2 | -77.708 | -0.12 | -27.52 | -37.96 |
| Al3 | -77.958 | +0.12 | -28.24 | -38.58 |
| Al4 | -77.962 | +0.13 | -28.17 | -38.59 |
| N1 | -120.477 | +0.03 | +26.86 | +34.65 |
| N2 | -120.474 | +0.03 | +26.77 | +34.54 |
| N3 | -120.465 | +0.02 | +25.51 | +32.88 |
| N4 | -120.473 | +0.03 | +25.46 | +32.84 |
| N5 | -120.386 | -0.06 | +26.32 | +33.84 |
| N6 | -120.389 | -0.05 | +26.29 | +33.84 |
| F1 | -119.942 | +0.29 | +8.59 | +12.39 |
| F2 | -119.396 | -0.25 | +7.30 | +10.90 |
| F3 | -119.362 | -0.29 | +7.22 | +10.82 |
| F4 | -118.952 | -0.70 | +7.04 | +10.47 |
| F5 | -120.121 | +0.47 | +9.05 | +13.07 |
| F6 | -119.797 | +0.15 | +8.44 | +11.89 |
| F7 | -118.994 | -0.65 | +7.09 | +10.57 |
| F8 | -119.961 | +0.31 | +8.67 | +12.51 |
| F9 | -120.203 | +0.55 | +10.75 | +12.68 |
| F10 | -120.188 | +0.54 | +10.71 | +12.63 |
| F11 | -119.368 | -0.28 | +7.83 | +11.27 |
| F12 | -119.810 | +0.16 | +8.45 | +11.89 |
| F13 | -119.656 | +0.01 | +8.64 | +11.91 |
| F14 | -119.651 | 0.00 | +8.60 | +11.87 |
| F15 | -119.671 | +0.02 | +8.13 | +11.82 |
| F16 | -120.088 | +0.44 | +9.00 | +12.97 |
| F17 | -119.516 | -0.13 | +8.04 | +11.56 |
| F18 | -119.642 | -0.01 | +8.19 | +11.87 |
| F19 | -119.571 | -0.08 | +8.79 | +11.86 |
| F20 | -119.539 | -0.11 | +8.73 | +11.83 |
| F21 | -118.911 | -0.74 | +7.35 | +10.16 |
| F22 | -118.921 | -0.73 | +7.34 | +10.17 |
| F23 | -120.168 | +0.52 | +12.59 | +13.49 |
| F24 | -120.127 | +0.48 | +12.53 | +13.41 |

The Madelung potentials are Ewald sums over point charges at the other nuclei. A higher one binds electrons more tightly, but it leaves out the atom's own charge and the shapes of its neighbours, so it need not follow small shifts. Their energy, E = ½ Σ qV, is -14.11 eV per atom with the Bader charges and -25.11 with the nominal ones.

## Elastic constants of Dy5Al2N3F12, polymorph S1

The elastic tensor says how hard the crystal is to deform in each way, and so whether it is mechanically stable, how stiff a polycrystal or a film of it would be, and how fast sound travels in it. It is found here by straining the cell a little, relaxing the atoms and reading the stress.

### The set-up

The calculations are in VASP, with the projector augmented-wave method, plane waves up to 600 eV and r²SCAN+rVV10. The cell has 44 atoms, and its k-mesh is 3×3×2, centred on Γ. There is no spin polarisation or spin–orbit coupling. The 4f electrons of Dy are frozen in the core, as in the trivalent ion, so any moment of theirs, its coupling to strain and any change of valence are left out. Every distorted cell keeps that mesh and the same Fourier grids, of which the finer is 120×160×270, so that the errors of the grids cancel between cells. VASP calculates one fixed geometry at a time, which is called a point, and a quasi-Newton optimiser outside it moves the atoms between points, with a first guess at the curvatures that it corrects as it goes. The first point of a run starts from rough orbitals in PBE.

These settings move the minimum a little, so the cell was relaxed again, from where an earlier relaxation had ended, and then the atoms alone. The points' volumes were 581.94, 581.78, 581.78, 581.78, 581.78, 581.78, 581.78 and 581.78 Å³. A soft crystal's stress depends strongly on where its atoms sit, so the limit on forces is 3 meV/Å, or 6 after eight points. VASP's input for the last of these points was:

```
ENCUT = 600
PREC = Normal
LASPH = True
GGA_COMPAT = False
LMAXMIX = 6
LREAL = False
ISIF = 2
ALGO = Normal
EDIFF = 2.2e-06
NELM = 100
NELMIN = 14
NBANDS = 190
ISMEAR = 0
SIGMA = 0.03
NGXF = 120
NGYF = 160
NGZF = 270
NGX = 40
NGY = 50
NGZ = 90
AMIX = 0.4
AMIX_MAG = 0.6
BMIX_MAG = 0.3
AMIN = 0.1
METAGGA = R2SCAN
LUSE_VDW = True
IVDW_NL = 2
BPARAM = 11.95
CPARAM = 0.0093
```

At the first point the electrons settled in these cycles, whose columns are the step, the energy in eV, its change, the change of the band energy, the number of evaluations, and the residuals of the orbitals and of the density:

```
DAV:   1    -0.626549947693E+03   -0.62655E+03   -0.93296E+00  5216   0.173E+01    0.578E+00
DAV:   2    -0.626535045207E+03    0.14902E-01   -0.11631E+00  5640   0.530E+00    0.408E+00
DAV:   3    -0.626527304977E+03    0.77402E-02   -0.32958E-01  5896   0.305E+00    0.206E+00
DAV:   4    -0.626517692579E+03    0.96124E-02   -0.10079E-01  5720   0.169E+00    0.804E-01
DAV:   5    -0.626516797838E+03    0.89474E-03   -0.66131E-03  5664   0.389E-01    0.226E-01
DAV:   6    -0.626516830587E+03   -0.32750E-04   -0.18541E-03  5792   0.208E-01    0.127E-01
DAV:   7    -0.626516771728E+03    0.58859E-04   -0.20394E-04  5312   0.723E-02    0.740E-02
DAV:   8    -0.626516713585E+03    0.58143E-04   -0.11061E-04  5680   0.759E-02    0.224E-02
DAV:   9    -0.626516707937E+03    0.56477E-05   -0.85817E-05  5680   0.460E-02    0.165E-02
DAV:  10    -0.626516711780E+03   -0.38428E-05   -0.26741E-05  5192   0.236E-02    0.118E-02
DAV:  11    -0.626516711841E+03   -0.61147E-07   -0.36830E-06  3360   0.115E-02
```

For each point the next listing has VASP's last cycle, its energy in eV and its stress, and then the largest force. The stress is in kbar, in the order xx, yy, zz, xy, yz, zx, and is positive in compression. Below, stresses are multiplied by −0.1, to be in GPa and positive in tension, and are put in the order xx, yy, zz, yz, xz, xy.

```
point 1
DAV:  11    -0.626516711841E+03   -0.61147E-07   -0.36830E-06  3360   0.115E-02
   1 F= -.62651671E+03 E0= -.62651671E+03  d E =-.266966E-23
  in kB      -2.57706    -1.98959    -2.16339    -0.01472     0.00459    -0.17400
  largest force 32.9 meV/Å
point 2
DAV:   8    -0.626517555844E+03   -0.16657E-05   -0.11634E-05  4248   0.167E-02
   1 F= -.62651756E+03 E0= -.62651756E+03  d E =-.877466E-20
  in kB      -2.61741    -2.55617    -2.59748     0.04649     0.01804    -0.02606
  largest force 6.8 meV/Å
point 3
DAV:   5    -0.626517555135E+03   -0.57658E-07   -0.39577E-07  2400   0.613E-03
   1 F= -.62651756E+03 E0= -.62651756E+03  d E =-.598108E-19
  in kB      -2.61091    -2.55812    -2.59309     0.04606     0.01274    -0.01929
  largest force 6.9 meV/Å
point 4
DAV:   7    -0.626517628215E+03    0.22135E-06   -0.46779E-06  3392   0.263E-02
   1 F= -.62651763E+03 E0= -.62651763E+03  d E =-.480708E-19
  in kB      -2.62395    -2.55946    -2.59512     0.04780     0.22078    -0.18210
  largest force 5.3 meV/Å
point 5
DAV:  12    -0.626502543625E+03    0.14550E-05   -0.65469E-06  3792   0.211E-02
   1 F= -.62650254E+03 E0= -.62650254E+03  d E =-.947447E-19
  in kB      -2.20359    -2.20997    -2.53423     0.09912     3.40311    -2.85826
  largest force 86.9 meV/Å
point 6
DAV:  12    -0.626517459209E+03   -0.63045E-06   -0.60308E-06  3296   0.138E-02
   1 F= -.62651746E+03 E0= -.62651746E+03  d E =-.679745E-15
  in kB      -2.55856    -2.45114    -2.45410     0.03911     0.59345    -0.52735
  largest force 7.2 meV/Å
point 7
DAV:  14    -0.626517620186E+03   -0.53114E-09   -0.29526E-08  2336   0.726E-04
   1 F= -.62651762E+03 E0= -.62651762E+03  d E =-.133843E-11
  in kB      -2.59954    -2.50778    -2.53791     0.05001     0.32852    -0.28706
  largest force 1.7 meV/Å
point 8
DAV:  14    -0.626517620189E+03   -0.10550E-09   -0.10635E-10  2160   0.493E-05
   1 F= -.62651762E+03 E0= -.62651762E+03  d E =-.606205E-11
  in kB      -2.60044    -2.50865    -2.53876     0.05005     0.32850    -0.28699
  largest force 1.7 meV/Å
```

The last point's cell, and its atoms' positions in Å and forces in eV/Å, follow. The atoms are in the order 6 N, 24 F, 4 Al and 10 Dy.

```
  volume of cell :      581.78
      direct lattice vectors                 reciprocal lattice vectors
     5.923218901  0.001064544 -0.003060675     0.168831553 -0.026513185 -0.000645625
     1.212321756  7.719833497  0.001231070    -0.000043356  0.129549476 -0.038845625
     0.647843865  3.815519460 12.723967351     0.000040616 -0.000018912  0.078595443

 POSITION                                       TOTAL-FORCE (eV/Angst)
 -----------------------------------------------------------------------------------
      1.43000      7.66886     11.25662         0.000287      0.000171      0.000222
      3.74162      3.85286      1.51644         0.001152      0.000154     -0.000842
      2.49607      1.41008      0.05868         0.000076     -0.000221      0.000058
      6.10308      5.22783     12.70161         0.000219     -0.000015      0.000017
      2.90021      9.84049     12.42662         0.000053      0.000110      0.000393
      5.21348      6.02578      0.33715         0.000245      0.000091     -0.000073
      2.95485      1.72806      4.88270        -0.000033      0.000840      0.000111
      2.04870      7.46933      5.39949         0.000108      0.000590     -0.000359
      4.41034      3.58229      7.35724        -0.000589     -0.000461     -0.000097
      1.98543      4.40149      6.20618        -0.000261      0.000129     -0.000086
      4.41778      8.33763      8.80375        -0.000147     -0.000649     -0.000390
      1.83573      7.91147      8.44328         0.000612     -0.000324      0.000263
      5.58303      8.26635      6.56175         0.000342      0.000154     -0.000164
      6.53197      5.56628      7.89774        -0.000418     -0.000288      0.000239
      1.57259      5.27928     10.18906        -0.000463     -0.000649     -0.000214
      3.89708      1.46532      2.58018        -0.000526      0.000013      0.000153
      6.13995      2.42469      5.52793        -0.000577      0.000570     -0.000370
      4.15208      4.11140      4.32693        -0.000669      0.000505      0.000019
      6.65664      7.08132      2.74883         0.000066      0.000137      0.000078
      3.12113      3.17689     10.00497        -0.000039     -0.000016     -0.000178
      1.74426      2.54651      7.95609         0.000101     -0.000283     -0.000254
      0.82385      4.54181      3.96375        -0.001327      0.000031      0.001092
      3.83269      6.21771      7.18840         0.000939     -0.000643     -0.000516
      5.27527      6.46070      4.79623        -0.000532      0.000923     -0.000272
      0.81797      1.63458      3.01184         0.000166     -0.000203      0.000134
      4.40178      5.45786      9.74492         0.000107      0.000147     -0.000288
      3.43491      6.73643      2.74267        -0.000599     -0.000309      0.000693
      7.04105     10.55221     10.01620        -0.000129     -0.000641     -0.000299
      4.50738      7.93032     11.24283         0.000211     -0.000414      0.000028
      0.89919      4.11430      1.52835         0.000374      0.000359     -0.000018
      7.32129      8.82872     12.67271         0.000051     -0.000191      0.000384
      3.71057      5.01214      0.09653         0.000032     -0.000060     -0.000188
      1.70037      5.98479     11.92782         0.000181      0.000096     -0.000118
      4.01320      2.16888      0.84127         0.000235      0.000003      0.000167
      2.23214      7.76026      1.14859         0.000221      0.000244      0.000353
      4.62508      3.85738     11.61188         0.000182      0.000255     -0.000333
      6.30222      8.49583      4.47388         0.000014     -0.000199      0.000288
      3.42150      8.41928      6.75655        -0.000027      0.000084      0.000197
      5.74064      4.60785      6.00811        -0.000240      0.000137      0.000709
      2.74229      4.59314      8.28325         0.000420      0.000364      0.000188
      2.79679      9.22749     10.16093         0.000038     -0.000128     -0.000272
      5.11552      5.41528      2.60560         0.000015     -0.000105      0.000217
      5.99367      7.02975      9.58369        -0.000187      0.000016     -0.000052
      2.39405      3.21394      3.20221         0.000319     -0.000322     -0.000624
 -----------------------------------------------------------------------------------
    total drift:                                0.004215     -0.002700      0.002285
```

This is the unstrained structure of polymorph S1. Reduced by its symmetry, with the conventional cell in Å and degrees and one atom of each site, it is:

```
P1; a 5.923, b 7.814, c 13.300, α 73.1, β 87.2, γ 81.1
Dy 0.170 0.961 0.090
Dy 0.671 0.048 0.913
Dy 0.836 0.927 0.352
Dy 0.350 0.828 0.531
Dy 0.843 0.363 0.472
Dy 0.336 0.273 0.651
Dy 0.221 0.801 0.799
Dy 0.718 0.600 0.205
Dy 0.819 0.538 0.753
Dy 0.317 0.292 0.252
Al 0.994 0.651 0.996
Al 0.494 0.645 0.008
Al 0.121 0.312 0.937
Al 0.620 0.248 0.066
N 0.031 0.556 0.885
N 0.529 0.440 0.119
N 0.384 0.180 0.005
N 0.884 0.184 0.998
N 0.221 0.792 0.977
N 0.720 0.767 0.027
F 0.450 0.034 0.384
F 0.144 0.758 0.424
F 0.645 0.178 0.578
F 0.214 0.329 0.488
F 0.519 0.738 0.692
F 0.095 0.697 0.664
F 0.719 0.816 0.516
F 0.950 0.414 0.621
F 0.119 0.288 0.801
F 0.617 0.089 0.203
F 0.969 0.099 0.435
F 0.589 0.364 0.340
F 0.934 0.810 0.216
F 0.436 0.023 0.786
F 0.222 0.021 0.625
F 0.016 0.434 0.311
F 0.478 0.526 0.565
F 0.716 0.650 0.377
F 0.093 0.095 0.237
F 0.592 0.328 0.766
F 0.400 0.766 0.216
F 0.903 0.978 0.787
F 0.543 0.590 0.884
F 0.042 0.474 0.120
Dy has 6 to 8 N/F at 2.14–2.47 Å; Al has 4 N/F at 1.82–1.88 Å.
```

Tensors and directions refer to the frame that has x along a and y in the plane of a and b. In it the conventional cell's vectors, in Å, are:

```
a = 5.9232 0.0011 -0.0031
b = 1.2123 7.7198 0.0012
c = 0.6478 3.8155 12.7240
```

### The strained cells

Hooke's law in Voigt's notation is σ = C ε, where the indices 1 to 6 stand for xx, yy, zz, yz, xz and xy, and a shear is the engineering strain, twice the tensor's entry. The symmetry of this cell leaves 21 independent constants. Each strain gives six stresses, and 6 strains fix them all. Each is taken with both signs, and half the difference of the two stresses is used, which cancels the stress at rest and the term of second order. In each run the first point has the atoms carried along by the strain, and the later ones relax them at a fixed cell. The last geometry is calculated again, from its own orbitals, since the stress settles later than the energy. The forces' change between such repeats is their noise, and can take them a little over the limit.

Strain 1 is ε₁ = 1%.

```
point 1
DAV:  11    -0.626475283135E+03    0.77845E-06   -0.32589E-06  3360   0.122E-02
   1 F= -.62647528E+03 E0= -.62647528E+03  d E =-.180112E-16
  in kB     -26.40757   -11.12883   -12.29171     0.78216     0.31350    -0.31381
  largest force 184.7 meV/Å
point 2
DAV:  10    -0.626487766937E+03   -0.61204E-06   -0.19139E-05  4800   0.287E-02
   1 F= -.62648777E+03 E0= -.62648777E+03  d E =-.862340E-16
  in kB     -19.26610    -8.06718    -9.43171    -0.17164     0.27970    -0.30179
  largest force 9.5 meV/Å
point 3
DAV:   6    -0.626487831292E+03    0.12506E-05   -0.90611E-06  4168   0.226E-02
   1 F= -.62648783E+03 E0= -.62648783E+03  d E =-.152288E-14
  in kB     -19.51988    -8.13944    -9.47475    -0.25237     0.26784    -0.30904
  largest force 5.6 meV/Å
point 4
DAV:   6    -0.626487739616E+03   -0.56978E-07   -0.10157E-05  4392   0.240E-02
   1 F= -.62648774E+03 E0= -.62648774E+03  d E =-.149218E-12
  in kB     -19.58731    -8.09460    -9.35260    -0.34850     0.30706    -0.35248
  largest force 4.5 meV/Å
point 5
DAV:  14    -0.626487813335E+03   -0.18117E-08   -0.68380E-09  2160   0.454E-04
   1 F= -.62648781E+03 E0= -.62648781E+03  d E =-.539628E-30
  in kB     -19.52944    -8.08440    -9.36756    -0.30613     0.30764    -0.34916
  largest force 3.4 meV/Å
point 6
DAV:  14    -0.626487224601E+03   -0.62915E-07   -0.28705E-07  2400   0.454E-03
   1 F= -.62648722E+03 E0= -.62648722E+03  d E =-.385461E-25
  in kB     -19.15503    -7.98419    -9.53235    -0.01853     0.12068    -0.18109
  largest force 17.7 meV/Å
point 7
DAV:  14    -0.626487845668E+03    0.57698E-08   -0.25570E-07  2376   0.283E-03
   1 F= -.62648785E+03 E0= -.62648785E+03  d E =-.482790E-22
  in kB     -19.44393    -8.06343    -9.39435    -0.24922     0.26970    -0.31362
  largest force 0.6 meV/Å
point 8
DAV:  14    -0.626487845677E+03    0.17462E-09   -0.37675E-10  2160   0.103E-04
   1 F= -.62648785E+03 E0= -.62648785E+03  d E =-.618491E-22
  in kB     -19.44167    -8.06132    -9.39209    -0.24938     0.26979    -0.31363
  largest force 0.5 meV/Å
```

The last point's cell, positions and forces are:

```
  volume of cell :      587.59
      direct lattice vectors                 reciprocal lattice vectors
     5.982451100  0.001064500 -0.003060700     0.167159953 -0.026513185 -0.000645625
     1.224445000  7.719833500  0.001231100    -0.000042926  0.129549476 -0.038845625
     0.654322300  3.815519500 12.723967400     0.000040214 -0.000018912  0.078595442

 POSITION                                       TOTAL-FORCE (eV/Angst)
 -----------------------------------------------------------------------------------
      1.44856      7.66948     11.25541        -0.000067     -0.000048      0.000062
      3.78349      3.85343      1.51769        -0.000003     -0.000071     -0.000141
      2.51880      1.41224      0.06244         0.000128     -0.000009     -0.000026
      6.16182      5.23003     12.69741         0.000186     -0.000020      0.000083
      2.93340      9.83333     12.43632        -0.000041      0.000264     -0.000237
      5.26962      6.01873      0.32708         0.000019      0.000260      0.000231
      2.98099      1.73056      4.88226         0.000126      0.000015     -0.000111
      2.06024      7.48883      5.40348         0.000052     -0.000039     -0.000093
      4.44139      3.59718      7.35423        -0.000007     -0.000158      0.000176
      1.98412      4.39804      6.21266         0.000436     -0.000071     -0.000024
      4.45280      8.31700      8.80546         0.000029      0.000081      0.000059
      1.85390      7.91382      8.44449         0.000046     -0.000129      0.000081
      5.62182      8.26057      6.55648         0.000373      0.000034     -0.000059
      6.59056      5.56756      7.90000        -0.000003     -0.000005      0.000249
      1.59695      5.28209     10.18643        -0.000241     -0.000057      0.000117
      3.94491      1.46823      2.58280        -0.000087     -0.000039     -0.000048
      6.17380      2.42846      5.53781        -0.000225      0.000069     -0.000148
      4.18765      4.12030      4.32643        -0.000064      0.000073      0.000081
      6.72915      7.07930      2.74802         0.000080      0.000027     -0.000198
      3.15681      3.17545     10.00528         0.000050     -0.000012      0.000181
      1.77515      2.54074      7.96233        -0.000019     -0.000055      0.000117
      0.82009      4.52032      3.96259        -0.000139      0.000059     -0.000127
      3.85096      6.21714      7.17557         0.000135     -0.000091     -0.000121
      5.34146      6.45658      4.78862        -0.000028      0.000035     -0.000112
      0.83551      1.63569      3.01922        -0.000060      0.000029     -0.000125
      4.45419      5.45906      9.73841        -0.000018      0.000058      0.000192
      3.48443      6.73344      2.72425         0.000148      0.000217     -0.000228
      7.12604     10.54762     10.03434         0.000173      0.000296      0.000160
      4.55813      7.93636     11.24346        -0.000057     -0.000093     -0.000061
      0.91413      4.12122      1.52767        -0.000084     -0.000057      0.000042
      7.39830      8.83316     12.67012         0.000038     -0.000080      0.000043
      3.75153      5.01636      0.09893         0.000021     -0.000051      0.000012
      1.71723      5.98435     11.93023         0.000113      0.000167      0.000047
      4.05313      2.16830      0.83876         0.000102      0.000145     -0.000025
      2.25199      7.76218      1.15194         0.000030     -0.000170      0.000002
      4.66840      3.85934     11.60799         0.000100      0.000050     -0.000079
      6.36323      8.49903      4.47577        -0.000145     -0.000142      0.000023
      3.45819      8.41440      6.75642        -0.000269     -0.000174      0.000232
      5.79509      4.60485      6.00933        -0.000386      0.000199     -0.000111
      2.76636      4.59657      8.28065        -0.000159     -0.000065     -0.000055
      2.83080      9.22210     10.16558         0.000196     -0.000116     -0.000042
      5.17254      5.41060      2.60073         0.000094     -0.000080      0.000010
      6.05907      7.03287      9.58677        -0.000344     -0.000248     -0.000010
      2.42347      3.21797      3.19958        -0.000231      0.000003     -0.000018
 -----------------------------------------------------------------------------------
    total drift:                                0.000500     -0.002019      0.001190
```

Strain 1 reversed is ε₁ = −1%.

```
point 1
DAV:  11    -0.626470155176E+03   -0.81218E-07   -0.37801E-06  3360   0.114E-02
   1 F= -.62647016E+03 E0= -.62647016E+03  d E =-.176154E-30
  in kB      22.51297     6.59475     7.61752    -0.77875     0.34443    -0.25501
  largest force 201.7 meV/Å
point 2
DAV:  11    -0.626484114386E+03    0.28990E-06   -0.31984E-06  2928   0.145E-02
   1 F= -.62648411E+03 E0= -.62648411E+03  d E =-.878360E-21
  in kB      14.51385     3.25866     4.33144     0.23243     0.15368    -0.06526
  largest force 8.1 meV/Å
point 3
DAV:   6    -0.626484262828E+03    0.64851E-06   -0.21683E-05  5232   0.327E-02
   1 F= -.62648426E+03 E0= -.62648426E+03  d E =-.325092E-21
  in kB      14.64938     3.45014     4.56935     0.26919     0.19098    -0.07152
  largest force 5.0 meV/Å
point 4
DAV:  12    -0.626459220366E+03   -0.58031E-06   -0.18392E-06  2816   0.103E-02
   1 F= -.62645922E+03 E0= -.62645922E+03  d E =-.254388E-19
  in kB      16.67212     6.08575     7.59948     1.12358     1.12853    -0.37197
  largest force 100.1 meV/Å
point 5
DAV:  14    -0.626484209952E+03   -0.12690E-06   -0.62507E-07  2544   0.434E-03
   1 F= -.62648421E+03 E0= -.62648421E+03  d E =-.528337E-18
  in kB      14.85158     3.62453     4.75926     0.32855     0.27119    -0.12294
  largest force 5.4 meV/Å
point 6
DAV:  14    -0.626484258890E+03    0.95679E-09   -0.10262E-08  2168   0.419E-04
   1 F= -.62648426E+03 E0= -.62648426E+03  d E =-.545303E-18
  in kB      14.81035     3.56704     4.68099     0.31256     0.24189    -0.11485
  largest force 2.6 meV/Å
point 7
DAV:  14    -0.626484258892E+03   -0.58571E-09   -0.20515E-10  2160   0.659E-05
   1 F= -.62648426E+03 E0= -.62648426E+03  d E =-.573658E-18
  in kB      14.80997     3.56663     4.68066     0.31246     0.24189    -0.11486
  largest force 2.6 meV/Å
```

The last point's cell, positions and forces are:

```
  volume of cell :      575.96
      direct lattice vectors                 reciprocal lattice vectors
     5.863986700  0.001064500 -0.003060700     0.170536923 -0.026513186 -0.000645626
     1.200198600  7.719833500  0.001231100    -0.000043793  0.129549476 -0.038845625
     0.641365500  3.815519500 12.723967400     0.000041026 -0.000018912  0.078595442

 POSITION                                       TOTAL-FORCE (eV/Angst)
 -----------------------------------------------------------------------------------
      1.41174      7.66721     11.25871        -0.002019      0.000068     -0.001430
      3.69970      3.85164      1.51515        -0.001225     -0.000032      0.000974
      2.47446      1.40656      0.05375         0.001749      0.000193     -0.000533
      6.04515      5.22475     12.70710         0.001503      0.000434      0.000990
      2.86596      9.84707     12.41662         0.000478     -0.000248     -0.001811
      5.15615      6.03240      0.34726         0.000627     -0.000527      0.001483
      2.92924      1.72863      4.88513         0.000365      0.000188      0.000199
      2.03899      7.45335      5.39488        -0.001374      0.000363     -0.000614
      4.37885      3.56690      7.35931        -0.001234      0.000288      0.001178
      1.98516      4.40579      6.20106        -0.002463      0.000945     -0.000193
      4.38481      8.35772      8.80193         0.001523      0.001088      0.000459
      1.82061      7.90592      8.44327         0.000667     -0.001427     -0.000460
      5.54727      8.27154      6.56673        -0.001377      0.001204      0.000521
      6.47242      5.56471      7.89685         0.000140      0.000339     -0.000103
      1.54768      5.27489     10.19222        -0.001614     -0.001125     -0.000124
      3.84690      1.46228      2.57837        -0.001196     -0.000497      0.000224
      6.10052      2.42656      5.51298        -0.000498     -0.000547      0.000468
      4.11458      4.10692      4.32697         0.000099     -0.000889      0.000390
      6.58243      7.08540      2.74795         0.000429      0.000120     -0.000466
      3.08492      3.17778     10.00517         0.000069      0.000386      0.000353
      1.71473      2.55009      7.94863        -0.000969      0.000211      0.000252
      0.82797      4.56721      3.96569         0.000339      0.001409      0.000185
      3.81608      6.21616      7.20042        -0.000061     -0.000222     -0.000111
      5.20775      6.46793      4.80318        -0.000131     -0.000248     -0.000452
      0.80188      1.63334      3.00297         0.000272      0.000600      0.000463
      4.34982      5.45552      9.75230         0.000001      0.000997     -0.000686
      3.38302      6.73677      2.76218        -0.000329      0.000518      0.001654
      6.95560     10.55417      9.99674         0.000454     -0.000448     -0.001364
      4.45631      7.92366     11.24216        -0.000541     -0.000269      0.000163
      0.88384      4.10815      1.53010        -0.000711      0.000067     -0.000291
      7.24340      8.82379     12.67568        -0.000213      0.000327     -0.000407
      3.66866      5.00727      0.09412        -0.000417      0.000553      0.000354
      1.68405      5.98420     11.92551         0.000903      0.001220     -0.000054
      3.97331      2.16865      0.84446         0.000948      0.001186     -0.000145
      2.21478      7.75755      1.14565         0.000224     -0.000715     -0.000667
      4.58424      3.85456     11.61524         0.000234     -0.000440     -0.000148
      6.24179      8.49386      4.47092         0.001169     -0.001661      0.000787
      3.38814      8.42266      6.75705         0.002152     -0.000805      0.000291
      5.68398      4.61422      6.00702         0.001953     -0.000343      0.000323
      2.71820      4.58798      8.28607         0.000159     -0.000208     -0.000999
      2.76301      9.23134     10.15641         0.000488     -0.000297      0.000477
      5.05814      5.42038      2.61033         0.000243     -0.000504     -0.000753
      5.92865      7.02566      9.58149        -0.000339     -0.000643     -0.000100
      2.36374      3.21171      3.20571        -0.000479     -0.000607     -0.000280
 -----------------------------------------------------------------------------------
    total drift:                               -0.000108     -0.003446      0.000980
```

Strain 2 is ε₂ = 1%.

```
point 1
DAV:  11    -0.626480420377E+03    0.84261E-06   -0.32246E-06  3360   0.121E-02
   1 F= -.62648042E+03 E0= -.62648042E+03  d E =-.852256E-22
  in kB     -11.22114   -23.86482   -11.29138    -0.53048     0.28919    -0.27076
  largest force 153.2 meV/Å
point 2
DAV:  10    -0.626496728870E+03   -0.15162E-06   -0.60130E-06  3696   0.290E-02
   1 F= -.62649673E+03 E0= -.62649673E+03  d E =-.135849E-18
  in kB      -8.16930   -14.54793    -7.30196    -2.13305     0.01835     0.06859
  largest force 17.2 meV/Å
point 3
DAV:   7    -0.626496906353E+03    0.49297E-06   -0.38360E-06  3104   0.252E-02
   1 F= -.62649691E+03 E0= -.62649691E+03  d E =-.209932E-15
  in kB      -8.14043   -14.75180    -7.08127    -2.16711    -0.02134     0.09594
  largest force 4.1 meV/Å
point 4
DAV:   7    -0.626496684915E+03    0.31185E-06   -0.29790E-06  3000   0.232E-02
   1 F= -.62649668E+03 E0= -.62649668E+03  d E =-.408313E-13
  in kB      -8.19457   -14.94155    -6.94252    -2.29013    -0.01328     0.08041
  largest force 10.9 meV/Å
point 5
DAV:  14    -0.626496889774E+03    0.33469E-09   -0.11391E-08  2160   0.836E-04
   1 F= -.62649689E+03 E0= -.62649689E+03  d E =-.196683E-29
  in kB      -8.15343   -14.82041    -7.05414    -2.19664    -0.01958     0.09249
  largest force 4.9 meV/Å
point 6
DAV:  14    -0.626496907112E+03   -0.89130E-09   -0.59213E-09  2160   0.412E-04
   1 F= -.62649691E+03 E0= -.62649691E+03  d E =-.237502E-27
  in kB      -8.16926   -14.84128    -7.08455    -2.19236    -0.04633     0.10804
  largest force 2.9 meV/Å
point 7
DAV:  14    -0.626496907116E+03   -0.10659E-08   -0.12724E-10  2160   0.562E-05
   1 F= -.62649691E+03 E0= -.62649691E+03  d E =-.121285E-26
  in kB      -8.16909   -14.84119    -7.08434    -2.19233    -0.04633     0.10802
  largest force 2.9 meV/Å
```

The last point's cell, positions and forces are:

```
  volume of cell :      587.59
      direct lattice vectors                 reciprocal lattice vectors
     5.923218900  0.001075100 -0.003060700     0.168831553 -0.026250679 -0.000645625
     1.212321800  7.797031800  0.001231100    -0.000043354  0.128266808 -0.038845625
     0.647843900  3.853674700 12.723967400     0.000040616 -0.000018725  0.078595442

 POSITION                                       TOTAL-FORCE (eV/Angst)
 -----------------------------------------------------------------------------------
      1.43597      7.73805     11.26579        -0.000245     -0.001156     -0.000055
      3.74565      3.88523      1.50929        -0.000316     -0.001052      0.000573
      2.49941      1.41939      0.06218        -0.000079     -0.000541     -0.000088
      6.10566      5.27681     12.69825        -0.000172     -0.000595     -0.000243
      2.90001      9.93004     12.43139        -0.000200     -0.000601      0.000132
      5.21326      6.07733      0.33206        -0.000273     -0.000453     -0.000124
      2.95501      1.75323      4.89120         0.000218      0.000414      0.001412
      2.05821      7.57795      5.38849         0.000763     -0.000385      0.000647
      4.41857      3.64420      7.36853         0.000366     -0.000610     -0.000112
      1.97277      4.42454      6.21720        -0.000533      0.000402     -0.000298
      4.42416      8.40642      8.81226         0.000132     -0.000017     -0.000093
      1.82234      8.00891      8.45170        -0.000327      0.000745     -0.001283
      5.58228      8.33377      6.55380         0.000326     -0.000041      0.000665
      6.53344      5.63014      7.89261        -0.000163      0.000166     -0.001332
      1.58334      5.34646     10.19013         0.000830      0.001688     -0.000758
      3.90508      1.49822      2.58096         0.000312      0.000829      0.000227
      6.08649      2.47201      5.49372         0.000604      0.000415      0.001520
      4.12822      4.18552      4.32083        -0.001706      0.001690      0.000947
      6.64745      7.15751      2.73844        -0.000193      0.000039      0.000164
      3.11378      3.20917     10.01381        -0.000495      0.000011     -0.000383
      1.76501      2.55275      7.95452         0.000028     -0.000763     -0.002128
      0.82822      4.58515      3.95718        -0.001440     -0.001015      0.000379
      3.79782      6.28357      7.20496         0.000725     -0.000139     -0.000959
      5.28989      6.51786      4.79603         0.000727      0.000106      0.001657
      0.82764      1.64003      3.00335         0.002180     -0.001963     -0.000026
      4.41079      5.49836      9.75163         0.000111     -0.000684     -0.001263
      3.44857      6.81136      2.72823         0.000163      0.001006      0.000462
      7.05734     10.66256     10.03036         0.000896      0.001648     -0.000441
      4.50728      8.01030     11.24534        -0.000357     -0.000102     -0.000149
      0.89764      4.15804      1.52824        -0.000170      0.000262      0.000120
      7.32148      8.91305     12.67276        -0.000107      0.000069     -0.000114
      3.71053      5.05840      0.09744        -0.000071      0.000093      0.000147
      1.70567      6.04826     11.93714        -0.000136      0.000639      0.000231
      4.01708      2.19510      0.83370        -0.000212      0.000544     -0.000090
      2.23380      7.83281      1.14140         0.000232     -0.000005     -0.000019
      4.62735      3.89082     11.61865        -0.000002     -0.000085      0.000409
      6.29695      8.57740      4.46452        -0.000205     -0.000320     -0.000764
      3.42936      8.49074      6.76789        -0.000374      0.000045      0.000251
      5.73631      4.65329      5.99825        -0.000267     -0.000015     -0.000586
      2.73590      4.62807      8.29046         0.000012     -0.000184      0.000714
      2.79883      9.31472     10.16363        -0.000240      0.000222      0.000475
      5.11590      5.46896      2.60315        -0.000273      0.000323     -0.000143
      5.99610      7.08639      9.59402        -0.000154     -0.000287      0.000711
      2.39284      3.23833      3.19597         0.000084     -0.000337     -0.000393
 -----------------------------------------------------------------------------------
    total drift:                                0.002795      0.000940      0.000657
```

Strain 2 reversed is ε₂ = −1%.

```
point 1
DAV:  11    -0.626475347866E+03   -0.68296E-06   -0.37826E-06  3360   0.114E-02
   1 F= -.62647535E+03 E0= -.62647535E+03  d E =-.115223E-27
  in kB       6.48742    19.76952     6.66698     0.66112     0.37166    -0.30432
  largest force 172.3 meV/Å
point 2
DAV:  11    -0.626493354244E+03    0.16197E-05   -0.97393E-06  3848   0.329E-02
   1 F= -.62649335E+03 E0= -.62649335E+03  d E =-.125436E-20
  in kB       3.09275     9.24272     2.17701     2.21278     0.38535    -0.49123
  largest force 12.9 meV/Å
point 3
DAV:   7    -0.626493609459E+03    0.13514E-05   -0.74236E-06  4096   0.321E-02
   1 F= -.62649361E+03 E0= -.62649361E+03  d E =-.290492E-20
  in kB       3.31701     9.70678     2.31921     2.25901     0.56712    -0.54804
  largest force 6.8 meV/Å
point 4
DAV:  10    -0.626493006156E+03   -0.24145E-07   -0.80155E-06  3712   0.168E-02
   1 F= -.62649301E+03 E0= -.62649301E+03  d E =-.332745E-20
  in kB       3.58132    10.11636     2.50037     2.39893     1.01845    -0.82547
  largest force 11.3 meV/Å
point 5
DAV:  14    -0.626493578682E+03   -0.20449E-07   -0.13539E-07  2376   0.143E-03
   1 F= -.62649358E+03 E0= -.62649358E+03  d E =-.163942E-19
  in kB       3.42151     9.85060     2.42846     2.29843     0.70221    -0.66628
  largest force 2.7 meV/Å
point 6
DAV:  14    -0.626493610435E+03   -0.62937E-09   -0.65952E-09  2160   0.546E-04
   1 F= -.62649361E+03 E0= -.62649361E+03  d E =-.559067E-19
  in kB       3.39224     9.78803     2.41131     2.28411     0.65706    -0.64937
  largest force 1.5 meV/Å
point 7
DAV:  14    -0.626493610434E+03    0.50204E-09   -0.11789E-10  2160   0.660E-05
   1 F= -.62649361E+03 E0= -.62649361E+03  d E =-.209103E-18
  in kB       3.39266     9.78843     2.41177     2.28414     0.65706    -0.64941
  largest force 1.6 meV/Å
```

The last point's cell, positions and forces are:

```
  volume of cell :      575.96
      direct lattice vectors                 reciprocal lattice vectors
     5.923218900  0.001053900 -0.003060700     0.168831553 -0.026780995 -0.000645625
     1.212321800  7.642635200  0.001231100    -0.000043356  0.130858056 -0.038845625
     0.647843900  3.777364300 12.723967400     0.000040616 -0.000019103  0.078595442

 POSITION                                       TOTAL-FORCE (eV/Angst)
 -----------------------------------------------------------------------------------
      1.42569      7.59813     11.24815        -0.000153      0.000112      0.000018
      3.73939      3.81920      1.52298        -0.000632      0.000176      0.000337
      2.49433      1.39948      0.05319         0.000148      0.000116     -0.000079
      6.10217      5.17768     12.70698         0.000156      0.000208      0.000139
      2.90093      9.75058     12.42231         0.000063      0.000297     -0.000225
      5.21449      5.97377      0.34259         0.000053      0.000109      0.000070
      2.95205      1.70242      4.87259         0.000092      0.000245      0.000071
      2.03646      7.36441      5.41033         0.000173     -0.000027      0.000149
      4.40252      3.52418      7.34641        -0.000985     -0.001090     -0.000245
      1.99802      4.37501      6.19696        -0.000289      0.000379     -0.000065
      4.41148      8.26842      8.79426         0.000530      0.000234      0.000082
      1.85122      7.81210      8.43581         0.000964     -0.000913      0.000197
      5.58285      8.20006      6.56795         0.000662      0.000186      0.000104
      6.53068      5.50378      7.90276        -0.000400     -0.000077      0.000462
      1.55743      5.20913     10.18845        -0.000796     -0.000574      0.000305
      3.88373      1.43006      2.57827        -0.000544     -0.000141      0.000399
      6.19031      2.37969      5.56043        -0.000328      0.000964     -0.000282
      4.18034      4.03325      4.33159        -0.000469      0.000613     -0.000035
      6.66468      7.00886      2.75858         0.000168     -0.000132      0.000249
      3.12802      3.14722      9.99745         0.000116     -0.000070     -0.000454
      1.72420      2.53997      7.96090        -0.000582     -0.000075     -0.000236
      0.82241      4.50248      3.97169        -0.000011      0.000083      0.000008
      3.86525      6.15309      7.17139         0.001086     -0.000204     -0.000618
      5.25904      6.40429      4.79447        -0.000349      0.000099     -0.000009
      0.80727      1.63261      3.01993         0.000413      0.000129     -0.000200
      4.39417      5.41867      9.73871        -0.000445      0.000341     -0.000114
      3.41654      6.65315      2.75903        -0.000547     -0.000582      0.000414
      7.01921     10.43212     10.00061        -0.000703     -0.001357     -0.000614
      4.50934      7.85154     11.23976         0.000203     -0.000247     -0.000059
      0.90255      4.07160      1.52967         0.000119      0.000069      0.000061
      7.32192      8.74342     12.67285         0.000176      0.000004      0.000015
      3.71141      4.96535      0.09585         0.000171     -0.000055     -0.000118
      1.69563      5.91934     11.91822        -0.000063      0.000104     -0.000178
      4.00980      2.14102      0.84884         0.000133      0.000206      0.000378
      2.23344      7.68768      1.15708         0.000207      0.000180     -0.000027
      4.62605      3.82352     11.60444         0.000211      0.000007     -0.000053
      6.30563      8.41790      4.48225         0.000387      0.000216      0.000309
      3.41230      8.34880      6.74521         0.000338      0.000111     -0.000141
      5.74544      4.56448      6.01739         0.000068      0.000303      0.000213
      2.74873      4.56019      8.27693         0.000125      0.000268      0.000026
      2.79643      9.14043     10.15883        -0.000069     -0.000127     -0.000095
      5.11702      5.36211      2.60784         0.000056     -0.000141     -0.000119
      5.99247      6.97527      9.57327         0.000306      0.000307      0.000157
      2.39632      3.19206      3.20824         0.000241     -0.000255     -0.000199
 -----------------------------------------------------------------------------------
    total drift:                                0.003211     -0.002965      0.000864
```

Strain 3 is ε₃ = 1%.

```
point 1
DAV:  11    -0.626474868585E+03    0.60858E-06   -0.35993E-06  3360   0.116E-02
   1 F= -.62647487E+03 E0= -.62647487E+03  d E =-.702948E-13
  in kB     -12.31695   -11.30185   -26.70466     0.52879     0.27446    -0.27080
  largest force 118.8 meV/Å
point 2
DAV:  10    -0.626489393263E+03   -0.28996E-06   -0.20174E-05  4824   0.286E-02
   1 F= -.62648939E+03 E0= -.62648939E+03  d E =-.136339E-12
  in kB      -9.35265    -7.14790   -18.42059    -1.15444     0.31925    -0.38171
  largest force 18.5 meV/Å
point 3
DAV:   7    -0.626489516511E+03   -0.21582E-06   -0.55319E-06  3576   0.219E-02
   1 F= -.62648952E+03 E0= -.62648952E+03  d E =-.116104E-10
  in kB      -9.42455    -7.10936   -18.68726    -1.05308     0.26357    -0.33222
  largest force 11.6 meV/Å
point 4
DAV:   7    -0.626489144046E+03    0.34284E-06   -0.26489E-06  2936   0.202E-02
   1 F= -.62648914E+03 E0= -.62648914E+03  d E =-.213098E-27
  in kB      -9.58007    -6.96059   -18.80855    -1.03002     0.09813    -0.27786
  largest force 11.3 meV/Å
point 5
DAV:  14    -0.626489495757E+03    0.63301E-09   -0.23912E-08  2160   0.119E-03
   1 F= -.62648950E+03 E0= -.62648950E+03  d E =-.110155E-24
  in kB      -9.46757    -7.03931   -18.71143    -1.04066     0.22490    -0.33344
  largest force 5.0 meV/Å
point 6
DAV:  14    -0.626489529205E+03   -0.25284E-08   -0.68197E-09  2160   0.527E-04
   1 F= -.62648953E+03 E0= -.62648953E+03  d E =-.142387E-23
  in kB      -9.43869    -7.00688   -18.65679    -1.05697     0.24157    -0.35018
  largest force 4.2 meV/Å
point 7
DAV:  14    -0.626489570391E+03   -0.12842E-08   -0.11800E-08  2160   0.512E-04
   1 F= -.62648957E+03 E0= -.62648957E+03  d E =-.248901E-23
  in kB      -9.34093    -6.98963   -18.49470    -1.13062     0.22997    -0.32755
  largest force 2.0 meV/Å
point 8
DAV:  14    -0.626489570405E+03   -0.37107E-09   -0.11031E-10  2160   0.511E-05
   1 F= -.62648957E+03 E0= -.62648957E+03  d E =-.277433E-23
  in kB      -9.34131    -6.98991   -18.49487    -1.13056     0.22995    -0.32752
  largest force 2.0 meV/Å
```

The last point's cell, positions and forces are:

```
  volume of cell :      587.59
      direct lattice vectors                 reciprocal lattice vectors
     5.923218900  0.001064500 -0.003091300     0.168831553 -0.026513186 -0.000639233
     1.212321800  7.719833500  0.001243400    -0.000043355  0.129549476 -0.038461015
     0.647843900  3.815519500 12.851207100     0.000040616 -0.000018912  0.077817270

 POSITION                                       TOTAL-FORCE (eV/Angst)
 -----------------------------------------------------------------------------------
      1.43923      7.66146     11.37961         0.000321      0.000162     -0.000215
      3.75102      3.84582      1.52120         0.001142      0.000020     -0.001632
      2.48905      1.40056      0.06447         0.000084      0.000128      0.000016
      6.09598      5.21822     12.82356         0.000238      0.000477      0.000104
      2.91694      9.83585     12.54934         0.000111     -0.000248      0.000195
      5.23016      6.02132      0.34169         0.000047     -0.000007     -0.000065
      2.94841      1.73106      4.92463         0.000208     -0.000038      0.000050
      2.04926      7.50013      5.46182        -0.000176     -0.000495      0.000051
      4.40541      3.60768      7.42321        -0.000284     -0.000303     -0.000044
      1.97026      4.40599      6.29055         0.000248     -0.000109     -0.000535
      4.42710      8.33018      8.89360        -0.000328     -0.000130      0.000092
      1.83443      7.91522      8.55159        -0.000253      0.000213     -0.000168
      5.57382      8.26857      6.60675        -0.000111     -0.000019      0.000086
      6.52190      5.56785      7.98575        -0.000147      0.000261      0.000103
      1.56864      5.27567     10.29795         0.000209      0.000080      0.000069
      3.89459      1.46296      2.59949        -0.000303     -0.000566     -0.000211
      6.10792      2.44310      5.57084         0.000224     -0.000628      0.000365
      4.14314      4.12362      4.34731         0.000371     -0.000150      0.000650
      6.65893      7.08180      2.77955         0.000175     -0.000135     -0.000248
      3.12174      3.17865     10.10146         0.000425     -0.000337      0.000174
      1.74841      2.54482      8.04834         0.000263      0.000247      0.000138
      0.82949      4.53220      4.00188        -0.001096      0.000171      0.000818
      3.80988      6.23137      7.26676         0.000559     -0.000293     -0.000721
      5.28080      6.45991      4.83132        -0.000225     -0.000328      0.000289
      0.81419      1.63526      3.03683        -0.000248     -0.000163      0.000142
      4.39649      5.45982      9.84744         0.000131     -0.000062     -0.000021
      3.44315      6.72981      2.74024        -0.000177     -0.000433      0.000151
      7.04695     10.54157     10.14615         0.000294      0.000094     -0.000176
      4.52153      7.93761     11.35581        -0.000145     -0.000039      0.000220
      0.91371      4.12252      1.54303        -0.000057     -0.000145     -0.000255
      7.33676      8.82329     12.79800         0.000009      0.000369      0.000357
      3.72624      5.00670      0.09862         0.000132      0.000723      0.000191
      1.69653      5.97377     12.04942         0.000482      0.000406      0.000228
      4.00951      2.15802      0.84740        -0.000017      0.000201      0.000105
      2.21930      7.75116      1.15437         0.000243      0.000450      0.000152
      4.61212      3.84828     11.73359        -0.000315      0.000337      0.000253
      6.29727      8.49929      4.51170        -0.000039      0.000029      0.000424
      3.42459      8.42918      6.83545        -0.001511     -0.000113     -0.000952
      5.73717      4.61888      6.05877        -0.000296      0.000018      0.000129
      2.73567      4.59764      8.37229         0.000214      0.000174     -0.000303
      2.80760      9.21880     10.27356         0.000085      0.000145     -0.000305
      5.12592      5.40734      2.62102        -0.000217     -0.000023      0.000678
      5.99918      7.02341      9.69691        -0.000458      0.000106     -0.000570
      2.39902      3.20850      3.21609         0.000186     -0.000045      0.000192
 -----------------------------------------------------------------------------------
    total drift:                                0.001134     -0.002960     -0.000616
```

Strain 3 reversed is ε₃ = −1%.

```
point 1
DAV:  11    -0.626469245152E+03   -0.32285E-06   -0.37608E-06  3360   0.115E-02
   1 F= -.62646925E+03 E0= -.62646925E+03  d E =-.431954E-13
  in kB       7.61309     6.68128    23.10384    -0.43505     0.38683    -0.29662
  largest force 129.5 meV/Å
point 2
DAV:  11    -0.626485078197E+03    0.37291E-06   -0.23055E-06  2808   0.125E-02
   1 F= -.62648508E+03 E0= -.62648508E+03  d E =-.781750E-22
  in kB       4.42444     2.30833    13.99482     1.25360     0.14104    -0.02574
  largest force 12.1 meV/Å
point 3
DAV:   7    -0.626485288711E+03   -0.83095E-07   -0.69829E-06  3784   0.262E-02
   1 F= -.62648529E+03 E0= -.62648529E+03  d E =-.382412E-19
  in kB       4.65109     2.43893    14.25674     1.23446     0.18434    -0.00622
  largest force 7.2 meV/Å
point 4
DAV:  11    -0.626478218539E+03   -0.34018E-06   -0.26701E-06  2792   0.142E-02
   1 F= -.62647822E+03 E0= -.62647822E+03  d E =-.783609E-21
  in kB       5.72731     3.13843    15.29865     1.53085     0.57201     0.02707
  largest force 41.3 meV/Å
point 5
DAV:  14    -0.626485057895E+03    0.18812E-07   -0.21250E-07  2400   0.232E-03
   1 F= -.62648506E+03 E0= -.62648506E+03  d E =-.474575E-16
  in kB       4.94463     2.65543    14.54252     1.30274     0.27718    -0.02271
  largest force 6.9 meV/Å
point 6
DAV:  14    -0.626485266709E+03   -0.98589E-09   -0.12662E-08  2200   0.826E-04
   1 F= -.62648527E+03 E0= -.62648527E+03  d E =-.275637E-15
  in kB       4.78031     2.53151    14.39693     1.24829     0.20714    -0.00262
  largest force 4.2 meV/Å
point 7
DAV:  14    -0.626485286662E+03   -0.28740E-09   -0.64820E-09  2160   0.400E-04
   1 F= -.62648529E+03 E0= -.62648529E+03  d E =-.293867E-15
  in kB       4.76842     2.54567    14.38756     1.25676     0.21504    -0.01701
  largest force 2.3 meV/Å
point 8
DAV:  14    -0.626485286660E+03   -0.51296E-09   -0.18980E-10  2160   0.758E-05
   1 F= -.62648529E+03 E0= -.62648529E+03  d E =-.296090E-15
  in kB       4.76849     2.54577    14.38769     1.25677     0.21508    -0.01703
  largest force 2.4 meV/Å
```

The last point's cell, positions and forces are:

```
  volume of cell :      575.96
      direct lattice vectors                 reciprocal lattice vectors
     5.923218900  0.001064500 -0.003030100     0.168831553 -0.026513186 -0.000652147
     1.212321800  7.719833500  0.001218800    -0.000043355  0.129549476 -0.039238005
     0.647843900  3.815519500 12.596727700     0.000040616 -0.000018912  0.079389336

 POSITION                                       TOTAL-FORCE (eV/Angst)
 -----------------------------------------------------------------------------------
      1.42107      7.67597     11.13460        -0.000827      0.000461     -0.000907
      3.73185      3.86028      1.51197        -0.001118      0.000339      0.001113
      2.50350      1.41917      0.05263         0.000835     -0.000032     -0.000611
      6.11009      5.23781     12.58005         0.000759     -0.000012      0.000939
      2.88336      9.84503     12.30407        -0.000788     -0.000727      0.000101
      5.19648      6.03036      0.33172        -0.000665     -0.000928     -0.000454
      2.96490      1.72882      4.84382         0.000595     -0.000149      0.000216
      2.04940      7.44239      5.33731         0.000857     -0.000109     -0.000384
      4.41322      3.55503      7.28968         0.000491     -0.000351      0.000506
      1.99745      4.39540      6.12119         0.000502      0.000756      0.000937
      4.40925      8.34202      8.71537         0.000661      0.001110      0.000549
      1.84020      7.90346      8.33795         0.000893     -0.000660     -0.000287
      5.59642      8.26035      6.51890         0.001320      0.000851     -0.000949
      6.54345      5.56376      7.81152         0.000423     -0.000121     -0.000212
      1.57760      5.28167     10.08148        -0.001711     -0.000705      0.000782
      3.89842      1.46868      2.56155        -0.000754      0.000185     -0.000013
      6.16307      2.41278      5.47890         0.000389      0.000431     -0.000007
      4.15674      4.10641      4.30462         0.000345     -0.000095      0.000399
      6.65385      7.08207      2.71669        -0.000387      0.000104     -0.000834
      3.12128      3.17279      9.90829        -0.000549      0.000366      0.000929
      1.74249      2.54422      7.86140         0.000105     -0.000132     -0.000204
      0.81606      4.55484      3.92503         0.000576      0.001149     -0.000383
      3.85691      6.19909      7.10811         0.000963      0.000712     -0.000524
      5.26834      6.46555      4.76066         0.000701     -0.000748      0.000127
      0.82331      1.63433      2.98711         0.000600     -0.000507      0.000221
      4.40674      5.45495      9.64109        -0.000150      0.000204     -0.000416
      3.42579      6.74432      2.74465        -0.000746     -0.000659      0.001637
      7.03753     10.56405      9.88614        -0.000939     -0.001477     -0.001599
      4.49335      7.92150     11.13072        -0.000968     -0.000540      0.000103
      0.88457      4.10672      1.51425        -0.001481     -0.000521     -0.000407
      7.30574      8.83415     12.54780        -0.000118     -0.000190     -0.000194
      3.69468      5.01732      0.09445        -0.000194     -0.000156      0.000037
      1.70457      5.99596     11.80729         0.000278      0.000118      0.000025
      4.01642      2.18020      0.83534         0.000434      0.000159     -0.000266
      2.24550      7.76914      1.14218         0.000637      0.001012     -0.000709
      4.63878      3.86631     11.49026         0.000603      0.001133      0.000327
      6.30766      8.49353      4.43507        -0.000379     -0.000087      0.000547
      3.42379      8.40421      6.67857         0.000158      0.000269      0.000078
      5.74072      4.59879      5.95735         0.000381      0.000389      0.000114
      2.74778      4.58559      8.19406        -0.000806      0.000429     -0.000026
      2.78601      9.23468     10.04875        -0.000392     -0.000219      0.000523
      5.10403      5.42494      2.58942        -0.000468     -0.000368     -0.000569
      5.98907      7.03428      9.47146        -0.000111     -0.000203      0.000533
      2.38796      3.22192      3.19006         0.000044     -0.000481     -0.000786
 -----------------------------------------------------------------------------------
    total drift:                                0.002189     -0.002573     -0.001153
```

Strain 4 is ε₄ = 1.5%.

```
point 1
DAV:  11    -0.626485824877E+03    0.19648E-06   -0.36680E-06  3360   0.115E-02
   1 F= -.62648582E+03 E0= -.62648582E+03  d E =-.133305E-25
  in kB      -2.53867    -2.28975    -2.37475     0.04604   -11.95107     0.09871
  largest force 242.6 meV/Å
point 2
DAV:  11    -0.626508370306E+03    0.60509E-06   -0.10302E-05  4264   0.296E-02
   1 F= -.62650837E+03 E0= -.62650837E+03  d E =-.299690E-20
  in kB      -2.65856    -2.87980    -2.49583     0.19182    -3.74092    -2.48572
  largest force 24.2 meV/Å
point 3
DAV:   8    -0.626509060083E+03    0.10249E-06   -0.69705E-06  3944   0.129E-02
   1 F= -.62650906E+03 E0= -.62650906E+03  d E =-.646075E-15
  in kB      -2.54470    -2.41767    -2.45929     0.06818    -3.40292    -2.77526
  largest force 13.8 meV/Å
point 4
DAV:   8    -0.626509063758E+03   -0.29440E-06   -0.57339E-06  3672   0.149E-02
   1 F= -.62650906E+03 E0= -.62650906E+03  d E =-.824651E-14
  in kB      -2.51923    -2.28262    -2.37846     0.00097    -3.17679    -3.11206
  largest force 4.3 meV/Å
point 5
DAV:  14    -0.626509127260E+03    0.21937E-08   -0.15092E-08  2160   0.746E-04
   1 F= -.62650913E+03 E0= -.62650913E+03  d E =-.130103E-12
  in kB      -2.52342    -2.27848    -2.34127     0.00128    -3.35209    -2.99928
  largest force 1.9 meV/Å
point 6
DAV:  14    -0.626509127264E+03   -0.14552E-09   -0.13612E-10  2160   0.655E-05
   1 F= -.62650913E+03 E0= -.62650913E+03  d E =-.484275E-12
  in kB      -2.52315    -2.27830    -2.34110     0.00125    -3.35209    -2.99931
  largest force 1.9 meV/Å
```

The last point's cell, positions and forces are:

```
  volume of cell :      581.74
      direct lattice vectors                 reciprocal lattice vectors
     5.923218900  0.001041500 -0.003052700     0.168831553 -0.026509835 -0.000446801
     1.212321800  7.719842700  0.059129900    -0.000043354  0.129848123 -0.039819486
     0.647843900  3.910949300 12.752583800     0.000040616 -0.000608413  0.078600006

 POSITION                                       TOTAL-FORCE (eV/Angst)
 -----------------------------------------------------------------------------------
      1.41498      7.77223     11.30582         0.000475      0.000500      0.000844
      3.75750      3.84421      1.53583        -0.001556     -0.000319      0.000979
      2.49435      1.41432      0.06754         0.000015      0.000017     -0.000325
      6.10515      5.31807     12.73919        -0.000381     -0.000285     -0.000176
      2.89867      9.93501     12.50118        -0.000228      0.000439     -0.000080
      5.21534      6.02622      0.38301         0.000072     -0.000187     -0.000321
      2.95296      1.74532      4.87060         0.000418      0.000363      0.000427
      2.04415      7.48519      5.46900         0.000440     -0.000649     -0.000069
      4.41547      3.66501      7.39879        -0.000849     -0.000068     -0.000248
      2.02797      4.45784      6.23135        -0.000206      0.000339      0.000165
      4.39840      8.45038      8.86101        -0.000652     -0.000751     -0.001317
      1.79529      8.04473      8.49672         0.000302     -0.000397     -0.000179
      5.54375      8.30903      6.61677        -0.001793     -0.000443      0.000316
      6.53334      5.64281      7.91578        -0.000326      0.000268      0.000113
      1.57560      5.39183     10.22108         0.000197      0.000410     -0.000708
      3.89250      1.44745      2.58249         0.000196     -0.000083      0.000279
      6.20154      2.39192      5.59755         0.000821      0.000319      0.000025
      4.19275      4.07375      4.35000        -0.000135     -0.000271      0.000221
      6.65512      7.08139      2.81026        -0.000043      0.000239      0.000406
      3.12193      3.27199     10.03736         0.000288      0.000313     -0.000241
      1.71914      2.65919      7.98863         0.000673     -0.000010     -0.000080
      0.84458      4.52749      3.99191         0.000500     -0.000826     -0.000558
      3.76914      6.35009      7.29037         0.001276     -0.000375     -0.000955
      5.29846      6.44450      4.85990        -0.000115      0.000009      0.000220
      0.81177      1.63627      3.02966        -0.000449      0.000591      0.000666
      4.40732      5.55188      9.79182         0.000298     -0.000125     -0.000313
      3.42851      6.70472      2.79800         0.000122     -0.000383      0.000273
      7.04618     10.67668     10.10045        -0.000293     -0.000131     -0.000150
      4.50306      8.03371     11.29707         0.000106      0.000142      0.000012
      0.90371      4.10594      1.55427         0.000098     -0.000204      0.000195
      7.31812      8.92268     12.73249         0.000271     -0.000505     -0.000135
      3.71413      5.01325      0.12726        -0.000108     -0.000216      0.000078
      1.69664      6.08498     11.96591         0.000283      0.000109      0.000292
      4.01724      2.16336      0.85038        -0.000404     -0.000110      0.000084
      2.23273      7.75255      1.20695         0.000155     -0.000470      0.000060
      4.62490      3.95985     11.64091         0.000089      0.000601      0.000847
      6.29900      8.49465      4.54349         0.000730      0.000816     -0.001041
      3.37137      8.52461      6.81832        -0.000808      0.000902      0.000665
      5.79269      4.59850      6.04121         0.000462     -0.000387     -0.001213
      2.74478      4.68980      8.32443        -0.000233     -0.000191      0.000281
      2.78721      9.33111     10.22774        -0.000169     -0.000100      0.000488
      5.12495      5.40672      2.64378         0.000141      0.000067      0.000107
      5.98134      7.13108      9.61463         0.000446      0.000481      0.000394
      2.40566      3.20848      3.20281        -0.000126      0.000563     -0.000331
 -----------------------------------------------------------------------------------
    total drift:                                0.001926     -0.001761     -0.000259
```

Strain 4 reversed is ε₄ = −1.5%.

```
point 1
DAV:  11    -0.626481948649E+03    0.25384E-06   -0.39210E-06  3360   0.118E-02
   1 F= -.62648195E+03 E0= -.62648195E+03  d E =-.365972E-20
  in kB      -2.50206    -2.17222    -2.22892     0.05222    12.60580    -0.67336
  largest force 244.4 meV/Å
point 2
DAV:  11    -0.626503497358E+03    0.56423E-06   -0.13059E-05  4664   0.323E-02
   1 F= -.62650350E+03 E0= -.62650350E+03  d E =-.614667E-15
  in kB      -2.71402    -2.07039    -2.80877    -0.23249     4.26072     1.92107
  largest force 33.4 meV/Å
point 3
DAV:  10    -0.626503919922E+03   -0.46489E-06   -0.17315E-05  4584   0.227E-02
   1 F= -.62650392E+03 E0= -.62650392E+03  d E =-.240188E-13
  in kB      -2.65475    -1.66413    -2.50524    -0.26284     4.75281     1.53654
  largest force 18.6 meV/Å
point 4
DAV:   7    -0.626504293431E+03    0.12481E-05   -0.14067E-05  5000   0.375E-02
   1 F= -.62650429E+03 E0= -.62650429E+03  d E =-.206209E-12
  in kB      -2.64681    -1.76375    -2.60883    -0.21429     4.75919     1.67953
  largest force 6.6 meV/Å
point 5
DAV:  14    -0.626503429508E+03   -0.71235E-07   -0.71254E-07  2400   0.494E-03
   1 F= -.62650343E+03 E0= -.62650343E+03  d E =-.254870E-11
  in kB      -2.55010    -1.63618    -2.65105    -0.27390     4.29939     2.11519
  largest force 27.3 meV/Å
point 6
DAV:  14    -0.626504283483E+03   -0.23596E-07   -0.15192E-07  2400   0.192E-03
   1 F= -.62650428E+03 E0= -.62650428E+03  d E =-.111965E-11
  in kB      -2.60614    -1.67878    -2.57658    -0.24239     4.58545     1.82963
  largest force 2.5 meV/Å
point 7
DAV:  14    -0.626504283482E+03    0.94224E-09   -0.28033E-10  2160   0.786E-05
   1 F= -.62650428E+03 E0= -.62650428E+03  d E =-.153712E-11
  in kB      -2.60904    -1.68185    -2.57924    -0.24250     4.58539     1.82985
  largest force 2.6 meV/Å
```

The last point's cell, positions and forces are:

```
  volume of cell :      581.74
      direct lattice vectors                 reciprocal lattice vectors
     5.923218900  0.001087500 -0.003068700     0.168831553 -0.026519519 -0.000844522
     1.212321800  7.719824300 -0.056667700    -0.000043356  0.129265404 -0.037876134
     0.647843900  3.720089700 12.695351000     0.000040616  0.000570586  0.078599722

 POSITION                                       TOTAL-FORCE (eV/Angst)
 -----------------------------------------------------------------------------------
      1.44232      7.56378     11.20685        -0.000021     -0.000463     -0.000610
      3.72689      3.85813      1.49471        -0.000343      0.000844     -0.000572
      2.49639      1.40407      0.04876        -0.000625      0.000112     -0.000183
      6.10104      5.13360     12.66479         0.000477     -0.000076     -0.000386
      2.89974      9.74362     12.35325        -0.000113     -0.000513      0.000068
      5.21003      6.02286      0.29221        -0.000077      0.000329      0.000203
      2.95622      1.70449      4.88907        -0.000234     -0.000371      0.000301
      2.05405      7.45509      5.32844        -0.000313     -0.000345      0.000112
      4.41266      3.51262      7.31710         0.001136      0.000876     -0.000220
      1.96174      4.34820      6.17632         0.001555     -0.000702      0.000120
      4.43892      8.24081      8.74594        -0.000063      0.000327     -0.000093
      1.86984      7.79009      8.39049        -0.000438      0.000583     -0.000124
      5.62262      8.23394      6.50680        -0.000785      0.000322     -0.000035
      6.53277      5.48937      7.87417        -0.000065      0.000237     -0.000275
      1.56425      5.16682     10.15526         0.000076      0.000071     -0.000348
      3.90055      1.47842      2.57490         0.000310     -0.000062     -0.000234
      6.09102      2.45228      5.45728         0.000728     -0.000675      0.000090
      4.12279      4.13627      4.30039         0.000700     -0.000886      0.000069
      6.65586      7.07703      2.68907         0.000149     -0.000190      0.000113
      3.11673      3.08381      9.97493        -0.000319      0.000110     -0.000252
      1.76088      2.44517      7.92181        -0.000280      0.000629      0.000410
      0.81242      4.55881      3.93412         0.000546      0.000103      0.000087
      3.87820      6.11114      7.11010        -0.001721      0.001593      0.001198
      5.24997      6.47133      4.74235        -0.000010     -0.000444      0.000922
      0.82199      1.63050      2.99428        -0.000604      0.000188      0.000378
      4.39782      5.36422      9.70030         0.000396     -0.000080     -0.000113
      3.43984      6.76054      2.68830         0.000115      0.000185     -0.000210
      7.02982     10.42259      9.93291         0.000300     -0.000041     -0.000253
      4.50843      7.82553     11.18724        -0.000169     -0.000074     -0.000494
      0.89335      4.11888      1.50171         0.000065      0.000156     -0.000534
      7.32253      8.73218     12.61287        -0.000094      0.000117      0.000449
      3.70558      5.00899      0.06509         0.000113     -0.000426      0.000465
      1.70176      5.88233     11.88795        -0.000158     -0.000282      0.000328
      4.00915      2.17130      0.83038        -0.000017      0.000149      0.000376
      2.23175      7.76588      1.09097        -0.000113      0.000324     -0.000225
      4.62509      3.75239     11.58361        -0.000394     -0.000899      0.000399
      6.30308      8.49083      4.40477        -0.000406     -0.000150     -0.000108
      3.46685      8.32297      6.69227        -0.000002     -0.000202     -0.001246
      5.70687      4.60672      5.97348         0.000447     -0.000517     -0.000463
      2.74178      4.49972      8.24491         0.000365     -0.000142     -0.000029
      2.80384      9.12500     10.09434        -0.000018      0.000114      0.000525
      5.10597      5.41877      2.56785        -0.000165     -0.000207      0.000202
      6.00193      6.93304      9.54937        -0.000455     -0.000058      0.000080
      2.38405      3.21481      3.19744         0.000523      0.000439      0.000109
 -----------------------------------------------------------------------------------
    total drift:                                0.003408     -0.001195     -0.000725
```

Strain 5 is ε₅ = 1.5%.

```
point 1
DAV:  11    -0.626480402180E+03    0.13278E-06   -0.35853E-06  3360   0.114E-02
   1 F= -.62648040E+03 E0= -.62648040E+03  d E =-.230760E-24
  in kB      -2.45689    -2.39699    -2.23305     0.04944     0.71233   -13.29873
  largest force 154.5 meV/Å
point 2
DAV:  11    -0.626501108658E+03    0.86126E-07   -0.93312E-06  3944   0.234E-02
   1 F= -.62650111E+03 E0= -.62650111E+03  d E =-.662815E-13
  in kB      -2.79706    -1.60803    -3.06449    -0.18107    -1.98903    -5.14211
  largest force 36.8 meV/Å
point 3
DAV:   9    -0.626502031643E+03    0.20088E-05   -0.36356E-06  3096   0.263E-02
   1 F= -.62650203E+03 E0= -.62650203E+03  d E =-.180024E-29
  in kB      -3.09991    -1.38822    -3.10529    -0.33430    -1.73493    -5.16694
  largest force 31.5 meV/Å
point 4
DAV:   6    -0.626502415152E+03    0.30595E-07   -0.20696E-05  5496   0.308E-02
   1 F= -.62650242E+03 E0= -.62650242E+03  d E =-.115272E-29
  in kB      -2.94562    -1.48306    -3.07222    -0.24891    -1.79052    -5.46014
  largest force 11.8 meV/Å
point 5
DAV:  14    -0.626499905959E+03   -0.61053E-07   -0.63479E-07  2400   0.647E-03
   1 F= -.62649991E+03 E0= -.62649991E+03  d E =-.459368E-11
  in kB      -2.42427    -1.55489    -2.91621    -0.07587    -2.21270    -5.65207
  largest force 51.2 meV/Å
point 6
DAV:  14    -0.626502374018E+03   -0.25284E-08   -0.27170E-07  2400   0.305E-03
   1 F= -.62650237E+03 E0= -.62650237E+03  d E =-.494410E-30
  in kB      -2.82189    -1.44328    -3.00891    -0.21410    -1.86381    -5.43642
  largest force 7.5 meV/Å
point 7
DAV:  14    -0.626502425162E+03    0.86948E-09   -0.59653E-09  2160   0.430E-04
   1 F= -.62650243E+03 E0= -.62650243E+03  d E =-.745541E-30
  in kB      -2.87641    -1.45305    -3.04621    -0.21733    -1.83889    -5.40376
  largest force 3.6 meV/Å
point 8
DAV:  14    -0.626502442551E+03   -0.19281E-09   -0.55262E-09  2160   0.431E-04
   1 F= -.62650244E+03 E0= -.62650244E+03  d E =-.105206E-29
  in kB      -2.91062    -1.43917    -3.06665    -0.22112    -1.80570    -5.39250
  largest force 0.4 meV/Å
point 9
DAV:  14    -0.626502442548E+03   -0.61846E-10   -0.16856E-10  2160   0.599E-05
   1 F= -.62650244E+03 E0= -.62650244E+03  d E =-.107093E-29
  in kB      -2.91017    -1.43873    -3.06621    -0.22111    -1.80573    -5.39248
  largest force 0.5 meV/Å
```

The last point's cell, positions and forces are:

```
  volume of cell :      581.74
      direct lattice vectors                 reciprocal lattice vectors
     5.923195900  0.001064500  0.041363400     0.168845894 -0.026513185 -0.001911970
     1.212331000  7.719833500  0.010323500     0.000248001  0.129549476 -0.038847485
     0.743273700  3.815519500 12.728826200    -0.000548880 -0.000018912  0.078599559

 POSITION                                       TOTAL-FORCE (eV/Angst)
 -----------------------------------------------------------------------------------
      1.52401      7.66547     11.27785        -0.000265     -0.000041     -0.000041
      3.73651      3.85374      1.55717        -0.000078     -0.000074      0.000055
      2.49880      1.41111      0.07059         0.000023     -0.000076     -0.000099
      6.19431      5.22471     12.74309         0.000022      0.000095      0.000068
      2.99472      9.83383     12.44945        -0.000142     -0.000046      0.000007
      5.20763      6.02853      0.37672        -0.000057     -0.000043     -0.000031
      2.99333      1.73885      4.92812         0.000001     -0.000183     -0.000090
      2.08856      7.49683      5.40935        -0.000108     -0.000096      0.000037
      4.47775      3.56415      7.38691         0.000322      0.000130      0.000070
      2.01474      4.39251      6.22085         0.000163     -0.000152      0.000020
      4.48954      8.27250      8.83734         0.000151      0.000357      0.000066
      1.91504      7.88240      8.46400         0.000023      0.000117      0.000063
      5.66104      8.27490      6.60591         0.000146      0.000124     -0.000036
      6.59465      5.55810      7.96217         0.000235      0.000123     -0.000111
      1.66767      5.27206     10.20428        -0.000037     -0.000086      0.000047
      3.89637      1.47138      2.61588        -0.000198     -0.000168     -0.000129
      6.14833      2.49456      5.50632         0.000154     -0.000100      0.000098
      4.16863      4.14582      4.36509         0.000344     -0.000365      0.000059
      6.65082      7.10506      2.78749        -0.000255      0.000056     -0.000112
      3.21849      3.15115     10.01863        -0.000052      0.000026      0.000136
      1.84279      2.49945      7.95644        -0.000018      0.000105      0.000040
      0.85603      4.62059      3.96857         0.000270      0.000375      0.000001
      3.91444      6.16020      7.18093         0.000071      0.000006     -0.000052
      5.26719      6.51057      4.83124         0.000017     -0.000079     -0.000037
      0.85136      1.64261      3.00460        -0.000074     -0.000038     -0.000070
      4.47076      5.44242      9.76997         0.000172     -0.000043      0.000081
      3.41190      6.73010      2.76439        -0.000154     -0.000066      0.000044
      7.16130     10.56058     10.06288        -0.000016      0.000036     -0.000014
      4.60489      7.92333     11.28790        -0.000259     -0.000035      0.000009
      0.88872      4.11788      1.54659        -0.000178     -0.000053     -0.000067
      7.41332      8.82571     12.73859         0.000002     -0.000006     -0.000031
      3.70708      5.01125      0.13596        -0.000030     -0.000037     -0.000001
      1.79975      5.98409     11.94555        -0.000010     -0.000001     -0.000020
      4.00592      2.16732      0.87790         0.000063      0.000043     -0.000034
      2.23301      7.75949      1.15703         0.000028     -0.000019     -0.000025
      4.72090      3.85569     11.63902         0.000006      0.000047     -0.000085
      6.34347      8.52692      4.51221        -0.000030     -0.000018      0.000065
      3.50090      8.36514      6.78405        -0.000008      0.000082      0.000120
      5.76786      4.65653      6.05173        -0.000209      0.000132      0.000031
      2.79716      4.55499      8.29788        -0.000030      0.000109      0.000026
      2.89204      9.20451     10.18661        -0.000059      0.000055      0.000009
      5.11270      5.43609      2.64842         0.000006     -0.000073     -0.000047
      6.07805      7.00613      9.65924         0.000019     -0.000063      0.000044
      2.40285      3.23565      3.25712         0.000029     -0.000055     -0.000060
 -----------------------------------------------------------------------------------
    total drift:                               -0.001948     -0.002176     -0.000563
```

Strain 5 reversed is ε₅ = −1.5%.

```
point 1
DAV:  11    -0.626483321651E+03    0.17272E-06   -0.37542E-06  3360   0.117E-02
   1 F= -.62648332E+03 E0= -.62648332E+03  d E =-.277437E-22
  in kB      -2.35732    -2.43946    -2.26174     0.04631    -0.05828    12.73276
  largest force 159.5 meV/Å
point 2
DAV:  11    -0.626505267938E+03   -0.80718E-06   -0.15062E-05  4680   0.287E-02
   1 F= -.62650527E+03 E0= -.62650527E+03  d E =-.157123E-16
  in kB      -2.68884    -2.82631    -2.66485     0.14517     2.48135     4.66722
  largest force 23.8 meV/Å
point 3
DAV:  10    -0.626506043290E+03    0.15514E-06   -0.49082E-06  3344   0.149E-02
   1 F= -.62650604E+03 E0= -.62650604E+03  d E =-.332673E-11
  in kB      -2.65392    -2.36351    -2.69036     0.07151     2.87721     4.38912
  largest force 8.3 meV/Å
point 4
DAV:   6    -0.626506103229E+03    0.13934E-06   -0.70658E-06  3912   0.209E-02
   1 F= -.62650610E+03 E0= -.62650610E+03  d E =-.687581E-11
  in kB      -2.66621    -2.22276    -2.62784     0.01973     2.99938     4.36627
  largest force 1.7 meV/Å
point 5
DAV:  14    -0.626506103244E+03   -0.68394E-09   -0.15215E-09  2160   0.286E-04
   1 F= -.62650610E+03 E0= -.62650610E+03  d E =-.102790E-10
  in kB      -2.66732    -2.22536    -2.63030     0.01917     2.99820     4.36599
  largest force 1.3 meV/Å
```

The last point's cell, positions and forces are:

```
  volume of cell :      581.74
      direct lattice vectors                 reciprocal lattice vectors
     5.923241900  0.001064500 -0.047484800     0.168836207 -0.026513186  0.000620647
     1.212312600  7.719833500 -0.007861300    -0.000334716  0.129549476 -0.038848135
     0.552414100  3.815519500 12.719108600     0.000630117 -0.000018912  0.078600168

 POSITION                                       TOTAL-FORCE (eV/Angst)
 -----------------------------------------------------------------------------------
      1.33041      7.67158     11.23291         0.000167     -0.000531     -0.000132
      3.74396      3.84990      1.47570        -0.000083      0.000304     -0.000156
      2.49195      1.40895      0.04515        -0.000268      0.000085     -0.000424
      6.01180      5.22882     12.66174        -0.000059      0.000186      0.000020
      2.80123      9.84497     12.40539         0.000095     -0.000103      0.000002
      5.21527      6.02060      0.29814        -0.000103     -0.000392      0.000172
      2.91800      1.71647      4.83657        -0.000123      0.000018      0.000171
      2.01229      7.44198      5.38767         0.000484     -0.001018      0.000294
      4.35305      3.61084      7.32863         0.000083      0.000453     -0.000237
      1.97128      4.40521      6.18762         0.001006      0.000306      0.000713
      4.34649      8.41643      8.77038         0.000058     -0.000481      0.000059
      1.74714      7.95657      8.42121        -0.000403     -0.000014      0.000499
      5.50229      8.26122      6.51673        -0.000793     -0.000364      0.000172
      6.47443      5.58019      7.82257         0.000238     -0.000305      0.000021
      1.47443      5.28815     10.16959         0.000090      0.000299     -0.000195
      3.89889      1.45652      2.54408         0.000342     -0.000040     -0.000092
      6.14341      2.34705      5.54047        -0.000163      0.000317     -0.000044
      4.14353      4.06853      4.28742         0.000173     -0.000250      0.000159
      6.66054      7.05363      2.71084         0.000164     -0.000426      0.000244
      3.02105      3.20462      9.99466        -0.000034      0.000260     -0.000184
      1.64006      2.60303      7.95582         0.000248      0.000913     -0.000134
      0.79975      4.46443      3.95648        -0.000276     -0.000027      0.000128
      3.73288      6.29601      7.22563        -0.000873      0.000410      0.000099
      5.28385      6.40409      4.77004         0.000129      0.000078      0.000117
      0.78679      1.62053      3.01660        -0.000295      0.000344      0.000371
      4.33973      5.46977      9.72459         0.000311     -0.000289     -0.000320
      3.46212      6.74381      2.72328        -0.000524     -0.000041      0.000270
      6.91993     10.54635      9.96919        -0.000054     -0.000005     -0.000319
      4.40395      7.93676     11.19654        -0.000215      0.000108     -0.000662
      0.90499      4.10781      1.50946         0.000146      0.000132     -0.000449
      7.22471      8.82921     12.60618        -0.000075     -0.000325      0.000265
      3.70991      5.01103      0.05716        -0.000151      0.000198      0.000278
      1.59792      5.98455     11.90755         0.000600     -0.000391      0.000703
      4.01956      2.16896      0.80403        -0.000456     -0.000382     -0.000018
      2.23253      7.75978      1.14061         0.000172      0.000111      0.000152
      4.53030      3.85745     11.58612        -0.000074      0.000227      0.000363
      6.25854      8.45599      4.43496        -0.000116      0.000812     -0.000288
      3.33698      8.47932      6.72823        -0.000032      0.000089     -0.000733
      5.73082      4.54631      5.96135        -0.000473     -0.000294      0.000084
      2.68966      4.63114      8.27199         0.000753     -0.000386     -0.000391
      2.69866      9.25246     10.13593        -0.000315      0.000151      0.000141
      5.11762      5.39034      2.56288         0.000083     -0.000030     -0.000051
      5.90501      7.05696      9.50101         0.000184      0.000569      0.000019
      2.38576      3.18655      3.14774         0.000432     -0.000278     -0.000689
 -----------------------------------------------------------------------------------
    total drift:                                0.001013     -0.002116      0.001045
```

Strain 6 is ε₆ = 1.5%.

```
point 1
DAV:  11    -0.626481010583E+03    0.22907E-06   -0.35574E-06  3360   0.114E-02
   1 F= -.62648101E+03 E0= -.62648101E+03  d E =-.269575E-15
  in kB      -1.11665    -3.15328    -1.71228   -13.40446     0.32720    -0.28499
  largest force 352.1 meV/Å
point 2
DAV:  11    -0.626500760836E+03    0.35170E-06   -0.82405E-06  3304   0.204E-02
   1 F= -.62650076E+03 E0= -.62650076E+03  d E =-.457418E-13
  in kB      -3.02395    -5.75151    -4.60439    -5.87654     0.49735    -0.43675
  largest force 19.4 meV/Å
point 3
DAV:   7    -0.626500963850E+03   -0.49498E-07   -0.30395E-06  3192   0.195E-02
   1 F= -.62650096E+03 E0= -.62650096E+03  d E =-.193029E-11
  in kB      -3.19243    -5.86216    -4.37471    -6.01580     0.50293    -0.47374
  largest force 3.9 meV/Å
point 4
DAV:   5    -0.626500960816E+03   -0.49192E-06   -0.10122E-05  3888   0.107E-02
   1 F= -.62650096E+03 E0= -.62650096E+03  d E =-.624962E-29
  in kB      -3.16979    -5.85391    -4.33486    -6.07104     0.51141    -0.47982
  largest force 4.3 meV/Å
point 5
DAV:  14    -0.626500969698E+03    0.80036E-10   -0.10852E-08  2160   0.433E-04
   1 F= -.62650097E+03 E0= -.62650097E+03  d E =-.218713E-21
  in kB      -3.16133    -5.84301    -4.33426    -6.12703     0.50582    -0.47545
  largest force 3.6 meV/Å
point 6
DAV:  14    -0.626500982790E+03   -0.62209E-09   -0.74496E-09  2160   0.436E-04
   1 F= -.62650098E+03 E0= -.62650098E+03  d E =-.270888E-21
  in kB      -3.15220    -5.82784    -4.34983    -6.07948     0.50070    -0.46829
  largest force 0.6 meV/Å
point 7
DAV:  14    -0.626500982794E+03   -0.10696E-08   -0.12072E-10  2160   0.632E-05
   1 F= -.62650098E+03 E0= -.62650098E+03  d E =-.300567E-21
  in kB      -3.15206    -5.82766    -4.34983    -6.07945     0.50070    -0.46829
  largest force 0.6 meV/Å
```

The last point's cell, positions and forces are:

```
  volume of cell :      581.74
      direct lattice vectors                 reciprocal lattice vectors
     5.923226900  0.045488600 -0.003060700     0.169039910 -0.027780986 -0.000645625
     1.270220600  7.728925900  0.001231100    -0.001015032  0.129557089 -0.038845625
     0.676460300  3.820378300 12.723967400     0.000040760 -0.000019218  0.078595442

 POSITION                                       TOTAL-FORCE (eV/Angst)
 -----------------------------------------------------------------------------------
      1.48390      7.69405     11.25394        -0.000065     -0.000118     -0.000031
      3.76829      3.89470      1.51812        -0.000073     -0.000078      0.000047
      2.50982      1.44232      0.07034         0.000195      0.000094     -0.000048
      6.14587      5.28657     12.68977         0.000219      0.000096      0.000051
      2.94686      9.87335     12.42623        -0.000286      0.000524     -0.000073
      5.23159      6.07603      0.33813        -0.000317      0.000548      0.000084
      2.96944      1.74339      4.87628        -0.000038      0.000186      0.000097
      2.11841      7.45886      5.39436         0.000232      0.000018      0.000048
      4.45241      3.59285      7.36288         0.000198      0.000040     -0.000022
      2.01749      4.40390      6.20635         0.000131      0.000023     -0.000098
      4.46222      8.34928      8.79548         0.000211      0.000150     -0.000142
      1.88649      7.93007      8.44000        -0.000063      0.000103      0.000153
      5.63872      8.29639      6.56066         0.000100     -0.000037      0.000113
      6.57595      5.60984      7.90119        -0.000087      0.000175     -0.000058
      1.62874      5.29900     10.19229        -0.000391     -0.000066      0.000181
      3.92516      1.50066      2.57560        -0.000230     -0.000007     -0.000153
      6.17427      2.43676      5.55197        -0.000009      0.000002      0.000013
      4.17919      4.14000      4.32908        -0.000161      0.000192     -0.000143
      6.71502      7.11624      2.74104        -0.000056      0.000010     -0.000178
      3.14965      3.18697     10.01380        -0.000057      0.000029      0.000198
      1.76983      2.56188      7.95809        -0.000016      0.000086      0.000026
      0.84131      4.52207      3.97124         0.000251      0.000155      0.000099
      3.88788      6.22126      7.17119         0.000037     -0.000022     -0.000070
      5.33204      6.49773      4.79612        -0.000018      0.000125     -0.000041
      0.82692      1.64537      3.01466         0.000158      0.000010     -0.000092
      4.44120      5.49548      9.74282         0.000128      0.000060     -0.000003
      3.49170      6.79828      2.76380        -0.000310     -0.000234      0.000038
      7.12603     10.64294      9.99563        -0.000361     -0.000349     -0.000088
      4.56490      7.96951     11.24395        -0.000057     -0.000051      0.000073
      0.92895      4.12571      1.52622        -0.000075     -0.000025     -0.000059
      7.37683      8.89544     12.67373         0.000443     -0.000376     -0.000021
      3.73768      5.05175      0.09524         0.000450     -0.000348     -0.000003
      1.74597      6.01123     11.93085         0.000012      0.000040      0.000057
      4.03085      2.21222      0.83728        -0.000042     -0.000007     -0.000067
      2.29820      7.78955      1.15016        -0.000088     -0.000427      0.000071
      4.66170      3.90461     11.61061        -0.000090     -0.000354     -0.000079
      6.37510      8.52999      4.47575        -0.000311      0.000137     -0.000016
      3.47326      8.44049      6.74641         0.000092     -0.000138      0.000085
      5.76900      4.63983      6.01740        -0.000092     -0.000119     -0.000042
      2.78680      4.60336      8.28247        -0.000081      0.000141      0.000053
      2.85656      9.25237     10.15763         0.000250     -0.000206     -0.000009
      5.14757      5.45579      2.60913         0.000236     -0.000180      0.000041
      6.04920      7.07143      9.58511         0.000009      0.000109     -0.000143
      2.42272      3.22592      3.19846         0.000022      0.000090      0.000149
 -----------------------------------------------------------------------------------
    total drift:                                0.000563     -0.001620     -0.000430
```

Strain 6 reversed is ε₆ = −1.5%.

```
point 1
DAV:  11    -0.626480592499E+03    0.76179E-07   -0.37993E-06  3360   0.115E-02
   1 F= -.62648059E+03 E0= -.62648059E+03  d E =-.358778E-11
  in kB      -3.46670    -1.37008    -3.16703    13.51489     0.33199    -0.28698
  largest force 352.5 meV/Å
point 2
DAV:  11    -0.626499995569E+03    0.85540E-06   -0.28835E-06  2720   0.195E-02
   1 F= -.62650000E+03 E0= -.62650000E+03  d E =-.307691E-24
  in kB      -2.34606     0.91335    -0.95375     6.30984     0.06848    -0.03609
  largest force 16.4 meV/Å
point 3
DAV:   6    -0.626500175657E+03   -0.29703E-06   -0.96624E-06  4024   0.220E-02
   1 F= -.62650018E+03 E0= -.62650018E+03  d E =-.874214E-22
  in kB      -2.31020     0.86463    -0.81215     6.34245     0.09601    -0.05549
  largest force 6.6 meV/Å
point 4
DAV:   7    -0.626500147040E+03    0.21260E-06   -0.37091E-06  3192   0.215E-02
   1 F= -.62650015E+03 E0= -.62650015E+03  d E =-.278279E-19
  in kB      -2.43110     0.74797    -0.85630     6.27551     0.01574    -0.00935
  largest force 6.0 meV/Å
point 5
DAV:  14    -0.626500185965E+03    0.85129E-09   -0.96500E-09  2160   0.436E-04
   1 F= -.62650019E+03 E0= -.62650019E+03  d E =-.160456E-18
  in kB      -2.36014     0.82219    -0.82451     6.27789     0.05018    -0.03374
  largest force 2.2 meV/Å
point 6
DAV:  14    -0.626500185985E+03   -0.13824E-09   -0.14337E-10  2160   0.696E-05
   1 F= -.62650019E+03 E0= -.62650019E+03  d E =-.497276E-16
  in kB      -2.36033     0.82192    -0.82478     6.27780     0.05018    -0.03375
  largest force 2.2 meV/Å
```

The last point's cell, positions and forces are:

```
  volume of cell :      581.74
      direct lattice vectors                 reciprocal lattice vectors
     5.923210900 -0.043359600 -0.003060700     0.168642191 -0.025248368 -0.000645626
     1.154423000  7.710741100  0.001231100     0.000928318  0.129556438 -0.038845625
     0.619227500  3.810660700 12.723967400     0.000040476 -0.000018609  0.078595442

 POSITION                                       TOTAL-FORCE (eV/Angst)
 -----------------------------------------------------------------------------------
      1.37666      7.64354     11.25981        -0.000237     -0.000270     -0.000377
      3.71560      3.81119      1.51476        -0.000467     -0.000265      0.000661
      2.48353      1.37794      0.04666        -0.000110     -0.000158     -0.000085
      6.06129      5.16944     12.71396        -0.000177     -0.000197      0.000020
      2.85399      9.80782     12.42613        -0.000212     -0.000359     -0.000210
      5.19560      5.97599      0.33655        -0.000194     -0.000479      0.000070
      2.94113      1.71497      4.88924         0.000088      0.000032     -0.000025
      1.97957      7.48074      5.40481        -0.000110     -0.000093      0.000379
      4.36504      3.56878      7.34967         0.000071     -0.000050     -0.000320
      1.94985      4.40202      6.20720        -0.000061     -0.000209      0.000158
      4.37290      8.32346      8.81115        -0.000500     -0.000430     -0.000513
      1.78774      7.88841      8.44667        -0.000183      0.000366     -0.000734
      5.52896      8.23712      6.56272        -0.000148     -0.000137     -0.000038
      6.48608      5.52084      7.89755         0.000304      0.000343     -0.000097
      1.51666      5.25812     10.18718        -0.000297     -0.001040     -0.000441
      3.86864      1.42979      2.58463        -0.000160     -0.000896      0.000517
      6.10428      2.41431      5.50280         0.000092     -0.000197      0.000610
      4.12170      4.08678      4.32565         0.000226     -0.000006      0.000548
      6.59894      7.04695      2.75634        -0.000261      0.000183      0.000531
      3.09374      3.16591      9.99534        -0.000368      0.000216     -0.000428
      1.71900      2.52969      7.95354        -0.000160      0.000521     -0.000114
      0.80321      4.56142      3.95765        -0.000064     -0.000577      0.000250
      3.78269      6.20961      7.20240        -0.000101      0.000130     -0.000304
      5.21741      6.42660      4.79542        -0.000022      0.000503      0.000223
      0.80972      1.62456      3.00851        -0.000027     -0.000138      0.000405
      4.36132      5.42094      9.74734         0.000091     -0.000093     -0.000277
      3.37592      6.67193      2.72211         0.001132      0.001851      0.000368
      6.95529     10.45796     10.03615         0.001238      0.001812     -0.000462
      4.45053      7.89118     11.24160         0.000415      0.000031     -0.000247
      0.87031      4.10465      1.53134         0.000346     -0.000175      0.000070
      7.26605      8.76227     12.67179         0.000175      0.000426      0.000129
      3.68380      4.97253      0.09772         0.000197      0.000385     -0.000219
      1.65564      5.95839     11.92510         0.000104     -0.000015      0.000214
      3.99618      2.12568      0.84553         0.000065     -0.000049     -0.000261
      2.16760      7.73063      1.14660         0.000058      0.000086      0.000016
      4.58993      3.80994     11.61320         0.000014      0.000015      0.000097
      6.22994      8.46265      4.47133        -0.000199     -0.000191     -0.000482
      3.37136      8.39790      6.76568        -0.000102     -0.000125      0.000267
      5.70831      4.57916      6.00036        -0.000172     -0.000260     -0.000260
      2.69700      4.58233      8.28402        -0.000126     -0.000237      0.000477
      2.73768      9.20151     10.16367         0.000046     -0.000077      0.000264
      5.08336      5.37547      2.60248         0.000058     -0.000115     -0.000337
      5.93841      6.98847      9.58303        -0.000094      0.000141      0.000379
      2.36459      3.20470      3.20604        -0.000169     -0.000204     -0.000422
 -----------------------------------------------------------------------------------
    total drift:                               -0.000895     -0.000220      0.002472
```

### From the stresses to their changes

With a finite basis, VASP's normal stresses carry an offset, which its energies don't, and which falls as one over the volume. It can be read from any strain that changes the volume, provided that both its cells settled and stayed in the same state. Between the two signs, Simpson's rule gives the work per volume as (σ₊ + 4σ₀ + σ₋)·ε/3, and the excess of that over the rise in energy per volume, divided by the change in relative volume, is the offset.

| strain | work (MPa) | rise in energy (MPa) | change in relative volume | offset (GPa) |
| --- | --- | --- | --- | --- |
| 1 | 5.01 | -0.99 | 0.020 | 0.300 |
| 2 | 5.03 | -0.91 | 0.020 | 0.297 |
| 3 | 4.75 | -1.18 | 0.020 | 0.297 |

Their median, 0.297 GPa, times the unstrained volume over the cell's own, is taken off every normal stress from here on. The values span 0.003 GPa. That leaves the unstrained cell with a stress of -0.037 -0.046 -0.043 -0.033 0.029 -0.005 GPa.

Strain 1. Less the offset, the relaxed stress is 1.650 0.512 0.645 -0.027 0.031 0.025 GPa, and the opposite strain's -1.781 -0.657 -0.768 -0.024 0.011 -0.031. Half their difference is 1.716 0.584 0.707 -0.001 0.010 0.028 GPa. From the first points, with the atoms clamped, it is 2.449 0.889 0.998 0.002 0.003 -0.078 GPa. The atoms relaxed away from where the strain put them. Taking half the difference between the two signs, the root mean square and the largest shift of each element are, in mÅ: N 8.7 and 13.0; F 16.9 and 27.7; Al 5.2 and 6.9; Dy 6.5 and 9.1.

Strain 2. Less the offset, the relaxed stress is 0.523 1.190 0.415 0.005 -0.011 0.219 GPa, and the opposite strain's -0.639 -1.279 -0.541 -0.066 0.065 -0.228. Half their difference is 0.581 1.234 0.478 0.035 -0.038 0.224 GPa. From the first points, with the atoms clamped, it is 0.888 2.185 0.901 0.004 -0.002 0.060 GPa. The atoms relaxed away from where the strain put them. Taking half the difference between the two signs, the root mean square and the largest shift of each element are, in mÅ: N 9.2 and 12.2; F 26.0 and 65.5; Al 8.1 and 11.7; Dy 12.2 and 19.4.

Strain 3. Less the offset, the relaxed stress is 0.640 0.405 1.556 -0.023 0.033 0.113 GPa, and the opposite strain's -0.777 -0.554 -1.739 -0.022 0.002 -0.126. Half their difference is 0.708 0.480 1.647 -0.001 0.016 0.119 GPa. From the first points, with the atoms clamped, it is 0.999 0.902 2.493 0.006 -0.001 -0.048 GPa. The atoms relaxed away from where the strain put them. Taking half the difference between the two signs, the root mean square and the largest shift of each element are, in mÅ: N 15.5 and 17.5; F 20.4 and 32.8; Al 14.4 and 16.7; Dy 16.1 and 20.9.

Strain 4. Less the offset, the relaxed stress is -0.045 -0.069 -0.063 0.335 0.300 0.000 GPa, and the opposite strain's -0.036 -0.129 -0.039 -0.459 -0.183 0.024. Half their difference is -0.004 0.030 -0.012 0.397 0.241 -0.012 GPa. From the first points, with the atoms clamped, it is 0.002 0.006 0.007 1.228 -0.039 0.000 GPa. The atoms relaxed away from where the strain put them. Taking half the difference between the two signs, the root mean square and the largest shift of each element are, in mÅ: N 14.9 and 25.4; F 49.0 and 104.3; Al 10.6 and 13.5; Dy 39.8 and 69.2.

Strain 5. Less the offset, the relaxed stress is -0.006 -0.153 0.010 0.181 0.539 0.022 GPa, and the opposite strain's -0.030 -0.074 -0.034 -0.300 -0.437 -0.002. Half their difference is 0.012 -0.039 0.022 0.240 0.488 0.012 GPa. From the first points, with the atoms clamped, it is 0.005 -0.002 -0.001 -0.039 1.302 0.000 GPa. The atoms relaxed away from where the strain put them. Taking half the difference between the two signs, the root mean square and the largest shift of each element are, in mÅ: N 12.1 and 19.8; F 49.3 and 104.6; Al 12.8 and 14.8; Dy 41.9 and 65.1.

Strain 6. Less the offset, the relaxed stress is 0.018 0.286 0.138 -0.050 0.047 0.608 GPa, and the opposite strain's -0.061 -0.379 -0.214 -0.005 0.003 -0.628. Half their difference is 0.040 0.332 0.176 -0.023 0.022 0.618 GPa. From the first points, with the atoms clamped, it is -0.118 0.089 -0.073 0.000 0.000 1.346 GPa. The atoms relaxed away from where the strain put them. Taking half the difference between the two signs, the root mean square and the largest shift of each element are, in mÅ: N 21.6 and 29.5; F 22.8 and 45.8; Al 15.0 and 16.0; Dy 13.2 and 16.4.

### Checks

The energies give a second estimate of each strain's stiffness, ε·Cε/|ε|², which owes nothing to the stresses. It can be much noisier, since the number of plane waves changes in steps with the cell, and so is only a check against gross errors. The sag is the work done on a cell, by the trapezoid rule, less its rise in energy, as a mean over the two signs. It is near zero if the response is linear, and large if the atoms or electrons fell into another state.

| strain | stiffness from the stresses (GPa) | from the energies (GPa) | mean sag (meV/atom) | largest shift of an atom (mÅ) | largest stress that the fit misses (GPa) |
| --- | --- | --- | --- | --- | --- |
| 1 | 171.6 | 173.9 | -0.010 | 29.5 | 0.002 |
| 2 | 123.4 | 123.2 | 0.001 | 67.5 | 0.011 |
| 3 | 164.7 | 166.3 | -0.007 | 39.0 | 0.005 |
| 4 | 26.5 | 26.7 | -0.002 | 115.1 | 0.007 |
| 5 | 32.5 | 32.7 | -0.001 | 112.2 | 0.005 |
| 6 | 41.2 | 41.7 | -0.005 | 47.0 | 0.005 |

To test the k-mesh, strain 1's relaxed cells were calculated again on a 4×3×2 mesh, without relaxing further. Less the offset, the stress came out, in GPa, as:

```
strain 1          1.6497 0.5108 0.6434 -0.0268 0.0314 0.0247
strain 1 reversed -1.7805 -0.6567 -0.7695 -0.0240 0.0115 -0.0316
```

Divided by the strain's smallest component, 1%, the change in half their difference moves a constant by at most 0.06 GPa.

To test the strain's size, strain 6 was repeated at half of it.

For ε₆ = 0.75%, the points were:

```
point 1
DAV:  11    -0.626508362989E+03    0.38114E-06   -0.36304E-06  3360   0.116E-02
   1 F= -.62650836E+03 E0= -.62650836E+03  d E =-.114120E-15
  in kB      -1.99405    -2.95318    -2.21089    -6.67485     0.32746    -0.28530
  largest force 175.9 meV/Å
point 2
DAV:  10    -0.626513310779E+03    0.11140E-05   -0.73675E-06  3416   0.203E-02
   1 F= -.62651331E+03 E0= -.62651331E+03  d E =-.731733E-12
  in kB      -2.81733    -4.21643    -3.58355    -2.95017     0.36019    -0.32473
  largest force 6.4 meV/Å
point 3
DAV:   6    -0.626513352662E+03    0.30111E-06   -0.52116E-06  3192   0.195E-02
   1 F= -.62651335E+03 E0= -.62651335E+03  d E =-.382274E-11
  in kB      -2.86759    -4.20412    -3.42550    -3.06859     0.34328    -0.31854
  largest force 8.1 meV/Å
point 4
DAV:   6    -0.626513352105E+03    0.19075E-06   -0.83551E-07  2520   0.607E-03
   1 F= -.62651335E+03 E0= -.62651335E+03  d E =-.263764E-30
  in kB      -2.81940    -4.17727    -3.40900    -3.05043     0.36426    -0.35434
  largest force 1.9 meV/Å
point 5
DAV:  14    -0.626513351839E+03   -0.35652E-09   -0.33970E-10  2160   0.106E-04
   1 F= -.62651335E+03 E0= -.62651335E+03  d E =-.408441E-28
  in kB      -2.80590    -4.16156    -3.39522    -3.04759     0.36383    -0.35464
  largest force 2.3 meV/Å
```

For ε₆ = −0.75%, the points were:

```
point 1
DAV:  11    -0.626508032857E+03    0.13505E-06   -0.37031E-06  3360   0.115E-02
   1 F= -.62650803E+03 E0= -.62650803E+03  d E =-.223086E-29
  in kB      -3.16230    -2.05887    -2.93421     6.78200     0.33170    -0.28859
  largest force 176.2 meV/Å
point 2
DAV:  10    -0.626512905807E+03   -0.26436E-06   -0.90117E-06  3528   0.184E-02
   1 F= -.62651291E+03 E0= -.62651291E+03  d E =-.447337E-20
  in kB      -2.48798    -0.88331    -1.75189     3.16105     0.14573    -0.10686
  largest force 7.4 meV/Å
point 3
DAV:   5    -0.626512943625E+03   -0.20238E-05   -0.21180E-05  4824   0.158E-02
   1 F= -.62651294E+03 E0= -.62651294E+03  d E =-.102906E-18
  in kB      -2.43889    -0.83880    -1.68232     3.16921     0.13882    -0.10625
  largest force 2.8 meV/Å
point 4
DAV:   5    -0.626512943245E+03    0.16946E-07   -0.19386E-07  2400   0.209E-03
   1 F= -.62651294E+03 E0= -.62651294E+03  d E =-.946047E-18
  in kB      -2.43991    -0.83941    -1.68328     3.16662     0.13981    -0.10485
  largest force 2.2 meV/Å
```

Less the offset, the relaxed stress is -0.016 0.119 0.043 -0.036 0.035 0.305 GPa, and the opposite strain's -0.053 -0.213 -0.129 -0.014 0.010 -0.317. Half their difference is 0.018 0.166 0.086 -0.011 0.012 0.311 GPa. Doubled, that is 0.037 0.332 0.171 -0.022 0.025 0.621 GPa, against the whole strain's 0.040 0.332 0.176 -0.023 0.022 0.618. The difference has a part of 0.0028 GPa that is common to the three normal stresses, and at most 0.0036 GPa besides. The first is read as noise in the pressure, which any strain would have, and over a normal strain of 1% it is 0.28 GPa in a constant. The second holds noise as well as any curvature, and over the whole strain's smallest component, 1.5%, it is 0.24 GPa.

### The tensor

A least-squares fit of a tensor with the crystal's symmetry to all these stresses has 15 to spare. It leaves at most 1.06 GPa unexplained in a constant, and a standard deviation of 0.45 GPa. With the atoms relaxed it is, in GPa:

```
   171.6     58.3     70.8     -0.2      0.9      2.7
    58.3    123.4     47.9      2.5     -3.0     22.2
    70.8     47.9    164.7     -0.6      1.5     11.8
    -0.2      2.5     -0.6     26.5     16.1     -1.2
     0.9     -3.0      1.5     16.1     32.5      1.1
     2.7     22.2     11.8     -1.2      1.1     41.2
```

With the atoms clamped it is:

```
   244.9     88.9     99.9      0.1      0.3     -7.8
    88.9    218.5     90.2      0.4     -0.1      5.9
    99.9     90.2    249.3      0.5     -0.1     -4.8
     0.1      0.4      0.5     81.9     -2.6      0.0
     0.3     -0.1     -0.1     -2.6     86.8      0.0
    -7.8      5.9     -4.8      0.0      0.0     89.7
```

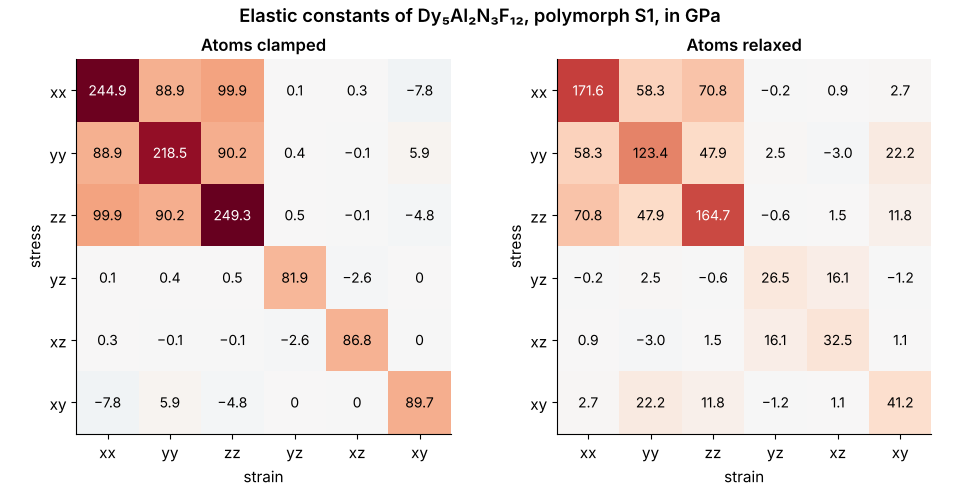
The elastic constants of polymorph S1 in GPa, with the atoms carried along by the strain (left) and after they relax (right). The atoms' own relaxation lowers the six diagonal constants by 30 to 68%.

The error bar of a constant is taken as the root of the summed squares of the fit's scatter, the change with the mesh and the change with the size of the strain, which is √(0.45² + 0.06² + 0.24²) = 0.51 GPa. A constant with an index of 1, 2 or 3 also has the noise in the pressure, which makes √(0.51² + 0.28²) = 0.58 GPa. It covers those alone, as far as the runs here test them. It leaves out the cutoff, the Fourier grids, the limit on forces, the stress left in the unstrained cell, the functional's error and the effect of temperature.

A crystal is mechanically stable if every strain costs energy, which needs all six eigenvalues to be positive in Kelvin's form, where each shear's row and column is multiplied by √2. They are 25.1, 58.7, 91.5, 99.3, 105.7 and 279.7 GPa. It is mechanically stable, since the tensor's least eigenvalue is 25.1 GPa, for a strain in the proportions ε₂ = −0.12, ε₄ = 1, ε₅ = −0.83, ε₆ = 0.15. This tests uniform strains only. The atoms relax within each strained cell's own size and symmetry, so an unstable vibration need not show.

### A polycrystal's moduli

The compliance is the tensor's inverse. In 1/TPa it is:

```
    7.95    -3.13    -2.64     0.95    -0.91     1.98
   -3.13    11.34    -1.59    -3.15     2.94    -5.63
   -2.64    -1.59     7.76     0.68    -0.72    -1.16
    0.95    -3.15     0.68    55.05   -27.65     3.74
   -0.91     2.94    -0.72   -27.65    44.83    -3.32
    1.98    -5.63    -1.16     3.74    -3.32    27.71
```

Voigt's bound gives every grain the same strain. With A = C₁₁ + C₂₂ + C₃₃ = 459.7, B = C₁₂ + C₁₃ + C₂₃ = 176.9 and D = C₄₄ + C₅₅ + C₆₆ = 100.2 GPa, the bulk modulus is (A + 2B)/9 = 90.4 GPa and the shear modulus (A − B + 3D)/15 = 38.9 GPa. Reuss's bound gives every grain the same stress. The same sums of the compliance are A′ = 27.05, B′ = -7.35 and D′ = 127.60 per TPa, so the bulk modulus is 1/(A′ + 2B′) = 81.0 GPa and the shear modulus 15/(4A′ − 4B′ + 3D′) = 28.8 GPa.

Hill's means of the two bounds are K = 85.7 GPa and G = 33.9 GPa. Young's modulus is then 9KG/(3K + G) = 89.7 GPa, and Poisson's ratio (3K − 2G)/(6K + 2G) = 0.325. The universal index of anisotropy comes from the ratios of the bounds, as 5 × 38.889/28.824 + 90.390/80.991 − 6 = 1.86, where an isotropic solid has 0.

Pugh's ratio K/G is 2.53. The larger it is, the more easily the crystal shears for its resistance to compression.

### How it depends on direction

Written with four indices, C_ijkl is the entry of Voigt's matrix, and S_ijkl is that of the compliance above, halved for each of its two pairs of indices that is a shear. Along a unit vector n, Young's modulus is 1/(S_ijkl n_i n_j n_k n_l), and the linear compressibility, by which a pressure shortens that direction, is S_ijkk n_i n_j. The shear modulus and Poisson's ratio also depend on a second direction at right angles, so the table has their ranges. The squares of the three sound speeds are the eigenvalues of C_ijkl n_j n_l over the density. The directions are those of the conventional cell.

| direction | Young's modulus (GPa) | linear compressibility (1/TPa) | shear modulus (GPa) | Poisson's ratio | sound speeds (km/s) |
| --- | --- | --- | --- | --- | --- |
| [1 0 0] | 125.7 | 2.19 | 22.0 to 36.9 | 0.29 to 0.43 | 2.23, 2.52, 5.14 |
| [0 1 0] | 103.7 | 5.78 | 21.1 to 32.4 | 0.06 to 0.34 | 2.14, 2.25, 4.68 |
| [0 0 1] | 99.9 | 3.36 | 15.7 to 46.4 | 0.20 to 0.47 | 1.68, 2.67, 4.95 |
| [1 1 0] | 122.0 | 2.18 | 37.3 to 44.0 | 0.30 to 0.43 | 2.57, 2.64, 5.10 |
| [1 −1 0] | 71.3 | 7.56 | 13.0 to 50.8 | 0.09 to 0.37 | 1.45, 2.79, 4.03 |
| [1 0 1] | 125.1 | 3.08 | 16.7 to 44.5 | 0.18 to 0.44 | 1.95, 2.66, 5.07 |
| [1 0 −1] | 58.3 | 3.25 | 25.8 to 44.7 | 0.13 to 0.68 | 2.15, 2.67, 4.66 |
| [0 1 1] | 70.4 | 3.91 | 25.7 to 48.6 | 0.01 to 0.72 | 2.06, 2.77, 4.67 |
| [0 1 −1] | 101.8 | 4.11 | 13.5 to 47.2 | 0.24 to 0.34 | 1.47, 2.70, 4.95 |
| [1 1 1] | 108.0 | 2.98 | 22.7 to 50.0 | -0.01 to 0.68 | 2.08, 2.78, 4.98 |
| [1 1 −1] | 117.9 | 2.79 | 15.5 to 44.8 | 0.20 to 0.47 | 1.86, 2.68, 5.03 |
| [1 −1 1] | 58.4 | 4.86 | 20.8 to 45.8 | 0.14 to 0.58 | 1.97, 2.68, 4.70 |
| [1 −1 −1] | 48.5 | 4.57 | 40.8 to 41.8 | 0.11 to 0.67 | 2.51, 2.68, 4.19 |

Over all directions, given as Cartesian unit vectors, Young's modulus runs from 37.6 GPa along (-0.41, 0.66, -0.63) to 133.0 GPa along (0.98, -0.19, 0.00), and the linear compressibility runs from 1.10 per TPa along (0.92, 0.38, -0.13) to 7.89 per TPa along (-0.40, 0.89, -0.22). The shear modulus runs from 12.7 to 52.8 GPa, and Poisson's ratio from -0.13 to 0.92. For some directions of pull it widens sideways, with a negative Poisson's ratio.

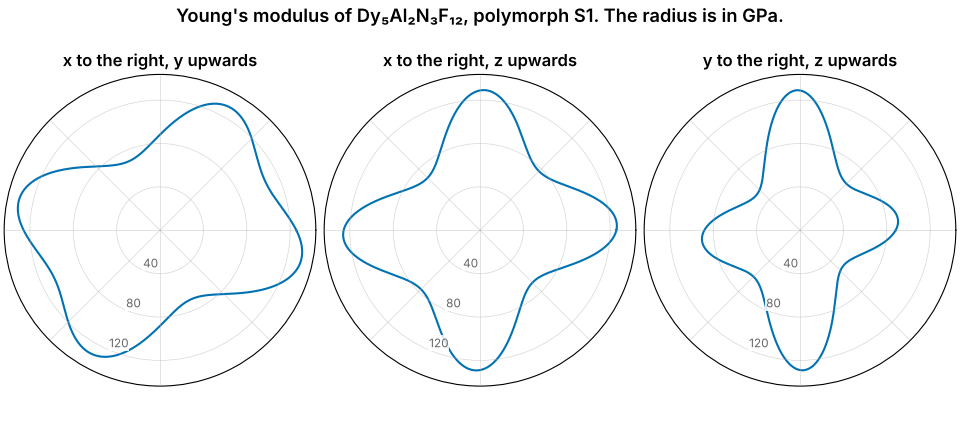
Young's modulus of polymorph S1 along each direction in the three Cartesian planes. An isotropic solid would give three equal circles. Over all directions, in these planes or not, it runs from 37.6 to 133.0 GPa.

### Sound and the Debye temperature

With the standard atomic masses, the cell's 2272.93 u in 581.78 Å³ make a density ρ of 6.488 g/cm³. In a polycrystal the longitudinal speed is √((K + 4G/3)/ρ) = 4.491 km/s and the transverse √(G/ρ) = 2.284 km/s. With these as v_l and v_t, Debye's mean speed is v = [(2/v_t³ + 1/v_l³)/3]^(−1/3) = 2.560 km/s. Averaging the single crystal's own 1/v³ over directions gives 2.512 km/s instead. With 44 atoms in the cell, Debye's wave number is k_D = (6π² N/V)^(1/3) = 1.6483 per Å, and the Debye temperature is ħ k_D v/k_B = 322 K. It governs the lattice's heat capacity at low temperatures, and ignores the optical branches.

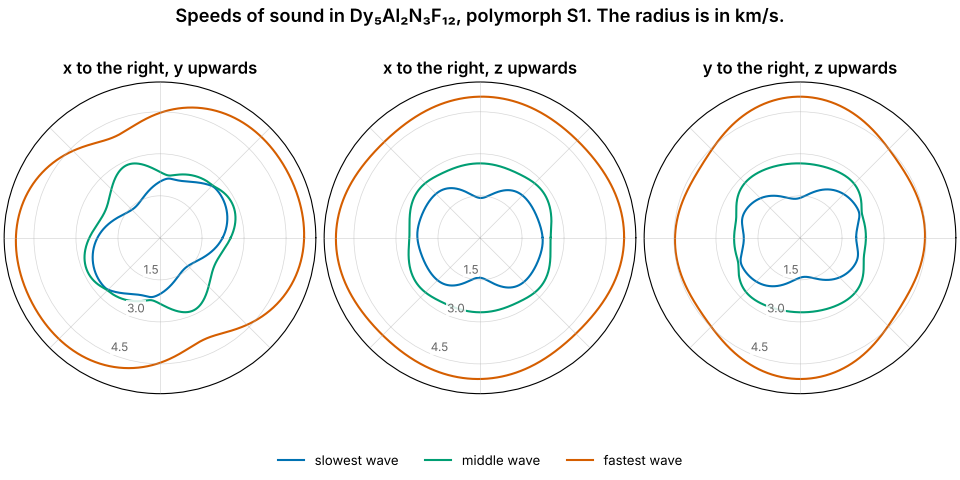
The phase speeds of the three sound waves of polymorph S1 along each direction in the three Cartesian planes. In these planes the slowest falls to 1.40 km/s, and the fastest reaches 5.15 km/s.

For error bars, the working above was repeated on 1,000 tensors. In each, every independent constant was shifted by a Gaussian draw with a standard deviation of 0.51 GPa. The noise in the pressure, 0.28 GPa, was drawn once for all the constants whose indices are both at most 3, and separately for each that has one such index. Half the range that holds the middle 68% of the results gives K = 85.7 ± 0.4 GPa, G = 33.9 ± 0.4 GPa, a Young's modulus of 89.7 ± 0.9 GPa, a Poisson's ratio of 0.325 ± 0.002, a longitudinal speed of 4.49 ± 0.01 km/s, a transverse speed of 2.28 ± 0.01 km/s and a Debye temperature of 322 ± 2 K. These leave out the uncertainty of Hill's mean itself, which the bounds put within ±4.7 GPa for K and ±5.0 GPa for G.

### Films

A film that is held to a substrate has an equal strain e in its plane and no stress on its faces. Its energy per volume is M e², where M is the plane's biaxial modulus, and its strain along the normal is proportional to e. The tensor gives these for the low-index planes:

| plane | biaxial modulus (GPa) | normal strain over e | energy at a misfit of 2% (meV/atom) |
| --- | --- | --- | --- |
| (1 0 0) | 146.8 | -0.67 | 4.8 |
| (0 1 0) | 164.1 | -1.10 | 5.4 |
| (0 0 1) | 162.4 | -0.72 | 5.4 |
| (1 1 0) | 115.7 | -0.85 | 3.8 |
| (1 0 1) | 137.7 | -0.83 | 4.5 |
| (1 0 −1) | 128.5 | -0.88 | 4.2 |
| (1 −1 0) | 159.2 | -1.14 | 5.3 |
| (0 1 1) | 173.0 | -0.97 | 5.7 |
| (0 1 −1) | 127.2 | -1.31 | 4.2 |
| (1 1 1) | 116.9 | -0.84 | 3.9 |
| (1 1 −1) | 122.4 | -0.83 | 4.0 |
| (1 −1 1) | 111.9 | -1.42 | 3.7 |
| (1 −1 −1) | 171.3 | -0.97 | 5.7 |

### How far to trust it

These are the constants of a perfect crystal at 0 K without vibrations. Warming usually softens a crystal, and pores soften a polycrystal much more. No error bar here covers the functional's own error. The cell has no centre of inversion, so a strain may polarise it. These constants are at zero electric field, and the sound speeds leave out the stiffening that such a polarisation would bring.

## Ideal strength of Dy5Al2N3F12, polymorph S1

The ideal strength is the highest stress that a perfect crystal bears before it gives way. A real one fails at its flaws far sooner, but the ideal strength sets the limit, and shows which bonds go first and whether shear or tension is the easier way to fail.

The settings and the unstrained structure are those of the elastic constants: VASP with plane waves up to 600 eV and r²SCAN+rVV10, in a cell of 44 atoms with a 3×3×2 k-mesh. There is no spin polarisation or spin–orbit coupling. The 4f electrons of Dy are frozen in the core, as in the trivalent ion, so any moment of theirs, its coupling to strain and any change of valence are left out. A load is applied in steps, each to the last one's relaxed cell. One strain is imposed, and the other five and the atoms relax until those stresses match the unstrained cell's, to forces under 10 meV/Å, or 20 after eight points. A relaxation starts from a guess in the open learned potential PET-OMat, where that stays near the start. That guess could break a bond too soon, so where the stress falls by over 3% straight after its highest, the step is done again without it. A load ends once its stress has fallen by about 2% from its highest, or after twelve steps, or at a step that doesn't settle. So only the first peak is found, which may be a slip or a change of structure rather than a fracture. The first pull is across the most widely spaced planes. The shear slides the most widely spaced planes along their shortest repeat, in one sense only. The cell keeps whatever symmetry the load leaves it, so a weaker way of failing that breaks that symmetry, or needs a larger cell, would be missed. The numbers of k-points and of points in the Fourier grids stay as they were, so along a stretch the k-mesh gets finer and the grids coarser.

For each point the listings have VASP's last cycle, its energy in eV and its stress, and then the largest force. The stress is in kbar, in the order xx, yy, zz, xy, yz, zx, and is positive in compression. In the tables it is multiplied by −0.1 and resolved on the load. It is the true stress, and the strain is the engineering one. Normal stresses first have the finite basis's offset taken off, which is 0.297 GPa, with tension positive, times the unstrained volume over the cell's own. The unstrained cell keeps a stress of -0.037 -0.046 -0.043 -0.033 0.029 -0.005 GPa, with tension positive and in the order xx, yy, zz, yz, xz, xy. Indices are the conventional cell's, and Cartesian directions refer to the frame that has x along a and y in the plane of a and b. The unstrained cell's last point was:

```
DAV:  14    -0.626517620189E+03   -0.10550E-09   -0.10635E-10  2160   0.493E-05
   1 F= -.62651762E+03 E0= -.62651762E+03  d E =-.606205E-11
  in kB      -2.60044    -2.50865    -2.53876     0.05005     0.32850    -0.28699
```

Gaps are followed on the k-mesh alone, whose points are in the calculated cell's reciprocal vectors, so the true one may be smaller.

The levels, in eV, are:

```
on the mesh  k = 0.0000 0.0000 0.5000  highest filled 2.7984  lowest empty 7.1859
on the mesh  k = 0.0000 0.0000 0.0000  highest filled 2.7983  lowest empty 6.9921
```

The gap is 6.9921 − 2.7984 = 4.1937 eV.

### The pull across (0 0 1)

In Cartesian axes the pull is along (0.00, 0.00, 1.00). Each step adds a strain of 4% to the last cell. At step 3 the stress fell when the relaxation started from the guess, so that run is set aside, and from that step on the listings are of runs without one.

Step 1:

```
point 1
DAV:  11    -0.626158006564E+03    0.72372E-06   -0.37262E-06  3360   0.121E-02
   1 F= -.62615801E+03 E0= -.62615801E+03  d E =-.207509E-25
  in kB      -1.07822    -1.31144   -50.13672    -0.27426     0.30825    -0.27831
  largest force 48.4 meV/Å
point 2
DAV:  10    -0.626163050633E+03    0.30631E-06   -0.96281E-06  3928   0.155E-02
   1 F= -.62616305E+03 E0= -.62616305E+03  d E =-.593265E-25
  in kB      -2.75551    -2.20361   -51.45219     0.12151     0.26882    -0.32798
  largest force 26.4 meV/Å
point 3
DAV:   7    -0.626163456124E+03   -0.15560E-06   -0.14136E-05  4920   0.342E-02
   1 F= -.62616346E+03 E0= -.62616346E+03  d E =-.225381E-20
  in kB      -2.66101    -2.58835   -50.93165     0.06792     0.34347    -0.30492
  largest force 5.6 meV/Å
```

The last point's cell, positions and forces are:

```
  volume of cell :      593.18
      direct lattice vectors                 reciprocal lattice vectors
     5.846964651 -0.019467001 -0.008319645     0.170941381 -0.026098769 -0.000447812
     1.169975436  7.662962124  0.007455850     0.000381089  0.130476116 -0.037473431
     0.614790214  3.799638171 13.235946237     0.000107233 -0.000089902  0.075572660

 POSITION                                       TOTAL-FORCE (eV/Angst)
 -----------------------------------------------------------------------------------
      1.40351      7.59908     11.74792         0.001847      0.001096      0.001604
      3.71594      3.78513      1.53548         0.002917      0.001209     -0.002209
      2.42321      1.35377      0.07505        -0.001597      0.001049      0.000633
      5.96099      5.14339     13.19535        -0.001105      0.001385     -0.000662
      2.90027      9.77289     12.90802         0.000913     -0.002597     -0.001094
      5.20952      5.96248      0.37488         0.001681     -0.002293      0.001477
      2.88494      1.71065      5.03293        -0.000043      0.000660     -0.001461
      1.97969      7.48162      5.66405        -0.000580      0.001607     -0.000130
      4.32148      3.62943      7.61324        -0.001713      0.001187      0.000760
      1.92865      4.40431      6.52128         0.000446      0.000562     -0.000190
      4.36162      8.29534      9.16535         0.001971      0.000934      0.002335
      1.76675      7.88360      8.87612         0.000887     -0.000688      0.003307
      5.44511      8.22702      6.75955         0.000250      0.000462     -0.000244
      6.39989      5.52260      8.24195        -0.001014      0.000986      0.001698
      1.48727      5.22727     10.62982         0.000461      0.001039      0.001218
      3.80808      1.41022      2.64598        -0.000716      0.001018     -0.001728
      6.00697      2.42813      5.72472        -0.002336      0.001231     -0.004402
      4.08748      4.06418      4.40633        -0.001068      0.001056     -0.001912
      6.55211      7.01531      2.89015         0.000024     -0.000100      0.000499
      3.06189      3.17273     10.38160         0.000330      0.000223     -0.000554
      1.68479      2.55592      8.31632         0.000230     -0.000399      0.002808
      0.83788      4.49485      4.11801         0.000664      0.000715     -0.001600
      3.68420      6.25107      7.53429        -0.000356      0.000095      0.002202
      5.18056      6.39414      4.95808        -0.000779     -0.000016     -0.002687
      0.75801      1.63237      3.11631        -0.000070      0.000663     -0.001919
      4.28117      5.43499     10.15759        -0.000167      0.000517      0.001667
      3.37070      6.63068      2.75347        -0.000199     -0.000031     -0.002422
      6.89834     10.42567     10.52698        -0.000350     -0.001372      0.001868
      4.46364      7.89497     11.69651         0.000780     -0.001183      0.001043
      0.93045      4.10089      1.58668         0.000555     -0.000075     -0.001420
      1.40715      8.74919     13.18346         0.001128     -0.002212      0.000087
      3.71577      4.93933      0.10292         0.000539     -0.001516      0.000621
      1.62367      5.90513     12.40713        -0.000474     -0.001602     -0.001948
      3.93507      2.09313      0.87028        -0.000451     -0.001786      0.002117
      2.11315      7.65840      1.17425        -0.001485     -0.000254      0.001500
      4.47669      3.78748     12.10501         0.001633      0.002892     -0.000273
      6.16540      8.42819      4.63599        -0.000097      0.000973      0.002383
      3.32874      8.42046      7.06990         0.000099     -0.000643     -0.000928
      5.65714      4.59137      6.20911        -0.000071     -0.000508      0.001033
      2.66522      4.59141      8.64059        -0.000929     -0.000151     -0.002199
      2.75388      9.14742     10.61041        -0.001742     -0.003665     -0.003813
      5.07064      5.32995      2.67274         0.001177     -0.000957      0.002676
      5.89143      6.96225     10.01995        -0.000773     -0.000413     -0.003223
      2.36506      3.16119      3.26009        -0.000419      0.000904      0.003481
 -----------------------------------------------------------------------------------
    total drift:                                0.000665      0.000055     -0.002578
```

The levels, in eV, are:

```
on the mesh  k = 0.0000 0.3333 0.5000  highest filled 2.6840  lowest empty 7.2069
on the mesh  k = 0.0000 0.0000 0.0000  highest filled 2.6446  lowest empty 6.7538
```

The gap is 6.7538 − 2.6840 = 4.0698 eV.

Step 2:

```
point 1
DAV:  11    -0.625162389068E+03    0.16109E-05   -0.35045E-06  3360   0.142E-02
   1 F= -.62516239E+03 E0= -.62516239E+03  d E =-.986657E-20
  in kB      -0.44488    -1.63318   -86.87945    -0.79181     0.33099    -0.30903
  largest force 49.9 meV/Å
point 2
DAV:  10    -0.625167708440E+03    0.61696E-07   -0.58099E-06  3432   0.189E-02
   1 F= -.62516771E+03 E0= -.62516771E+03  d E =-.220513E-25
  in kB      -2.42919    -2.15228   -85.74397     0.05469     0.33974    -0.34081
  largest force 14.3 meV/Å
point 3
DAV:   9    -0.625168200695E+03    0.49333E-06   -0.36310E-06  3120   0.121E-02
   1 F= -.62516820E+03 E0= -.62516820E+03  d E =-.228162E-18
  in kB      -2.64334    -2.41734   -84.52285     0.09917     0.35585    -0.33840
  largest force 8.9 meV/Å
```

The last point's cell, positions and forces are:

```
  volume of cell :      608.92
      direct lattice vectors                 reciprocal lattice vectors
     5.768552292 -0.044830026 -0.008468511     0.173156203 -0.025333400 -0.000435929
     1.120974674  7.661834716  0.007780321     0.000960602  0.130413089 -0.036032130
     0.590451792  3.798923608 13.765396472     0.000105983 -0.000089296  0.072666025

 POSITION                                       TOTAL-FORCE (eV/Angst)
 -----------------------------------------------------------------------------------
      1.39268      7.56721     12.26974         0.001151      0.000501      0.001833
      3.69035      3.74148      1.54407         0.000896      0.000623     -0.001920
      2.34468      1.30287      0.09978        -0.001409      0.004182     -0.000264
      5.81902      5.07955     13.70148        -0.001171      0.003850      0.000177
      2.91379      9.75832     13.40904         0.000853     -0.000893     -0.001507
      5.20901      5.93570      0.40582        -0.000279     -0.000704      0.002036
      2.86795      1.73069      5.12761        -0.001237      0.001947     -0.005175
      1.91899      7.58615      5.93515         0.001532      0.001305     -0.000333
      4.24773      3.72238      7.87625         0.000788      0.001168     -0.000217
      1.83786      4.42745      6.84987         0.002053     -0.000212     -0.000862
      4.29727      8.26653      9.57807         0.001070      0.001896      0.001252
      1.68279      7.93747      9.35233         0.000461     -0.001662      0.000853
      5.28735      8.24103      6.96247         0.001408     -0.000548      0.000140
      6.32070      5.52987      8.67422        -0.001324      0.001287      0.003576
      1.42387      5.20224     11.12238        -0.002564      0.000984      0.002300
      3.73084      1.37292      2.68284        -0.003239      0.000472     -0.002685
      5.81682      2.46378      5.86538         0.002291     -0.003359     -0.001299
      3.98897      4.10457      4.46122         0.000474     -0.002192     -0.000584
      6.43154      6.99322      3.01365         0.000937      0.001449      0.000493
      3.00483      3.16526     10.79128         0.001295      0.000851      0.000251
      1.67336      2.55299      8.66528        -0.002717      0.001350      0.005681
      0.83777      4.47754      4.23654         0.001082      0.001032     -0.000419
      3.50721      6.30115      7.92607         0.002240     -0.003217      0.001004
      5.10683      6.37571      5.14326        -0.002778      0.000288     -0.005066
      0.69850      1.63872      3.22470         0.000266     -0.000295     -0.001017
      4.15813      5.43005     10.57876         0.000228     -0.000360      0.002088
      3.30627      6.58141      2.73677        -0.000897      0.000371     -0.003023
      6.76924     10.36250     11.07470        -0.000657      0.001005      0.003448
      4.42359      7.89175     12.18197         0.000211     -0.000038      0.002224
      0.95314      4.10858      1.63194         0.001170      0.001782     -0.002074
      1.42850      8.71811     13.70757        -0.000179     -0.001640      0.001866
      3.72228      4.89730      0.11016         0.000167     -0.001812     -0.001911
      1.55693      5.86150     12.91861         0.000186     -0.003114     -0.003936
      3.85345      2.03786      0.88910         0.000232     -0.003439      0.004172
      1.97674      7.60331      1.17861         0.001343     -0.001608      0.001851
      4.32699      3.71971     12.63324         0.000671     -0.001128     -0.002237
      6.02428      8.40813      4.78049         0.001483     -0.001001      0.006981
      3.23533      8.41755      7.43982        -0.003304     -0.002513      0.000549
      5.55235      4.57474      6.37230        -0.002295     -0.002832     -0.001262
      2.58922      4.58557      9.02815         0.001115     -0.001018     -0.007033
      2.71136      9.11291     11.09388        -0.000303      0.002142     -0.007447
      5.01359      5.28247      2.72108        -0.000482      0.002696      0.007504
      5.79565      6.91308     10.49951        -0.000501      0.001238     -0.008817
      2.33291      3.12432      3.30990        -0.000267      0.001168      0.008810
 -----------------------------------------------------------------------------------
    total drift:                               -0.000373      0.001627     -0.001380
```

The levels, in eV, are:

```
on the mesh  k = 0.0000 0.3333 0.0000  highest filled 2.5255  lowest empty 6.8697
on the mesh  k = 0.0000 0.0000 0.0000  highest filled 2.4526  lowest empty 6.4555
```

The gap is 6.4555 − 2.5255 = 3.9300 eV.

Step 3:

```
point 1
DAV:  12    -0.623377242410E+03    0.14581E-05   -0.32327E-06  3088   0.104E-02
   1 F= -.62337724E+03 E0= -.62337724E+03  d E =-.168308E-23
  in kB     -32.11140   -31.28779  -153.26086     2.47127     0.31540    -0.30272
  largest force 395.1 meV/Å
point 2
DAV:  12    -0.623794809674E+03    0.18785E-05   -0.11092E-05  4720   0.247E-02
   1 F= -.62379481E+03 E0= -.62379481E+03  d E =-.108153E-18
  in kB      -6.52731    -1.72628  -114.24168     0.37404     0.28431    -0.30386
  largest force 235.3 meV/Å
point 3
DAV:  12    -0.623947954324E+03    0.17081E-05   -0.18846E-05  5184   0.331E-02
   1 F= -.62394795E+03 E0= -.62394795E+03  d E =-.468339E-18
  in kB      -1.69753     4.47598   -92.87544    -0.75745     0.31462    -0.31284
  largest force 204.3 meV/Å
point 4
DAV:  14    -0.624056772689E+03    0.10258E-05   -0.12753E-05  4544   0.222E-02
   1 F= -.62405677E+03 E0= -.62405677E+03  d E =-.356316E-11
  in kB       0.87806     3.46974   -70.60649    -1.16088     0.46166    -0.36101
  largest force 201.2 meV/Å
point 5
DAV:  13    -0.624011600862E+03    0.50423E-06   -0.70412E-06  3584   0.208E-02
   1 F= -.62401160E+03 E0= -.62401160E+03  d E =-.296249E-28
  in kB      -1.36224    -2.14116   -64.87958    -0.28889    -0.72983     0.02341
  largest force 722.5 meV/Å
point 6
DAV:  12    -0.624081619170E+03   -0.11713E-05   -0.13728E-05  4408   0.309E-02
   1 F= -.62408162E+03 E0= -.62408162E+03  d E =-.262698E-20
  in kB      -2.79739    -1.78515   -73.51462    -0.35035     0.68447    -0.43626
  largest force 146.7 meV/Å
point 7
DAV:  13    -0.624088984342E+03    0.11012E-05   -0.46000E-06  3176   0.193E-02
   1 F= -.62408898E+03 E0= -.62408898E+03  d E =-.494293E-21
  in kB      -3.59866    -3.17046   -75.86317     0.37434    -0.36304     0.10727
  largest force 213.5 meV/Å
point 8
DAV:  11    -0.624074278182E+03    0.10670E-05   -0.73850E-06  3952   0.201E-02
   1 F= -.62407428E+03 E0= -.62407428E+03  d E =-.445847E-25
  in kB      -1.96571    -2.12897   -72.55745     0.34581     1.56808    -1.14678
  largest force 358.4 meV/Å
point 9
DAV:  11    -0.624095821257E+03    0.18022E-05   -0.60759E-06  3504   0.268E-02
   1 F= -.62409582E+03 E0= -.62409582E+03  d E =-.164397E-19
  in kB      -2.50495    -2.37208   -73.02280     0.31171     0.31568    -0.29945
  largest force 101.5 meV/Å
point 10
DAV:  10    -0.624099076217E+03   -0.29551E-07   -0.19483E-05  5120   0.247E-02
   1 F= -.62409908E+03 E0= -.62409908E+03  d E =-.303664E-24
  in kB      -2.30067    -2.15652   -72.33936     0.07166     0.60189    -0.28070
  largest force 61.1 meV/Å
point 11
DAV:   8    -0.624099401584E+03    0.83062E-06   -0.52760E-06  3360   0.109E-02
   1 F= -.62409940E+03 E0= -.62409940E+03  d E =-.868883E-24
  in kB      -2.37374    -2.36502   -72.59328     0.09010     0.23666    -0.55752
  largest force 57.2 meV/Å
point 12
DAV:   7    -0.624099942404E+03   -0.10610E-05   -0.15825E-05  5216   0.404E-02
   1 F= -.62409994E+03 E0= -.62409994E+03  d E =-.286144E-23
  in kB      -2.35681    -2.35154   -72.64124     0.11917     0.25725    -0.14253
  largest force 41.8 meV/Å
point 13
DAV:   7    -0.624099910244E+03   -0.17437E-05   -0.27119E-06  3000   0.172E-02
   1 F= -.62409991E+03 E0= -.62409991E+03  d E =-.604404E-24
  in kB      -2.37181    -2.22921   -72.59824     0.05556     0.40558    -0.33316
  largest force 28.4 meV/Å
point 14
DAV:   6    -0.624100088832E+03    0.55223E-06   -0.55641E-06  3392   0.167E-02
   1 F= -.62410009E+03 E0= -.62410009E+03  d E =-.379556E-24
  in kB      -2.43747    -2.29237   -72.70704     0.02513     0.36712    -0.39701
  largest force 8.7 meV/Å
```

The last point's cell, positions and forces are:

```
  volume of cell :      636.28
      direct lattice vectors                 reciprocal lattice vectors
     5.696928562 -0.065109707 -0.008316812     0.175254630 -0.024317553 -0.000431182
     1.081130171  7.791456028  0.009089059     0.001414470  0.128189880 -0.034661496
     0.571480297  3.864761434 14.316509698     0.000100912 -0.000095510  0.069871182

 POSITION                                       TOTAL-FORCE (eV/Angst)
 -----------------------------------------------------------------------------------
      1.40668      7.67962     12.85978         0.000780     -0.000716     -0.000748
      3.68907      3.77716      1.50743        -0.001006     -0.000799      0.000004
      2.30117      1.29289      0.13455        -0.000214     -0.000024     -0.000242
      5.72089      5.12445     14.21974        -0.000188      0.000748      0.000643
      2.92412      9.92694     13.94786         0.000427      0.000039     -0.000544
      5.20240      6.02808      0.42211        -0.000052      0.000357     -0.001349
      3.00252      1.84007      4.94321         0.003142     -0.001969     -0.001827
      1.83866      7.87653      6.33307         0.000484      0.002110      0.001854
      4.14949      3.94048      8.03334        -0.001482     -0.001062      0.001087
      1.53558      4.60066      7.27304        -0.002437     -0.000332      0.001650
      4.20976      8.32954     10.11640        -0.001380     -0.000475     -0.003545
      1.54783      8.20811      9.91849        -0.000464      0.001841     -0.000124
      4.92570      8.46666      7.09292         0.000118     -0.000507     -0.000273
      6.40034      5.69219      9.41219         0.003710     -0.003356     -0.007070
      1.42847      5.27325     11.76624         0.002205     -0.001048     -0.000921
      3.71868      1.36662      2.59175        -0.000416      0.000808     -0.004109
      5.66236      2.47199      5.87333         0.000668     -0.006124     -0.000191
      3.84080      4.29531      4.44967         0.001447      0.000395      0.003676
      6.33405      7.07298      3.10297        -0.000691     -0.000183     -0.000710
      2.96247      3.19251     11.25691         0.000967     -0.000260      0.000603
      1.71645      2.57960      9.05019         0.001217      0.001596      0.000783
      0.80615      4.48069      4.25241        -0.001065      0.001014     -0.000485
      3.36246      6.39022      8.47772        -0.003514      0.001646      0.002683
      5.09793      6.45220      5.31205        -0.000910      0.000200     -0.000179
      0.68646      1.61725      3.28763         0.000454     -0.000618     -0.001910
      4.08979      5.46605     11.07016         0.000312     -0.001189      0.000869
      3.25910      6.66561      2.70248        -0.000472     -0.000214     -0.000592
      6.66689     10.50445     11.66461         0.000157      0.001362      0.000329
      4.38467      8.03022     12.73086        -0.000568      0.000832      0.000314
      0.97092      4.19184      1.63717        -0.000424      0.001482     -0.001292
      1.45072      8.86154     14.26942        -0.000157     -0.000470      0.001925
      3.72773      4.96436      0.10213        -0.000035      0.000125     -0.000067
      1.53765      5.94886     13.48762         0.000759      0.000470      0.002052
      3.81787      2.04887      0.87259         0.000274     -0.000326      0.002666
      1.88322      7.70836      1.17409        -0.000090      0.000317      0.000758
      4.21809      3.75087     13.19236         0.000242     -0.000075      0.000257
      5.93779      8.47563      4.89099        -0.004802      0.003065     -0.000124
      3.05027      8.44066      8.03900        -0.000915     -0.002947      0.003869
      5.35285      4.51857      6.32634         0.001695      0.001871     -0.004521
      2.55783      4.60191      9.47387         0.001897     -0.000543     -0.001121
      2.67049      9.25981     11.66054         0.001196     -0.001085     -0.000801
      4.95716      5.35238      2.70831        -0.000008      0.000205      0.002348
      5.72530      6.96438     11.10193        -0.002162      0.003947      0.004684
      2.31870      3.11896      3.25985         0.001301     -0.000108     -0.000307
 -----------------------------------------------------------------------------------
    total drift:                               -0.001331      0.000400     -0.004449
```

The levels, in eV, are:

```
on the mesh  k = 0.0000 0.0000 0.0000  highest filled 2.2309  lowest empty 5.9617
```

The gap is 5.9617 − 2.2309 = 3.7308 eV.

The table follows the longest of each kind of bond that the unstrained crystal has, which are the contacts within 1.2 times an atom's nearest distance and under 1 Å longer than the sum of the covalent radii, or else under 1.1 times that sum, counting only a cation's distances to anions. Together, the steps are:

| strain (%) | stress (GPa) | energy (meV/atom) | volume (Å³/atom) | space group | gap on the mesh (eV) | longest Al–F (Å) | longest Al–N (Å) | longest Dy–F (Å) | longest Dy–N (Å) |
| --- | --- | --- | --- | --- | --- | --- | --- | --- | --- |
| 0.00 | -0.043 | 0.00 | 13.222 | P1 | 4.194 | 1.881 | 1.868 | 2.469 | 2.351 |
| 4.00 | 4.802 | 8.05 | 13.481 | P1 | 4.070 | 1.907 | 1.861 | 2.558 | 2.387 |
| 8.16 | 8.169 | 30.67 | 13.839 | P1 | 3.930 | 1.918 | 1.855 | 2.679 | 2.414 |
| 12.49 | 6.999 | 54.94 | 14.461 | P1 | 3.731 | 1.869 | 1.848 | 3.466 | 2.397 |

In the relaxed steps the other five stresses stay within 0.018 GPa of the unstrained cell's. The first step's rise in stress over its strain is 121.1 GPa, where the elastic tensor, calculated separately, gives 128.9 for a very small one. The work of a step is the mean of stress times volume at its two ends, times its logarithmic strain, summed over the components. Up to step 2 that comes to 29.7 meV per atom, against a rise in energy of 30.7.

The highest stress is 8.17 GPa, at step 2, so the peak lies at a strain between 4.0 and 12.5%. If the curve bends downwards, no step rises by more than the one before it, so the peak is at most 2 × 8.169 − 4.802 = 11.54 GPa. The strength is then 8.17 to 11.54 GPa. At step 3 the bond that has stretched most in proportion, which need not be the longest, is Dy–F, from 2.26 Å at rest to 3.47.

### The shear on (0 0 −1) along [1 0 0]

In Cartesian axes the plane's normal is (0.00, 0.00, -1.00), and the side that it faces slides along (1.00, 0.00, 0.00). Each step adds a strain of 5.3% to the last cell. Step 4, where the stress falls, started without a guess.

Step 1:

```
point 1
DAV:  11    -0.626386657563E+03    0.11630E-06   -0.39198E-06  3360   0.118E-02
   1 F= -.62638666E+03 E0= -.62638666E+03  d E =-.260921E-17
  in kB      -2.11499    -2.83651    -2.71015    -0.22391     0.31113    14.68668
  largest force 64.3 meV/Å
point 2
DAV:  10    -0.626394048775E+03   -0.40048E-06   -0.59779E-06  3800   0.301E-02
   1 F= -.62639405E+03 E0= -.62639405E+03  d E =-.864660E-11
  in kB      -2.59754    -2.49741    -2.54824     0.11906     0.38373    14.08795
  largest force 14.9 meV/Å
point 3
DAV:   7    -0.626394211517E+03    0.51816E-06   -0.61506E-06  3864   0.277E-02
   1 F= -.62639421E+03 E0= -.62639421E+03  d E =-.161676E-27
  in kB      -2.58856    -2.48270    -2.56752     0.05519     0.33088    13.78290
  largest force 4.1 meV/Å
```

The last point's cell, positions and forces are:

```
  volume of cell :      581.66
      direct lattice vectors                 reciprocal lattice vectors
     5.901469846 -0.012434224 -0.003065183     0.169399013 -0.026010791  0.008674932
     1.190285124  7.779681046  0.083290150     0.000250678  0.128934119 -0.040397341
    -0.039394380  3.981694241 12.707924708     0.000039216 -0.000851333  0.078957919

 POSITION                                       TOTAL-FORCE (eV/Angst)
 -----------------------------------------------------------------------------------
      0.71369      7.87191     11.23005        -0.000077      0.000210      0.000364
      3.67841      3.84737      1.50774         0.000606      0.000248     -0.000503
      2.46515      1.40652      0.07876        -0.000370     -0.000696      0.000327
      5.43948      1.40678      0.01936         0.000270      0.000495      0.000189
      2.16228     10.04955     12.46855        -0.000020      0.000376      0.000222
      5.15329      6.03287      0.38933        -0.000097     -0.000249      0.000066
      2.73388      1.76806      4.85282         0.000256     -0.000248     -0.000749
      1.82759      7.52815      5.48645         0.000098     -0.001156      0.000391
      3.97684      3.79051      7.40732        -0.000011      0.001325     -0.000418
      1.76090      4.61032      6.21055         0.000535      0.000482     -0.000174
      3.93681      8.83368      8.86642        -0.000420      0.001481      0.000407
      1.30064      8.22551      8.45059        -0.000145      0.000642      0.000003
      5.14333      8.29811      6.64142         0.000129     -0.000318      0.000213
      6.07373      5.71774      7.82772        -0.000519      0.000174     -0.000188
      0.96600      5.50959     10.16723        -0.000146      0.000624      0.000078
      3.80723      1.44638      2.58532         0.000446      0.000047     -0.000418
      5.89953      2.25880      5.62125        -0.000691     -0.000315     -0.001133
      3.94272      4.08182      4.33099        -0.000539     -0.001233     -0.000174
      6.54117      7.04058      2.84409         0.000759     -0.000686      0.000054
      2.45529      3.40873     10.03196        -0.000632      0.000449      0.000274
      1.12821      2.86747      7.91497        -0.001340      0.001547     -0.000979
      0.62941      4.34743      3.98711         0.000319     -0.001345      0.001191
      3.31259      6.64187      7.55572        -0.000121      0.000440      0.001022
      5.15443      6.33885      4.90639        -0.000776      0.000040      0.000076
      0.66771      1.56771      3.03595         0.000390     -0.000388     -0.000089
      3.90434      5.62265      9.82811         0.000412     -0.000091      0.000850
      3.42417      6.80067      2.83072         0.003434      0.002190      0.000441
      6.32794     10.78387     10.09437        -0.000447      0.000655      0.000463
      3.75860      8.13056     11.23197        -0.000358      0.000336      0.000406
      0.83813      4.11567      1.52320        -0.001006     -0.000787     -0.001278
      6.56252      9.00984     12.65669         0.000203     -0.000087      0.000547
      3.65544      5.02519      0.10316        -0.000049     -0.000325     -0.000154
      0.99344      6.17429     11.91036         0.000031     -0.000047     -0.000229
      3.98441      2.17301      0.83796         0.000219     -0.000132      0.000978
      2.18103      7.79634      1.24010        -0.000270     -0.000247      0.000663
      3.95102      4.01575     11.63238        -0.000125     -0.000695     -0.000270
      6.00813      8.40524      4.56292        -0.001685     -0.000873      0.000292
      2.97934      8.74603      6.83011         0.000507     -0.001550     -0.001535
      5.51029      4.44957      6.03778         0.000213     -0.000234      0.002340
      2.29797      4.85012      8.33237         0.000544      0.000803     -0.002183
      2.12582      9.50363     10.18846         0.000379     -0.000049     -0.000202
      5.01421      5.36769      2.63564        -0.000091      0.000388      0.000910
      5.37559      7.25874      9.43982        -0.000099     -0.000693     -0.002468
      2.25568      3.15420      3.11078         0.000287     -0.000509      0.000375
 -----------------------------------------------------------------------------------
    total drift:                               -0.001373     -0.000644      0.000328
```

The levels, in eV, are:

```
on the mesh  k = 0.0000 0.0000 0.0000  highest filled 2.8362  lowest empty 6.9871
```

The gap is 6.9871 − 2.8362 = 4.1509 eV.

Step 2:

```
point 1
DAV:  11    -0.625688777518E+03    0.22094E-06   -0.38290E-06  3360   0.119E-02
   1 F= -.62568878E+03 E0= -.62568878E+03  d E =-.117449E-10
  in kB      -3.18635     0.23792     5.41146     0.92697    -1.08998    58.97946
  largest force 596.3 meV/Å
point 2
DAV:  12    -0.625958374322E+03    0.31797E-06   -0.50456E-06  3408   0.164E-02
   1 F= -.62595837E+03 E0= -.62595837E+03  d E =-.462831E-15
  in kB      -3.20852    -0.42633    -2.96407    -0.17479     0.72493    34.81508
  largest force 95.0 meV/Å
point 3
DAV:  12    -0.625984590108E+03   -0.17150E-05   -0.16276E-05  4984   0.170E-02
   1 F= -.62598459E+03 E0= -.62598459E+03  d E =-.917197E-26
  in kB      -4.67649    -2.03791    -4.26077     0.14370    -0.17287    28.58580
  largest force 161.4 meV/Å
point 4
DAV:  12    -0.625999839992E+03   -0.13851E-05   -0.75779E-06  3536   0.122E-02
   1 F= -.62599984E+03 E0= -.62599984E+03  d E =-.123416E-29
  in kB      -3.25081    -4.09725    -4.20206     0.92033     0.54268    26.57649
  largest force 169.1 meV/Å
point 5
DAV:  11    -0.626011445086E+03    0.57868E-06   -0.28698E-06  2880   0.149E-02
   1 F= -.62601145E+03 E0= -.62601145E+03  d E =-.178099E-11
  in kB      -2.16428    -2.78373    -2.48499     0.28545     0.31816    26.15003
  largest force 115.5 meV/Å
point 6
DAV:  11    -0.626022268002E+03    0.22620E-06   -0.70872E-06  3952   0.283E-02
   1 F= -.62602227E+03 E0= -.62602227E+03  d E =-.141749E-17
  in kB      -2.56686    -1.78035    -2.27334     0.04409     0.22629    23.96007
  largest force 87.4 meV/Å
point 7
DAV:  11    -0.626024667051E+03    0.32605E-06   -0.23380E-06  2784   0.118E-02
   1 F= -.62602467E+03 E0= -.62602467E+03  d E =-.760054E-17
  in kB      -1.79858    -1.97644    -1.78340    -0.27164     0.16144    22.89851
  largest force 75.9 meV/Å
point 8
DAV:  10    -0.626026485696E+03    0.41474E-06   -0.11778E-05  4424   0.196E-02
   1 F= -.62602649E+03 E0= -.62602649E+03  d E =-.758630E-15
  in kB      -2.53744    -2.56969    -2.31098    -0.06398     0.21147    22.55708
  largest force 41.9 meV/Å
point 9
DAV:   8    -0.626026939385E+03   -0.18462E-06   -0.10817E-05  4280   0.151E-02
   1 F= -.62602694E+03 E0= -.62602694E+03  d E =-.152027E-15
  in kB      -2.40021    -2.59776    -2.67300     0.01666     0.34853    22.29605
  largest force 40.3 meV/Å
point 10
DAV:   7    -0.626027119320E+03    0.96974E-06   -0.19520E-05  4912   0.401E-02
   1 F= -.62602712E+03 E0= -.62602712E+03  d E =-.347303E-15
  in kB      -2.67902    -2.56155    -2.63780    -0.04968     0.40709    22.41025
  largest force 11.5 meV/Å
```

The last point's cell, positions and forces are:

```
  volume of cell :      581.38
      direct lattice vectors                 reciprocal lattice vectors
     5.867505048 -0.000663991 -0.003019608     0.170436463 -0.025870893  0.017877386
     1.194886515  7.918778086  0.067886498    -0.000006583  0.126631484 -0.040637796
    -0.704920119  4.026633047 12.547510213     0.000041052 -0.000691347  0.079921253

 POSITION                                       TOTAL-FORCE (eV/Angst)
 -----------------------------------------------------------------------------------
      0.06967      8.00698     11.05901        -0.002278     -0.000516     -0.003197
      3.63809      3.95284      1.45245        -0.000960     -0.001637      0.000676
      2.50935      1.46260      0.10100        -0.000950      0.002644     -0.001253
      5.48062      1.46520      0.05088        -0.001629      0.001094      0.000220
      1.47224     10.23740     12.29650        -0.000453     -0.003028     -0.001754
      5.10074      6.16282      0.37224         0.001184     -0.000036     -0.000574
      2.47452      1.84847      4.86043        -0.002559     -0.007520      0.000451
      1.52353      7.60772      5.36290        -0.010805     -0.003594     -0.001862
      3.51001      3.87033      7.33808         0.000709      0.000338     -0.000951
      1.40666      4.77461      6.11857        -0.003092     -0.001087      0.004037
      3.44057      9.11382      8.72243        -0.001351     -0.005178      0.001118
      0.75156      8.45756      8.27126        -0.002519      0.001292      0.000730
      4.62064      8.19918      6.54179        -0.005927      0.003540      0.001987
      5.56741      5.76661      7.70000         0.000956     -0.000053      0.000221
      0.44946      5.65820     10.02521        -0.002133      0.000394      0.001481
      3.86113      1.62397      2.61550         0.002054     -0.005804     -0.002786
      5.38881      2.09652      5.50192         0.000515     -0.002870      0.000498
      3.63082      4.23176      4.27251        -0.000355     -0.001106      0.000424
      6.53116      7.07674      2.82094        -0.000419      0.000491      0.001519
      1.82122      3.49138      9.91568        -0.001841      0.000335      0.002463
      0.56978      2.99104      7.68731         0.002312      0.001347      0.000029
      0.36883      4.11629      3.93593        -0.002345     -0.006832      0.003886
      2.76453      6.86726      7.65931         0.006440      0.003626      0.002790
      5.03971      6.20544      4.88748         0.004080     -0.002966      0.002595
      0.72350      1.51838      2.90262         0.000532      0.008014      0.007943
      3.41769      5.68468      9.74702         0.000040      0.000891     -0.000241
      3.74123      7.25004      2.93823         0.003341     -0.001064      0.005613
      5.69652     11.00771      9.93378         0.000162      0.000307     -0.000589
      3.06358      8.29241     11.03974         0.001047     -0.000420     -0.001516
      0.81511      4.25097      1.49498         0.001420     -0.000255     -0.001220
      5.84726      9.19374     12.45576        -0.001073      0.000969      0.001294
      3.62176      5.14152      0.06253        -0.000172      0.002166     -0.001678
      0.37909      6.30155     11.75876         0.001485     -0.000886      0.002348
      4.02026      2.27327      0.82481        -0.001516     -0.000642     -0.000261
      2.24513      7.96999      1.24658        -0.000907     -0.004974     -0.008708
      3.33974      4.08871     11.52091         0.000044      0.000355     -0.000140
      5.53883      8.30173      4.48024         0.001354      0.006721      0.000746
      2.52077      8.91448      6.70181         0.002011      0.002732     -0.004312
      5.15769      4.28815      5.99465         0.002447      0.009607     -0.000857
      1.83501      4.96078      8.24135         0.002750      0.001301     -0.009116
      1.51020      9.70471     10.01925         0.001358      0.000225      0.001981
      4.95410      5.41483      2.60958         0.000507     -0.002006     -0.002262
      4.79269      7.37869      9.19400        -0.001126      0.001313     -0.001851
      2.14350      3.16853      3.00787         0.007660      0.002772      0.000074
 -----------------------------------------------------------------------------------
    total drift:                               -0.000799      0.000622     -0.002674
```

The levels, in eV, are:

```
on the mesh  k = 0.0000 0.0000 0.0000  highest filled 2.8903  lowest empty 6.8769
```

The gap is 6.8769 − 2.8903 = 3.9866 eV.

Step 3:

```
point 1
DAV:  11    -0.625388261329E+03    0.68601E-07   -0.43809E-06  3312   0.122E-02
   1 F= -.62538826E+03 E0= -.62538826E+03  d E =-.236405E-15
  in kB      -2.55465    -2.32744    -2.24092    -0.64270     0.31564    42.27315
  largest force 75.9 meV/Å
point 2
DAV:  11    -0.625394699487E+03    0.70926E-06   -0.25625E-06  2672   0.185E-02
   1 F= -.62539470E+03 E0= -.62539470E+03  d E =-.731086E-30
  in kB      -2.66621    -2.67293    -2.33524    -0.17786     0.35373    42.94069
  largest force 55.9 meV/Å
point 3
DAV:   7    -0.625395563938E+03    0.19270E-05   -0.17977E-05  4896   0.404E-02
   1 F= -.62539556E+03 E0= -.62539556E+03  d E =-.616079E-22
  in kB      -2.59630    -2.65083    -2.63691    -0.02320     0.30769    42.95300
  largest force 9.0 meV/Å
```

The last point's cell, positions and forces are:

```
  volume of cell :      584.18
      direct lattice vectors                 reciprocal lattice vectors
     5.854752677  0.007330694 -0.003011855     0.170847847 -0.026010346  0.026965176
     1.199460555  7.962813267  0.081226148    -0.000178774  0.126026649 -0.040778003
    -1.365619939  4.067049886 12.575427055     0.000042073 -0.000820250  0.079790010

 POSITION                                       TOTAL-FORCE (eV/Angst)
 -----------------------------------------------------------------------------------
      5.27774      8.07798     11.07576        -0.002942     -0.000688      0.002163
      3.57859      3.98554      1.45966         0.001371     -0.001995     -0.000626
      2.49794      1.46250      0.12146        -0.000897     -0.000718      0.001036
      5.46383      1.51226      0.07162        -0.003225      0.000344      0.000340
      0.76815     10.33445     12.32968        -0.000484      0.001304      0.003819
      5.05214      6.20491      0.37993         0.007673      0.001585     -0.001539
      2.24189      1.89846      4.91575         0.000950      0.000363      0.000132
      1.24378      7.66006      5.40360         0.000830      0.001609      0.003993
      3.15475      3.93772      7.34830        -0.000294      0.000010      0.000848
      1.07925      4.78862      6.14298        -0.000804     -0.000237      0.000963
      3.00953      9.18475      8.77237        -0.001326     -0.001658      0.004404
      0.33117      8.51371      8.29541         0.001126     -0.002262      0.001469
      4.24618      8.18049      6.57967        -0.002238     -0.001063     -0.004167
      5.19339      5.78005      7.68842         0.000348      0.000583      0.002036
     -0.06605      5.73374     10.05534         0.004071      0.002227      0.002545
      3.76654      1.67016      2.66693        -0.000754      0.007185     -0.005426
      5.05824      2.08804      5.49794        -0.000010     -0.000881     -0.000942
      3.38845      4.32645      4.27113         0.003537     -0.000906     -0.005143
      6.39000      7.16657      2.85529         0.000490      0.000108     -0.002468
      1.22862      3.54063      9.94242        -0.000371     -0.001550      0.002863
      0.15437      3.01691      7.68669         0.000918     -0.000645      0.000943
      0.17361      4.04694      3.93199         0.000260     -0.002700     -0.004548
      2.36384      6.92978      7.71138        -0.003334     -0.000227      0.002060
      4.86848      6.19558      4.89735         0.000677     -0.000132     -0.000514
      0.69029      1.51326      2.87202         0.001787     -0.001441     -0.003679
      2.93302      5.73070      9.79445         0.000932      0.001876      0.003262
      3.64954      7.29912      2.98202        -0.001629     -0.000223     -0.002910
      5.07711     11.11735      9.98070         0.000577     -0.001203      0.000162
      2.36628      8.39570     11.09190        -0.001052     -0.000872      0.000039
      0.76395      4.31200      1.49783        -0.001057      0.001076     -0.001745
      5.13697      9.28173     12.45679         0.003872      0.002198      0.002386
      3.56949      5.18317      0.07480        -0.004322      0.000113      0.002535
     -0.27163      6.36594     11.79237        -0.000523     -0.001520     -0.001496
      3.98735      2.30733      0.84442         0.000371     -0.000545      0.001426
      2.20924      8.02304      1.26075        -0.003685      0.000819      0.003942
      2.68910      4.14585     11.58039        -0.000231     -0.001052     -0.004085
      5.22921      8.30673      4.51675         0.000316     -0.000443      0.003673
      2.18625      9.00444      6.73305         0.001046     -0.001519     -0.000400
      4.82813      4.27935      5.99345         0.001438     -0.002231      0.000045
      1.44517      4.99106      8.26230        -0.002640     -0.000462     -0.004664
      0.91099      9.81262     10.04529         0.001985      0.002630     -0.006561
      4.88520      5.44958      2.61034        -0.001341     -0.002230      0.003904
      4.33376      7.39467      9.13070         0.000729      0.004267     -0.004480
      2.02308      3.19266      2.98673        -0.002146      0.001105      0.004405
 -----------------------------------------------------------------------------------
    total drift:                                0.000690      0.001245      0.000788
```

The levels, in eV, are:

```
on the mesh  k = 0.0000 0.0000 0.0000  highest filled 2.9420  lowest empty 6.7960
```

The gap is 6.7960 − 2.9420 = 3.8540 eV.

Step 4:

```
point 1
DAV:  11    -0.624144846290E+03    0.62158E-06   -0.32803E-06  3328   0.124E-02
   1 F= -.62414485E+03 E0= -.62414485E+03  d E =-.378241E-26
  in kB      -3.24807     2.30318    11.92886     3.03708     0.31160    85.37778
  largest force 617.0 meV/Å
point 2
DAV:  14    -0.624417787234E+03    0.19458E-06   -0.75811E-06  3432   0.171E-02
   1 F= -.62441779E+03 E0= -.62441779E+03  d E =-.913596E-30
  in kB      -1.18938    -2.45435    -1.48500    -0.91928     1.16576    57.58183
  largest force 117.5 meV/Å
point 3
DAV:  13    -0.624471264529E+03    0.11342E-06   -0.13926E-06  2656   0.128E-02
   1 F= -.62447126E+03 E0= -.62447126E+03  d E =-.347256E-22
  in kB      -1.18959    -3.14190    -3.97194    -1.26135     0.92933    50.44522
  largest force 203.5 meV/Å
point 4
DAV:  12    -0.624543202781E+03   -0.36852E-06   -0.35982E-06  2840   0.950E-03
   1 F= -.62454320E+03 E0= -.62454320E+03  d E =-.457759E-19
  in kB      -2.47231    -3.89869    -5.43253    -1.07023     0.83679    43.21518
  largest force 231.6 meV/Å
point 5
DAV:  11    -0.624617011498E+03    0.33833E-06   -0.13532E-05  5120   0.258E-02
   1 F= -.62461701E+03 E0= -.62461701E+03  d E =-.343908E-20
  in kB      -4.93383    -3.93285    -5.64285     0.13565     0.77120    36.65399
  largest force 221.8 meV/Å
point 6
DAV:  11    -0.624690489220E+03    0.42754E-06   -0.18042E-05  5336   0.267E-02
   1 F= -.62469049E+03 E0= -.62469049E+03  d E =-.333604E-22
  in kB      -6.15971    -4.70883    -7.44907    -0.39052     0.41846    29.04997
  largest force 366.0 meV/Å
point 7
DAV:  12    -0.624688066212E+03   -0.82609E-06   -0.21936E-05  5496   0.284E-02
   1 F= -.62468807E+03 E0= -.62468807E+03  d E =-.122204E-15
  in kB      -4.69399    -0.81095     1.37392     2.56881     0.58817    25.83677
  largest force 734.0 meV/Å
point 8
DAV:  12    -0.624744181104E+03    0.11392E-05   -0.10073E-05  4496   0.263E-02
   1 F= -.62474418E+03 E0= -.62474418E+03  d E =-.533813E-11
  in kB      -4.29261    -3.19927    -4.07569     1.38075     0.95604    28.44366
  largest force 147.6 meV/Å
point 9
DAV:  12    -0.624790371043E+03    0.18483E-06   -0.36986E-06  2960   0.167E-02
   1 F= -.62479037E+03 E0= -.62479037E+03  d E =-.111120E-28
  in kB      -3.03111    -2.75255    -3.39380     0.36299     1.04963    26.20817
  largest force 86.4 meV/Å
point 10
DAV:  12    -0.624825038725E+03   -0.54894E-06   -0.64268E-06  3208   0.161E-02
   1 F= -.62482504E+03 E0= -.62482504E+03  d E =-.116111E-23
  in kB      -3.18588    -3.11228    -3.68973    -0.47408     0.07658    22.44231
  largest force 221.3 meV/Å
point 11
DAV:  12    -0.624836180618E+03   -0.11307E-05   -0.92901E-06  3992   0.158E-02
   1 F= -.62483618E+03 E0= -.62483618E+03  d E =-.627045E-16
  in kB      -3.54403    -3.14782    -3.44198    -0.31518     1.22641    23.23283
  largest force 201.3 meV/Å
point 12
DAV:  11    -0.624840963939E+03    0.18162E-05   -0.62829E-06  3528   0.287E-02
   1 F= -.62484096E+03 E0= -.62484096E+03  d E =-.134250E-16
  in kB      -4.48202    -3.93514    -3.25807     1.27753     0.12227    20.60906
  largest force 209.4 meV/Å
point 13
DAV:  10    -0.624843612482E+03   -0.15547E-05   -0.17909E-05  5024   0.285E-02
   1 F= -.62484361E+03 E0= -.62484361E+03  d E =-.605727E-18
  in kB      -0.75745    -0.98275    -0.60109    -0.03964    -0.41849    22.07407
  largest force 141.6 meV/Å
point 14
DAV:  11    -0.624853638770E+03    0.13227E-05   -0.70073E-06  3576   0.265E-02
   1 F= -.62485364E+03 E0= -.62485364E+03  d E =-.494342E-20
  in kB      -3.79050    -2.60531    -3.72718    -0.13530     0.58818    21.23272
  largest force 101.8 meV/Å
point 15
DAV:  11    -0.624855877025E+03    0.60627E-07   -0.15868E-06  2672   0.812E-03
   1 F= -.62485588E+03 E0= -.62485588E+03  d E =-.603161E-16
  in kB      -2.48801    -3.10005    -2.54367     0.46000     0.26985    21.25716
  largest force 123.4 meV/Å
point 16
DAV:  10    -0.624858036416E+03    0.71013E-08   -0.21434E-05  4792   0.286E-02
   1 F= -.62485804E+03 E0= -.62485804E+03  d E =-.952793E-16
  in kB      -2.72077    -2.43360    -2.04061     0.34985     0.12879    20.27808
  largest force 74.9 meV/Å
point 17
DAV:   8    -0.624858081193E+03    0.22003E-06   -0.72940E-06  3736   0.139E-02
   1 F= -.62485808E+03 E0= -.62485808E+03  d E =-.100164E-19
  in kB      -2.96845    -2.23005    -2.99983     0.24490     0.17553    20.49930
  largest force 87.5 meV/Å
point 18
DAV:   7    -0.624859241892E+03    0.74218E-06   -0.21445E-05  5448   0.437E-02
   1 F= -.62485924E+03 E0= -.62485924E+03  d E =-.319369E-17
  in kB      -2.89791    -2.51604    -2.33587     0.27104     0.17077    20.34605
  largest force 31.4 meV/Å
```

The last point's cell, positions and forces are:

```
  volume of cell :      582.52
      direct lattice vectors                 reciprocal lattice vectors
     5.830151218 -0.055559994 -0.002881416     0.171300594 -0.025128468  0.036267591
     1.104816857  7.892954062  0.250418058     0.001197512  0.127894655 -0.043086625
    -2.071287265  4.324749199 12.779648416     0.000015158 -0.002511770  0.079101877

 POSITION                                       TOTAL-FORCE (eV/Angst)
 -----------------------------------------------------------------------------------
      4.40992      8.31486     11.36495         0.004326      0.001705     -0.000362
      3.26440      4.07760      1.49626         0.000063     -0.003355     -0.003085
      2.09921      1.57140      0.42413         0.007756      0.003426     -0.001598
      5.05038      1.53635      0.17234         0.004702      0.003554     -0.005372
     -0.16905     10.70437     12.59222         0.001068      0.004594     -0.001610
      4.83955      6.25717      0.49988        -0.001494      0.007132     -0.004312
      2.02556      1.83239      4.97742        -0.000399      0.000633     -0.004514
      0.95702      7.58865      5.70713         0.000697      0.002406     -0.000526
      3.23380      3.69620      7.43063         0.004705     -0.002160      0.003502
      1.10577      4.77728      6.24875         0.001839      0.007134     -0.000423
      3.14237      9.21349      8.87800         0.008460     -0.004092     -0.005863
      0.14840      8.51296      8.70819         0.008206     -0.006567      0.007771
      4.12197      8.10712      6.79110         0.002520      0.003802      0.005972
     -0.62305      5.63739      8.00377        -0.006497      0.006650     -0.003865
     -1.03725      5.80818     10.66173         0.004330     -0.003859      0.005800
      3.56135      1.76618      2.77849        -0.002756      0.000067     -0.004139
     -0.85889      2.12928      5.54565        -0.003109     -0.000551      0.002200
      3.26997      4.16239      4.33250        -0.001782      0.002232      0.002775
      6.08843      7.06885      3.11478        -0.006799     -0.003642      0.007754
      0.31127      3.79365     10.00606         0.005127      0.003834     -0.005394
      0.13581      2.96108      7.67480         0.003901      0.001232     -0.000655
      0.05476      4.21164      4.01700        -0.000397     -0.003649     -0.000816
      2.35454      6.75314      7.81488        -0.001136      0.001782     -0.012920
      4.53020      6.16927      5.06307        -0.001739      0.001234     -0.000888
      0.32960      1.53545      3.02126        -0.004461     -0.005835     -0.003124
      2.07115      6.04369     10.08516        -0.008423      0.000656      0.030255
      3.32714      7.27690      3.08548        -0.005465     -0.002012     -0.001740
      2.82797      3.63606     10.00479         0.000535      0.002962     -0.004655
      1.46477      8.96826     11.23692         0.003057     -0.002881     -0.001940
      0.47278      4.33252      1.55687        -0.001064      0.002705      0.000081
      4.18566      9.55464     12.74500        -0.001799     -0.000626      0.005200
      1.26125      9.59669     12.87597        -0.000450     -0.004034     -0.001284
     -1.33539      6.70975     12.21056         0.004464      0.004908      0.002696
      3.66616      2.37977      0.98846         0.005018     -0.002679     -0.003884
      1.66087      7.97303      1.49597         0.014442      0.005469     -0.015027
      1.40387      4.59833     11.85878        -0.010428     -0.008790     -0.000149
      5.00092      8.28472      4.73838         0.004872      0.000904     -0.001908
      1.99041      8.89659      7.01983        -0.000945     -0.007234      0.005374
      4.82573      4.25464      6.05901         0.001214      0.001774      0.005324
      1.53053      4.70529      8.38326        -0.007522     -0.009218      0.009665
     -0.23033     10.14702     10.31289        -0.012221      0.001316     -0.010968
      4.55247      5.44679      2.71588        -0.005154      0.000483      0.000594
      4.09370      7.27181      9.25064        -0.003497      0.004222      0.010817
      1.74884      3.16556      3.03770        -0.003767     -0.005631     -0.004759
 -----------------------------------------------------------------------------------
    total drift:                                0.002272      0.003042     -0.000299
```

The levels, in eV, are:

```
on the mesh  k = 0.0000 0.3333 0.5000  highest filled 3.0165  lowest empty 7.0737
on the mesh  k = 0.0000 0.0000 0.0000  highest filled 3.0022  lowest empty 6.8133
```

The gap is 6.8133 − 3.0165 = 3.7968 eV.

The table follows the longest of each kind of bond that the unstrained crystal has, which are the contacts within 1.2 times an atom's nearest distance and under 1 Å longer than the sum of the covalent radii, or else under 1.1 times that sum, counting only a cation's distances to anions. Together, the steps are:

| strain (%) | stress (GPa) | energy (meV/atom) | volume (Å³/atom) | space group | gap on the mesh (eV) | longest Al–F (Å) | longest Al–N (Å) | longest Dy–F (Å) | longest Dy–N (Å) |
| --- | --- | --- | --- | --- | --- | --- | --- | --- | --- |
| 0.00 | -0.029 | 0.00 | 13.222 | P1 | 4.194 | 1.881 | 1.868 | 2.469 | 2.351 |
| 5.31 | 1.378 | 2.80 | 13.219 | P1 | 4.151 | 1.901 | 1.872 | 2.566 | 2.396 |
| 10.56 | 2.241 | 11.15 | 13.213 | P1 | 3.987 | 1.911 | 1.878 | 2.937 | 2.457 |
| 15.77 | 4.295 | 25.50 | 13.277 | P1 | 3.854 | 1.943 | 1.890 | 3.188 | 2.513 |
| 20.95 | 2.035 | 37.69 | 13.239 | P1 | 3.797 | 1.895 | 1.873 | 3.782 | 2.384 |

In the relaxed steps the other five stresses stay within 0.032 GPa of the unstrained cell's. The first step's rise in stress over its strain is 26.5 GPa, where the elastic tensor, calculated separately, gives 22.3 for a very small one. The work of a step is the mean of stress times volume at its two ends, times its logarithmic strain, summed over the components. Up to step 3 that comes to 25.3 meV per atom, against a rise in energy of 25.5.

The highest stress is 4.30 GPa, at step 3, so the peak lies at a strain between 10.6 and 20.9%. The curve doesn't bend steadily downwards before it, so the steps set no upper limit, and the strength is at least that. At step 4 the bond that has stretched most in proportion, which need not be the longest, is Dy–F, from 2.29 Å at rest to 3.78. By the last relaxed step a new bond has formed, Dy–F, from 3.33 Å at rest to 2.31, so the structure is rearranging and not only stretching. A contact that was no bond at rest counts as a new one once it comes from beyond 1.25 to within 1.15 times its atom's nearest distance at rest, or from beyond 1.5 to within 1.2, if it is then under 1 Å longer than the sum of the covalent radii.

### All the loads

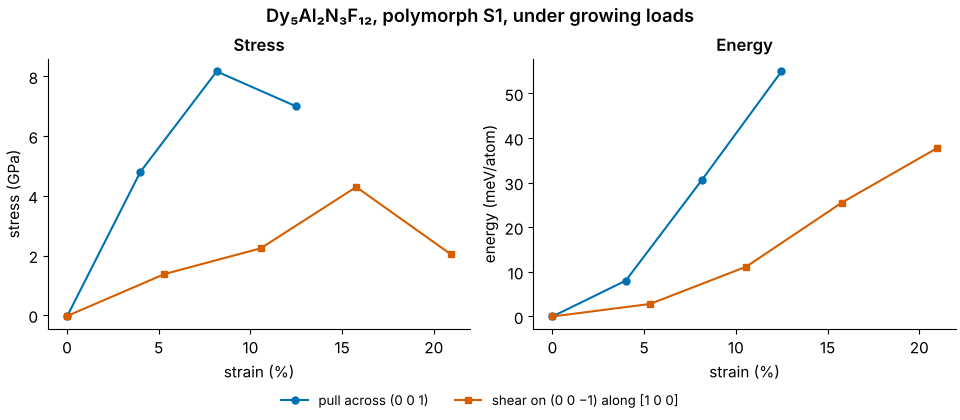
The stress (left) and the energy (right) of polymorph S1 along each load, with the other strains and the atoms relaxed at every step. A curve's peak, which lies near its highest point, is its ideal strength.

In the shear on (0 0 −1) along [1 0 0], step 4 stopped short of the limits, with a force of 31 meV/Å. These strengths are for a perfect crystal at 0 K, with its symmetry kept, and along these loads alone. The weakest direction may be another, and vibrations and flaws would lower them all. Their ranges come from the steps' size alone, and leave out the k-mesh and the functional's error.

## Vibrations at the zone centre, in DFT: polymorph S1 of Dy5Al2N3F12

### The relaxed cell

Frequencies are curvatures of the energy at its minimum, and a low one moves a lot with a small error in the structure. So the cell and the atoms were relaxed again with the settings that give the forces: r²SCAN+rVV10 in our DFT code, with projector-augmented waves up to 500 eV and a mesh of 4×3×2 k-points through Γ. All the runs here are without spin polarisation or spin–orbit coupling. Our DFT code's steps follow, between which the energy can also shift slightly as the basis follows the cell. The aim was forces under 0.004 eV/Å and stresses under 0.01 GPa.

| Step | Energy above the lowest (meV/atom) | Largest force component (eV/Å) | Pressure (GPa) |
| --- | --- | --- | --- |
| 1 | 0.173 | 0.1059 | -0.381 |
| 2 | 0.119 | 0.1619 | 0.041 |
| 3 | 0.081 | 0.1267 | 0.017 |
| 4 | 0.044 | 0.0523 | -0.037 |
| 5 | 0.004 | 0.0114 | 0.013 |
| 6 | 0.000 | 0.0037 | 0.000 |
| 7 | 0.000 | 0.0011 | -0.001 |

The volume went from 13.226 to 13.173 Å³ per atom. The total energy at rest is -2362.9326 eV per atom, which compares only with runs of the same build and settings. The space group is Cc and the point group m. The gap on this mesh is 4.18 eV. The primitive cell that it returned, averaged over that symmetry, has these vectors, as rows in Å. They fix the Cartesian axes x, y and z of every tensor below:

```
 5.9176   0.0035  -0.0112
 1.2144   7.7087   0.0121
 0.6313   3.8307  12.7134
```

The conventional cell, to whose axes a, b and c the modes' labels refer, is:

```
 -1.2144   -7.7087   -0.0121
 -0.0482    0.0474  -25.4148
  5.9176    0.0035   -0.0112
```

| Atom | Fractional coordinates in the primitive cell |
| --- | --- |
| N1 | 0.03046 0.55725 0.88427 |
| N2 | 0.53046 0.43990 0.11896 |
| N3 | 0.38409 0.18049 0.00488 |
| N4 | 0.88409 0.18376 0.99835 |
| N5 | 0.22123 0.79289 0.97639 |
| N6 | 0.72123 0.76767 0.02684 |
| F1 | 0.44955 0.03385 0.38322 |
| F2 | 0.14386 0.75559 0.42446 |
| F3 | 0.64386 0.17843 0.57877 |
| F4 | 0.21613 0.32888 0.48777 |
| F5 | 0.51683 0.74062 0.69116 |
| F6 | 0.09217 0.69978 0.66326 |
| F7 | 0.71613 0.81504 0.51546 |
| F8 | 0.94955 0.41546 0.62001 |
| F9 | 0.11763 0.28993 0.79991 |
| F10 | 0.61763 0.08822 0.20333 |
| F11 | 0.97333 0.09317 0.43729 |
| F12 | 0.59217 0.36142 0.33997 |
| F13 | 0.93525 0.80909 0.21653 |
| F14 | 0.43525 0.02400 0.78670 |
| F15 | 0.21896 0.02309 0.62626 |
| F16 | 0.01683 0.43016 0.31207 |
| F17 | 0.47333 0.52884 0.56594 |
| F18 | 0.71896 0.64773 0.37697 |
| F19 | 0.09209 0.09333 0.23733 |
| F20 | 0.59209 0.32905 0.76590 |
| F21 | 0.40099 0.76420 0.21594 |
| F22 | 0.90099 0.97852 0.78729 |
| F23 | 0.54358 0.59247 0.88248 |
| F24 | 0.04358 0.47334 0.12075 |
| Al1 | 0.99452 0.65195 0.99585 |
| Al2 | 0.49452 0.64618 0.00738 |
| Al3 | 0.12049 0.31251 0.93735 |
| Al4 | 0.62049 0.24824 0.06588 |
| Dy1 | 0.17098 0.95989 0.09093 |
| Dy2 | 0.67098 0.04920 0.91230 |
| Dy3 | 0.83497 0.92489 0.35194 |
| Dy4 | 0.34543 0.83117 0.53076 |
| Dy5 | 0.84543 0.36032 0.47247 |
| Dy6 | 0.33497 0.27521 0.65129 |
| Dy7 | 0.22091 0.80219 0.79781 |
| Dy8 | 0.72091 0.59838 0.20542 |
| Dy9 | 0.81818 0.53999 0.75239 |
| Dy10 | 0.31818 0.29076 0.25085 |

The PAW data set of Dy is a trivalent one, with the 4f shell in the core. That fixes the shell's number of electrons, and leaves it with no bands and no magnetic moment in this calculation. So transitions from or to 4f levels are in none of the results, and nor is any coupling of those transitions to the vibrations.

### Displaced cells and force constants

Each atom that symmetry doesn't relate to an earlier one was moved by 0.015 Å, in as many directions as its site's symmetry needs, and in both senses unless symmetry turns one into the other. That takes 132 cells, where there would be 264 without symmetry. Our DFT code returned these energies in eV (at zero smearing) and forces along x, y and z in eV/Å, with the shifts in Å:

```
at rest; energy -103969.033270
N1 -0.00085 -0.00056 0.00016
N2 -0.00086 -0.00056 -0.00015
N3 -0.00025 0.00055 0.00064
N4 -0.00025 0.00056 -0.00064
N5 -0.00001 0.00015 0.00031
N6 -0.00001 0.00014 -0.00031
F1 -0.00007 0.00000 -0.00007
F2 -0.00006 0.00002 -0.00018
F3 -0.00006 0.00002 0.00017
F4 0.00004 -0.00010 0.00007
F5 0.00003 -0.00003 0.00021
F6 -0.00001 0.00004 0.00018
F7 0.00004 -0.00009 -0.00007
F8 -0.00007 0.00001 0.00006
F9 -0.00010 -0.00003 0.00000
F10 -0.00011 -0.00001 0.00000
F11 0.00003 0.00013 0.00007
F12 -0.00001 0.00004 -0.00018
F13 0.00000 0.00009 -0.00012
F14 0.00001 0.00008 0.00013
F15 0.00000 -0.00004 0.00009
F16 0.00002 -0.00004 -0.00020
F17 0.00003 0.00015 -0.00008
F18 0.00000 -0.00003 -0.00009
F19 -0.00002 -0.00015 -0.00011
F20 -0.00001 -0.00015 0.00011
F21 -0.00007 0.00012 -0.00004
F22 -0.00007 0.00013 0.00004
F23 0.00028 0.00001 -0.00004
F24 0.00028 0.00001 0.00004
Al1 0.00044 0.00026 0.00015
Al2 0.00044 0.00026 -0.00015
Al3 -0.00009 -0.00016 -0.00015
Al4 -0.00009 -0.00017 0.00015
Dy1 0.00012 -0.00066 -0.00025
Dy2 0.00013 -0.00065 0.00025
Dy3 0.00004 0.00011 0.00064
Dy4 -0.00011 -0.00019 -0.00016
Dy5 -0.00010 -0.00020 0.00017
Dy6 0.00004 0.00012 -0.00064
Dy7 0.00021 0.00008 -0.00016
Dy8 0.00021 0.00008 0.00015
Dy9 0.00045 0.00034 0.00009
Dy10 0.00045 0.00034 -0.00010

N1 moved by 0.01500 0.00001 -0.00003; energy -103969.032157
N1 -0.14744 -0.01864 -0.03198
N2 0.00276 -0.00030 0.00063
N3 0.00548 -0.01032 0.00677
N4 0.00051 0.01619 -0.00992
N5 0.00923 0.02602 0.01669
N6 0.00456 -0.01111 -0.00843
F1 0.00003 -0.00030 0.00053
F2 0.00007 -0.00015 0.00027
F3 0.00028 0.00054 0.00008
F4 -0.00045 0.00071 0.00055
F5 0.00945 -0.00645 -0.00028
F6 -0.00797 -0.00338 -0.00329
F7 0.00024 -0.00072 0.00113
F8 -0.00447 0.00698 0.00550
F9 -0.00863 -0.00201 -0.00418
F10 0.00101 -0.00033 0.00066
F11 -0.00015 0.00037 0.00026
F12 0.00052 0.00040 0.00041
F13 -0.00121 0.00001 0.00033
F14 0.00687 0.00629 -0.00020
F15 0.00055 0.00098 -0.00515
F16 -0.00044 0.00022 0.00058
F17 0.00105 0.00029 0.00036
F18 -0.00001 -0.00024 0.00052
F19 -0.00067 0.00059 0.00145
F20 0.00714 0.00518 -0.00188
F21 0.00102 -0.00005 -0.00005
F22 -0.00638 0.00036 0.00015
F23 0.03804 -0.00441 -0.00180
F24 -0.00242 0.00016 0.00223
Al1 0.03378 -0.00179 -0.00480
Al2 -0.01728 0.00343 0.00017
Al3 0.03310 -0.01851 0.01177
Al4 -0.00883 -0.00045 0.00100
Dy1 0.00557 -0.00488 -0.00472
Dy2 -0.00636 -0.00032 -0.00110
Dy3 0.00040 0.00064 -0.00132
Dy4 -0.00174 0.00218 -0.00051
Dy5 -0.00065 -0.00214 -0.00282
Dy6 -0.00010 -0.00421 0.00235
Dy7 0.01865 0.01287 -0.00016
Dy8 0.00011 -0.00144 0.00159
Dy9 0.03470 0.00773 0.02948
Dy10 0.00007 0.00000 -0.00289

N1 moved by -0.01500 -0.00001 0.00003; energy -103969.032176
N1 0.14692 0.01683 0.03667
N2 -0.00448 -0.00082 -0.00092
N3 -0.00600 0.01137 -0.00545
N4 -0.00091 -0.01500 0.00864
N5 -0.00935 -0.02547 -0.01592
N6 -0.00452 0.01144 0.00784
F1 -0.00017 0.00032 -0.00069
F2 -0.00020 0.00020 -0.00065
F3 -0.00040 -0.00050 0.00025
F4 0.00054 -0.00090 -0.00043
F5 -0.00943 0.00641 0.00068
F6 0.00794 0.00345 0.00371
F7 -0.00015 0.00053 -0.00131
F8 0.00439 -0.00709 -0.00546
F9 0.00840 0.00209 0.00433
F10 -0.00123 0.00030 -0.00069
F11 0.00020 -0.00011 -0.00013
F12 -0.00055 -0.00033 -0.00080
F13 0.00121 0.00016 -0.00059
F14 -0.00682 -0.00611 0.00050
F15 -0.00055 -0.00103 0.00526
F16 0.00049 -0.00030 -0.00101
F17 -0.00100 0.00000 -0.00054
F18 0.00001 0.00018 -0.00072
F19 0.00064 -0.00087 -0.00170
F20 -0.00721 -0.00554 0.00215
F21 -0.00116 0.00030 -0.00005
F22 0.00618 -0.00007 -0.00001
F23 -0.03785 0.00460 0.00178
F24 0.00296 -0.00016 -0.00225
Al1 -0.03278 0.00164 0.00427
Al2 0.01813 -0.00311 -0.00068
Al3 -0.03368 0.01861 -0.01236
Al4 0.00860 0.00020 -0.00069
Dy1 -0.00530 0.00355 0.00428
Dy2 0.00658 -0.00100 0.00143
Dy3 -0.00031 -0.00042 0.00268
Dy4 0.00154 -0.00257 0.00028
Dy5 0.00046 0.00176 0.00324
Dy6 0.00020 0.00444 -0.00367
Dy7 -0.01734 -0.01149 -0.00116
Dy8 0.00030 0.00160 -0.00121
Dy9 -0.03516 -0.00774 -0.03167
Dy10 0.00085 0.00066 0.00277

N1 moved by 0.00233 0.01482 0.00002; energy -103969.030144
N1 -0.04330 -0.41304 -0.06102
N2 -0.00003 -0.00734 0.00023
N3 -0.00617 0.01352 -0.00829
N4 0.01054 0.02685 -0.01791
N5 0.02213 0.03172 0.02720
N6 -0.00544 0.00974 0.01112
F1 0.00013 -0.00016 -0.00024
F2 -0.00023 -0.00012 -0.00005
F3 -0.00104 0.00154 0.00033
F4 0.00021 0.00074 0.00106
F5 0.00957 -0.01014 -0.00245
F6 -0.00345 -0.00879 -0.00241
F7 0.00033 -0.00066 0.00029
F8 -0.00031 0.00279 0.00435
F9 -0.00380 0.03947 0.02423
F10 0.00024 -0.00101 -0.00302
F11 -0.00019 0.00029 -0.00008
F12 -0.00024 -0.00040 0.00074
F13 0.00039 0.00163 0.00038
F14 0.00677 0.01327 0.00015
F15 0.00097 0.00237 -0.00610
F16 0.00051 -0.00032 0.00068
F17 0.00051 -0.00070 0.00095
F18 0.00015 0.00013 0.00081
F19 -0.00033 0.00074 0.00021
F20 0.00139 0.00413 0.00027
F21 -0.00102 0.00162 0.00069
F22 -0.00484 0.01685 -0.00174
F23 0.00683 -0.00945 -0.00141
F24 -0.00008 -0.00461 0.00113
Al1 0.00990 0.10241 0.07826
Al2 -0.00546 0.01315 -0.00315
Al3 -0.01164 0.15167 -0.04386
Al4 -0.00436 0.00845 0.00700
Dy1 0.00374 -0.02053 -0.00014
Dy2 -0.00161 -0.02550 -0.00704
Dy3 0.00050 -0.00041 0.00074
Dy4 -0.00117 0.00291 0.00126
Dy5 -0.00061 -0.00204 -0.00283
Dy6 0.00444 -0.01061 -0.00738
Dy7 0.00916 0.03021 -0.00033
Dy8 0.00020 0.00199 -0.00575
Dy9 0.00656 0.03492 0.01317
Dy10 0.00020 0.00274 -0.00007

N1 moved by -0.00233 -0.01482 -0.00002; energy -103969.030125
N1 0.03726 0.42065 0.05136
N2 -0.00169 0.00620 -0.00058
N3 0.00568 -0.01232 0.00959
N4 -0.01115 -0.02591 0.01685
N5 -0.02172 -0.03112 -0.02614
N6 0.00540 -0.00955 -0.01166
F1 -0.00028 0.00018 0.00010
F2 0.00011 0.00015 -0.00032
F3 0.00094 -0.00150 0.00000
F4 -0.00013 -0.00092 -0.00093
F5 -0.00948 0.01002 0.00287
F6 0.00338 0.00879 0.00288
F7 -0.00024 0.00047 -0.00044
F8 0.00011 -0.00271 -0.00421
F9 0.00373 -0.04047 -0.02489
F10 -0.00046 0.00099 0.00302
F11 0.00024 -0.00003 0.00021
F12 0.00021 0.00048 -0.00112
F13 -0.00040 -0.00147 -0.00062
F14 -0.00671 -0.01304 0.00015
F15 -0.00098 -0.00243 0.00618
F16 -0.00046 0.00024 -0.00110
F17 -0.00045 0.00100 -0.00111
F18 -0.00015 -0.00018 -0.00099
F19 0.00030 -0.00102 -0.00042
F20 -0.00137 -0.00435 -0.00005
F21 0.00089 -0.00138 -0.00076
F22 0.00465 -0.01638 0.00175
F23 -0.00619 0.00936 0.00135
F24 0.00064 0.00459 -0.00118
Al1 -0.00936 -0.09878 -0.07209
Al2 0.00631 -0.01249 0.00294
Al3 0.01422 -0.16502 0.04968
Al4 0.00420 -0.00884 -0.00667
Dy1 -0.00352 0.01917 -0.00038
Dy2 0.00192 0.02414 0.00742
Dy3 -0.00041 0.00064 0.00055
Dy4 0.00096 -0.00325 -0.00155
Dy5 0.00040 0.00163 0.00320
Dy6 -0.00441 0.01078 0.00618
Dy7 -0.00696 -0.02818 -0.00147
Dy8 0.00020 -0.00179 0.00610
Dy9 -0.00597 -0.03429 -0.01363
Dy10 0.00071 -0.00209 -0.00008

N1 moved by 0.00071 0.00432 0.01435; energy -103969.030530
N1 -0.04428 -0.17632 -0.32834
N2 -0.00136 -0.00286 0.00391
N3 0.00279 -0.00466 -0.00490
N4 -0.00345 -0.00687 -0.00862
N5 0.01594 0.02510 -0.00308
N6 -0.00782 0.01453 0.00381
F1 -0.00038 -0.00284 0.00591
F2 0.00234 0.00012 0.00484
F3 -0.00186 0.00057 0.00286
F4 0.00072 0.00091 0.00474
F5 0.00849 -0.00934 0.00187
F6 -0.00910 -0.00846 0.02413
F7 -0.00100 -0.00107 0.00593
F8 -0.00234 0.00772 0.00869
F9 -0.00277 0.03330 0.00302
F10 0.00053 -0.00117 0.00323
F11 0.00058 0.00048 0.00344
F12 0.00129 -0.00010 0.00524
F13 -0.00038 0.00206 0.00446
F14 -0.00538 -0.00131 -0.00689
F15 0.00002 -0.00102 -0.00002
F16 -0.00079 0.00037 0.00681
F17 -0.00004 0.00102 0.00327
F18 0.00028 0.00017 0.00495
F19 -0.00132 -0.00054 0.00381
F20 0.00655 0.01161 -0.00784
F21 -0.00067 0.00078 0.00313
F22 0.00277 -0.00412 -0.00734
F23 0.00363 -0.00547 -0.01586
F24 0.00120 0.00306 0.02094
Al1 0.00313 0.10124 0.14804
Al2 -0.00105 0.00672 0.00604
Al3 0.00426 0.00486 0.04711
Al4 -0.00017 0.00189 -0.00144
Dy1 0.00173 -0.00601 -0.00704
Dy2 -0.00052 -0.00748 0.02552
Dy3 -0.00007 0.00042 -0.01410
Dy4 0.00219 0.00372 -0.01686
Dy5 -0.00101 -0.00248 -0.01563
Dy6 0.00370 -0.00862 -0.00698
Dy7 -0.00286 0.00785 0.04664
Dy8 0.00278 -0.00228 -0.01460
Dy9 0.02577 0.01986 0.07157
Dy10 -0.00206 0.00465 -0.01437

N1 moved by -0.00071 -0.00432 -0.01435; energy -103969.030578
N1 0.04663 0.16456 0.32180
N2 -0.00036 0.00171 -0.00426
N3 -0.00333 0.00585 0.00606
N4 0.00302 0.00812 0.00719
N5 -0.01581 -0.02448 0.00357
N6 0.00771 -0.01407 -0.00446
F1 0.00024 0.00286 -0.00607
F2 -0.00247 -0.00007 -0.00522
F3 0.00174 -0.00053 -0.00251
F4 -0.00062 -0.00111 -0.00460
F5 -0.00859 0.00947 -0.00142
F6 0.00924 0.00871 -0.02431
F7 0.00109 0.00089 -0.00611
F8 0.00223 -0.00777 -0.00861
F9 0.00264 -0.03385 -0.00295
F10 -0.00075 0.00114 -0.00328
F11 -0.00053 -0.00022 -0.00331
F12 -0.00132 0.00018 -0.00562
F13 0.00039 -0.00188 -0.00474
F14 0.00535 0.00139 0.00718
F15 -0.00003 0.00095 0.00028
F16 0.00084 -0.00045 -0.00719
F17 0.00008 -0.00074 -0.00345
F18 -0.00028 -0.00022 -0.00515
F19 0.00129 0.00023 -0.00406
F20 -0.00670 -0.01207 0.00818
F21 0.00051 -0.00050 -0.00325
F22 -0.00287 0.00433 0.00745
F23 -0.00308 0.00544 0.01581
F24 -0.00063 -0.00294 -0.02037
Al1 -0.00254 -0.09010 -0.13621
Al2 0.00194 -0.00624 -0.00624
Al3 -0.00466 -0.00415 -0.04790
Al4 -0.00003 -0.00211 0.00185
Dy1 -0.00147 0.00463 0.00664
Dy2 0.00076 0.00613 -0.02516
Dy3 0.00017 -0.00019 0.01547
Dy4 -0.00242 -0.00416 0.01661
Dy5 0.00081 0.00212 0.01602
Dy6 -0.00360 0.00894 0.00562
Dy7 0.00342 -0.00745 -0.04693
Dy8 -0.00228 0.00236 0.01494
Dy9 -0.02863 -0.02076 -0.07547
Dy10 0.00290 -0.00392 0.01419

N3 moved by 0.01500 0.00001 -0.00003; energy -103969.030260
N1 0.00493 -0.00745 0.00516
N2 -0.00020 0.01028 0.00657
N3 -0.40130 -0.00574 -0.09215
N4 0.09250 0.00031 0.00303
N5 -0.00008 0.01054 0.00573
N6 0.00297 -0.00922 0.00348
F1 -0.00045 -0.00044 0.00098
F2 0.00017 -0.00019 -0.00033
F3 -0.00035 0.00020 0.00010
F4 0.00002 0.00003 0.00031
F5 0.00025 -0.00025 0.00024
F6 -0.00007 -0.00019 0.00101
F7 0.00009 -0.00018 0.00006
F8 0.00031 0.00048 0.00114
F9 0.00436 -0.00085 0.00821
F10 0.00592 0.00070 0.01349
F11 0.00006 -0.00010 -0.00010
F12 0.00014 0.00023 0.00087
F13 0.00977 0.00191 -0.00854
F14 -0.00253 -0.00035 -0.00011
F15 0.00023 -0.00034 0.00006
F16 -0.00006 0.00027 -0.00017
F17 -0.00008 0.00026 -0.00017
F18 0.00031 0.00048 -0.00026
F19 0.00110 -0.00193 -0.00433
F20 0.00056 0.00162 -0.00399
F21 -0.00394 0.00245 -0.00129
F22 0.00955 -0.00737 -0.00935
F23 0.00022 0.00216 -0.00118
F24 0.00207 -0.00200 -0.00106
Al1 -0.00687 0.00336 0.00169
Al2 0.00746 -0.00370 0.00376
Al3 0.11303 -0.04646 0.05265
Al4 0.10475 0.04281 0.04374
Dy1 0.03112 0.01562 -0.01189
Dy2 0.02523 -0.00895 -0.00562
Dy3 -0.00338 0.00257 0.00057
Dy4 0.00030 0.00026 -0.00077
Dy5 -0.00064 -0.00069 -0.00041
Dy6 0.00263 -0.00097 -0.00198
Dy7 -0.00013 0.00281 -0.00406
Dy8 -0.00329 -0.00292 -0.00329
Dy9 -0.00509 -0.00010 -0.00100
Dy10 0.00843 0.00109 -0.00081

N3 moved by -0.01500 -0.00001 0.00003; energy -103969.030267
N1 -0.00654 0.00632 -0.00484
N2 -0.00169 -0.01151 -0.00691
N3 0.40080 0.00024 0.09395
N4 -0.09299 0.00082 -0.00438
N5 0.00012 -0.01025 -0.00516
N6 -0.00304 0.00944 -0.00405
F1 0.00031 0.00045 -0.00111
F2 -0.00028 0.00023 -0.00002
F3 0.00023 -0.00015 0.00024
F4 0.00006 -0.00022 -0.00016
F5 -0.00019 0.00019 0.00019
F6 0.00005 0.00026 -0.00065
F7 0.00000 -0.00001 -0.00020
F8 -0.00046 -0.00046 -0.00102
F9 -0.00451 0.00082 -0.00828
F10 -0.00622 -0.00068 -0.01337
F11 -0.00001 0.00036 0.00025
F12 -0.00018 -0.00016 -0.00124
F13 -0.00987 -0.00172 0.00833
F14 0.00252 0.00053 0.00037
F15 -0.00023 0.00026 0.00011
F16 0.00012 -0.00035 -0.00022
F17 0.00013 0.00003 0.00001
F18 -0.00031 -0.00054 0.00008
F19 -0.00108 0.00167 0.00409
F20 -0.00064 -0.00191 0.00422
F21 0.00388 -0.00222 0.00125
F22 -0.00954 0.00757 0.00934
F23 0.00034 -0.00214 0.00110
F24 -0.00149 0.00202 0.00114
Al1 0.00774 -0.00282 -0.00137
Al2 -0.00656 0.00424 -0.00409
Al3 -0.12090 0.05105 -0.05862
Al4 -0.09704 -0.03853 -0.03857
Dy1 -0.03227 -0.01859 0.01272
Dy2 -0.02382 0.00632 0.00502
Dy3 0.00347 -0.00236 0.00070
Dy4 -0.00053 -0.00064 0.00045
Dy5 0.00044 0.00030 0.00074
Dy6 -0.00255 0.00119 0.00068
Dy7 0.00054 -0.00260 0.00372
Dy8 0.00373 0.00314 0.00361
Dy9 0.00600 0.00076 0.00119
Dy10 -0.00753 -0.00034 0.00076

N3 moved by 0.00233 0.01482 0.00002; energy -103969.031780
N1 -0.01074 0.01295 -0.00842
N2 0.01475 0.02511 0.01681
N3 -0.06645 -0.19078 -0.00380
N4 0.01395 -0.02313 -0.00033
N5 0.00491 0.01993 0.00529
N6 -0.00316 0.01707 -0.00450
F1 0.00026 -0.00106 0.00084
F2 -0.00014 -0.00023 -0.00066
F3 -0.00030 -0.00023 0.00084
F4 0.00022 -0.00007 0.00060
F5 -0.00078 0.00096 -0.00032
F6 0.00077 0.00091 -0.00053
F7 0.00018 -0.00008 -0.00024
F8 0.00048 -0.00070 -0.00025
F9 0.00059 -0.00345 0.00110
F10 0.00179 -0.00477 0.00233
F11 -0.00010 -0.00030 0.00022
F12 0.00125 0.00099 0.00207
F13 0.01025 0.00376 -0.01141
F14 0.00162 0.00157 0.00410
F15 -0.00013 0.00032 0.00100
F16 -0.00088 0.00110 0.00050
F17 -0.00016 -0.00009 -0.00011
F18 0.00017 0.00079 -0.00062
F19 -0.00193 -0.00458 -0.00089
F20 0.00014 -0.00337 -0.00028
F21 -0.00390 0.00536 -0.00353
F22 -0.00543 0.00733 0.00723
F23 0.00005 0.00676 -0.00110
F24 -0.00189 0.00635 -0.00112
Al1 0.00021 -0.01297 -0.00115
Al2 0.00030 -0.01970 0.00406
Al3 -0.02010 0.04721 -0.01572
Al4 0.04765 0.05819 0.02520
Dy1 0.02399 0.03890 -0.01028
Dy2 -0.00837 0.02460 0.00425
Dy3 -0.00113 0.00348 0.00269
Dy4 0.00013 -0.00036 -0.00016
Dy5 -0.00027 -0.00050 -0.00111
Dy6 0.00002 0.00263 -0.00307
Dy7 -0.00099 -0.01134 -0.00204
Dy8 -0.00300 -0.01274 0.00202
Dy9 0.00098 0.00323 0.00435
Dy10 0.00520 0.00096 -0.01386

N3 moved by -0.00233 -0.01482 -0.00002; energy -103969.031755
N1 0.00893 -0.01412 0.00864
N2 -0.01628 -0.02606 -0.01683
N3 0.06438 0.19408 0.00225
N4 -0.01446 0.02432 -0.00096
N5 -0.00504 -0.01979 -0.00473
N6 0.00321 -0.01683 0.00382
F1 -0.00040 0.00107 -0.00098
F2 0.00002 0.00028 0.00031
F3 0.00017 0.00027 -0.00048
F4 -0.00013 -0.00012 -0.00044
F5 0.00084 -0.00102 0.00074
F6 -0.00079 -0.00084 0.00088
F7 -0.00010 -0.00011 0.00011
F8 -0.00063 0.00071 0.00039
F9 -0.00075 0.00339 -0.00100
F10 -0.00207 0.00473 -0.00247
F11 0.00015 0.00056 -0.00007
F12 -0.00127 -0.00093 -0.00242
F13 -0.01038 -0.00362 0.01132
F14 -0.00159 -0.00138 -0.00385
F15 0.00013 -0.00038 -0.00082
F16 0.00094 -0.00119 -0.00087
F17 0.00022 0.00037 -0.00004
F18 -0.00017 -0.00084 0.00047
F19 0.00192 0.00430 0.00063
F20 -0.00019 0.00306 0.00055
F21 0.00379 -0.00511 0.00347
F22 0.00527 -0.00709 -0.00716
F23 0.00055 -0.00668 0.00096
F24 0.00244 -0.00632 0.00122
Al1 0.00074 0.01349 0.00150
Al2 0.00052 0.02017 -0.00439
Al3 0.01938 -0.04800 0.01509
Al4 -0.04446 -0.05780 -0.02294
Dy1 -0.02601 -0.04204 0.01154
Dy2 0.00962 -0.02660 -0.00454
Dy3 0.00124 -0.00331 -0.00141
Dy4 -0.00036 -0.00003 -0.00017
Dy5 0.00007 0.00011 0.00140
Dy6 0.00007 -0.00242 0.00173
Dy7 0.00145 0.01149 0.00180
Dy8 0.00344 0.01292 -0.00172
Dy9 -0.00011 -0.00247 -0.00419
Dy10 -0.00430 -0.00017 0.01366

N3 moved by 0.00071 0.00432 0.01435; energy -103969.031841
N1 0.00215 -0.00623 -0.00513
N2 0.01266 0.02250 0.00197
N3 -0.11155 -0.04495 -0.18105
N4 0.00016 -0.00608 -0.02627
N5 0.00309 0.00202 -0.01321
N6 0.00307 0.00971 -0.01687
F1 -0.00077 -0.00109 0.00462
F2 0.00208 -0.00055 0.00292
F3 -0.00207 0.00035 0.00370
F4 0.00115 0.00038 0.00389
F5 0.00094 -0.00033 0.00263
F6 -0.00106 -0.00058 0.00232
F7 -0.00102 -0.00055 0.00363
F8 0.00075 0.00050 0.00458
F9 0.01039 -0.00357 0.01126
F10 0.01509 0.00102 0.01831
F11 0.00049 0.00151 0.00290
F12 0.00205 0.00127 0.00295
F13 0.00012 -0.00056 0.00053
F14 0.00178 0.00443 0.00390
F15 0.00008 0.00153 0.00302
F16 -0.00163 0.00102 0.00243
F17 -0.00044 -0.00143 0.00276
F18 -0.00011 -0.00127 0.00246
F19 -0.00528 -0.00144 0.00535
F20 -0.00402 -0.00223 0.00705
F21 0.00008 -0.00185 -0.00068
F22 -0.00590 0.00630 0.00737
F23 0.00051 -0.00181 -0.00429
F24 -0.00163 0.00511 -0.00446
Al1 0.00164 -0.00180 0.01002
Al2 -0.00003 -0.00686 0.01215
Al3 0.04334 -0.01243 0.05988
Al4 0.05494 0.04023 0.06539
Dy1 -0.00914 -0.00061 0.03659
Dy2 -0.01192 0.00931 0.03335
Dy3 -0.00176 0.00335 -0.01161
Dy4 0.00012 0.00035 -0.01009
Dy5 -0.00037 -0.00083 -0.01012
Dy6 0.00012 -0.00106 -0.01589
Dy7 0.00170 -0.00411 0.00116
Dy8 -0.00291 -0.00248 0.00292
Dy9 0.00005 0.00636 -0.00298
Dy10 0.00305 -0.01252 -0.01935

N3 moved by -0.00071 -0.00432 -0.01435; energy -103969.031823
N1 -0.00381 0.00505 0.00559
N2 -0.01422 -0.02341 -0.00235
N3 0.10671 0.04454 0.18201
N4 -0.00066 0.00733 0.02508
N5 -0.00311 -0.00169 0.01390
N6 -0.00312 -0.00944 0.01630
F1 0.00062 0.00110 -0.00473
F2 -0.00219 0.00059 -0.00328
F3 0.00196 -0.00031 -0.00336
F4 -0.00107 -0.00057 -0.00375
F5 -0.00089 0.00026 -0.00218
F6 0.00104 0.00066 -0.00194
F7 0.00111 0.00036 -0.00377
F8 -0.00091 -0.00048 -0.00446
F9 -0.01082 0.00359 -0.01147
F10 -0.01495 -0.00106 -0.01789
F11 -0.00044 -0.00124 -0.00275
F12 -0.00207 -0.00118 -0.00333
F13 -0.00003 0.00074 -0.00088
F14 -0.00178 -0.00435 -0.00370
F15 -0.00008 -0.00162 -0.00284
F16 0.00167 -0.00109 -0.00283
F17 0.00050 0.00173 -0.00292
F18 0.00011 0.00121 -0.00264
F19 0.00516 0.00111 -0.00550
F20 0.00407 0.00199 -0.00691
F21 -0.00026 0.00210 0.00057
F22 0.00578 -0.00609 -0.00732
F23 0.00004 0.00180 0.00424
F24 0.00218 -0.00506 0.00451
Al1 -0.00078 0.00235 -0.00968
Al2 0.00094 0.00741 -0.01242
Al3 -0.04500 0.01325 -0.06024
Al4 -0.05101 -0.03875 -0.06391
Dy1 0.00925 -0.00096 -0.03703
Dy2 0.01368 -0.01200 -0.03376
Dy3 0.00183 -0.00307 0.01288
Dy4 -0.00034 -0.00073 0.00975
Dy5 0.00017 0.00043 0.01046
Dy6 -0.00003 0.00130 0.01468
Dy7 -0.00125 0.00437 -0.00157
Dy8 0.00334 0.00263 -0.00258
Dy9 0.00083 -0.00576 0.00306
Dy10 -0.00216 0.01300 0.01901

N5 moved by 0.01500 0.00001 -0.00003; energy -103969.030360
N1 0.00851 0.02006 0.01006
N2 0.00364 -0.00682 0.00629
N3 -0.00040 0.00563 0.00242
N4 0.00277 -0.00306 -0.00487
N5 -0.38806 0.01053 -0.02178
N6 0.07271 -0.00055 0.00090
F1 -0.00005 -0.00028 0.00044
F2 0.00005 0.00004 0.00014
F3 0.00012 -0.00002 0.00035
F4 -0.00005 -0.00011 0.00028
F5 -0.00134 0.00023 0.00009
F6 -0.00071 -0.00103 0.00025
F7 0.00002 -0.00017 0.00041
F8 -0.00034 0.00033 0.00066
F9 -0.00114 0.00266 0.00152
F10 0.00015 -0.00150 0.00052
F11 0.00007 0.00014 0.00032
F12 0.00020 0.00006 0.00095
F13 0.00059 -0.00014 0.00000
F14 0.00136 0.00392 -0.00934
F15 -0.00042 -0.00045 0.00046
F16 -0.00019 0.00011 -0.00055
F17 0.00019 0.00034 0.00010
F18 0.00021 -0.00002 0.00029
F19 0.00055 -0.00018 -0.00031
F20 0.00085 0.00011 -0.00042
F21 0.00061 0.00114 0.00112
F22 0.00408 -0.00123 0.00782
F23 0.01237 -0.01791 -0.01217
F24 0.00445 0.00421 -0.00623
Al1 0.12910 0.07707 -0.01059
Al2 0.14224 -0.08596 0.02933
Al3 0.00406 -0.00543 0.00342
Al4 -0.00319 0.00351 0.00171
Dy1 0.01176 -0.00473 -0.00230
Dy2 -0.02650 -0.00220 0.00200
Dy3 -0.00033 0.00039 -0.00019
Dy4 0.00004 -0.00013 -0.00153
Dy5 -0.00044 -0.00030 -0.00112
Dy6 0.00120 -0.00145 0.00007
Dy7 0.02792 0.00175 0.00139
Dy8 -0.00434 -0.00001 -0.00032
Dy9 -0.00686 0.00094 -0.00052
Dy10 0.00453 0.00051 -0.00105

N5 moved by -0.01500 -0.00001 0.00003; energy -103969.030358
N1 -0.01004 -0.02130 -0.00980
N2 -0.00549 0.00565 -0.00658
N3 -0.00019 -0.00446 -0.00109
N4 -0.00319 0.00427 0.00365
N5 0.38833 0.00693 0.01744
N6 -0.07270 0.00085 -0.00109
F1 -0.00010 0.00029 -0.00057
F2 -0.00017 0.00000 -0.00050
F3 -0.00024 0.00006 0.00000
F4 0.00013 -0.00008 -0.00013
F5 0.00136 -0.00028 0.00033
F6 0.00075 0.00117 0.00015
F7 0.00006 -0.00002 -0.00055
F8 0.00019 -0.00031 -0.00054
F9 0.00093 -0.00273 -0.00153
F10 -0.00037 0.00148 -0.00051
F11 -0.00002 0.00012 -0.00017
F12 -0.00024 0.00001 -0.00130
F13 -0.00057 0.00035 -0.00021
F14 -0.00140 -0.00371 0.00945
F15 0.00040 0.00033 -0.00025
F16 0.00025 -0.00020 0.00017
F17 -0.00013 -0.00003 -0.00026
F18 -0.00020 -0.00003 -0.00045
F19 -0.00058 -0.00019 -0.00002
F20 -0.00087 -0.00040 0.00063
F21 -0.00080 -0.00085 -0.00116
F22 -0.00419 0.00150 -0.00792
F23 -0.01178 0.01761 0.01195
F24 -0.00383 -0.00427 0.00634
Al1 -0.13777 -0.08458 0.01278
Al2 -0.13222 0.07845 -0.02662
Al3 -0.00424 0.00509 -0.00369
Al4 0.00300 -0.00386 -0.00145
Dy1 -0.01148 0.00284 0.00128
Dy2 0.02676 0.00046 -0.00135
Dy3 0.00040 -0.00018 0.00147
Dy4 -0.00025 -0.00027 0.00118
Dy5 0.00023 -0.00009 0.00144
Dy6 -0.00110 0.00169 -0.00133
Dy7 -0.02753 -0.00142 -0.00125
Dy8 0.00478 0.00023 0.00047
Dy9 0.00774 -0.00027 0.00076
Dy10 -0.00362 0.00018 0.00086

N5 moved by 0.00233 0.01482 0.00002; energy -103969.031108
N1 0.02587 0.02999 0.01757
N2 -0.01128 0.00998 -0.01092
N3 0.01007 0.01968 -0.00323
N4 -0.00908 0.01844 -0.00601
N5 -0.05600 -0.28285 -0.03813
N6 0.01065 -0.01687 0.00101
F1 -0.00036 0.00043 0.00105
F2 0.00082 0.00006 0.00170
F3 -0.00014 0.00012 0.00024
F4 -0.00001 -0.00013 0.00062
F5 0.00046 -0.00095 0.00262
F6 -0.00083 -0.00003 0.00252
F7 -0.00056 -0.00034 0.00198
F8 -0.00085 0.00207 0.00165
F9 -0.00115 0.00540 -0.00136
F10 0.00023 0.00314 0.00119
F11 0.00022 0.00095 0.00143
F12 0.00009 -0.00061 -0.00091
F13 -0.00488 -0.00302 0.00392
F14 0.00078 -0.00044 -0.00935
F15 -0.00070 -0.00242 0.00233
F16 0.00026 -0.00067 -0.00080
F17 0.00021 0.00072 0.00062
F18 -0.00002 -0.00100 0.00125
F19 -0.00085 0.00970 0.01024
F20 0.00131 0.00306 -0.00191
F21 0.00562 -0.00593 0.00426
F22 0.00134 -0.00505 -0.00504
F23 -0.01385 0.01027 0.00914
F24 0.00742 0.00578 -0.01046
Al1 0.08066 0.09153 -0.00549
Al2 -0.04467 0.06932 -0.00931
Al3 0.00240 -0.02298 0.01117
Al4 -0.00132 -0.01118 -0.00536
Dy1 0.00229 0.05345 0.03744
Dy2 -0.00482 -0.00105 0.01003
Dy3 0.00221 -0.00060 -0.00612
Dy4 -0.00021 -0.00021 -0.00586
Dy5 -0.00037 -0.00043 -0.00197
Dy6 0.00093 -0.00195 0.00141
Dy7 0.00415 0.02765 -0.00237
Dy8 -0.00120 0.01082 0.00172
Dy9 -0.00213 -0.00667 -0.00612
Dy10 -0.00273 -0.00716 0.00364

N5 moved by -0.00233 -0.01482 -0.00002; energy -103969.031099
N1 -0.02797 -0.03131 -0.01765
N2 0.00966 -0.01098 0.01069
N3 -0.01042 -0.01840 0.00446
N4 0.00846 -0.01721 0.00466
N5 0.06118 0.28340 0.03403
N6 -0.01062 0.01714 -0.00174
F1 0.00022 -0.00042 -0.00116
F2 -0.00093 -0.00002 -0.00204
F3 0.00002 -0.00008 0.00012
F4 0.00010 -0.00006 -0.00046
F5 -0.00046 0.00092 -0.00216
F6 0.00085 0.00017 -0.00211
F7 0.00064 0.00015 -0.00210
F8 0.00071 -0.00207 -0.00152
F9 0.00095 -0.00546 0.00133
F10 -0.00045 -0.00314 -0.00119
F11 -0.00017 -0.00068 -0.00126
F12 -0.00010 0.00069 0.00055
F13 0.00481 0.00313 -0.00414
F14 -0.00077 0.00054 0.00961
F15 0.00069 0.00235 -0.00213
F16 -0.00022 0.00060 0.00042
F17 -0.00016 -0.00043 -0.00077
F18 0.00002 0.00093 -0.00142
F19 0.00081 -0.00985 -0.01032
F20 -0.00135 -0.00338 0.00213
F21 -0.00570 0.00609 -0.00434
F22 -0.00141 0.00525 0.00516
F23 0.01459 -0.01021 -0.00936
F24 -0.00699 -0.00578 0.01068
Al1 -0.08681 -0.09424 0.00704
Al2 0.04783 -0.06915 0.00961
Al3 -0.00255 0.02260 -0.01138
Al4 0.00110 0.01080 0.00561
Dy1 -0.00221 -0.05160 -0.03456
Dy2 0.00500 0.00001 -0.00945
Dy3 -0.00209 0.00084 0.00732
Dy4 -0.00002 -0.00019 0.00548
Dy5 0.00016 0.00004 0.00227
Dy6 -0.00084 0.00223 -0.00273
Dy7 -0.00376 -0.02762 0.00166
Dy8 0.00165 -0.01068 -0.00126
Dy9 0.00303 0.00730 0.00631
Dy10 0.00356 0.00777 -0.00386

N5 moved by 0.00071 0.00432 0.01435; energy -103969.031586
N1 0.02250 0.03173 -0.00566
N2 0.00378 -0.00963 -0.00272
N3 0.00797 0.01020 -0.01557
N4 -0.00652 0.01046 -0.01761
N5 -0.03678 -0.11624 -0.19799
N6 0.00202 -0.00606 -0.01846
F1 -0.00052 -0.00159 0.00511
F2 0.00250 0.00043 0.00487
F3 -0.00200 -0.00076 0.00377
F4 0.00116 -0.00023 0.00448
F5 -0.00590 0.00340 0.00648
F6 0.00446 0.00710 0.00886
F7 -0.00157 -0.00043 0.00559
F8 0.00046 0.00223 0.00358
F9 -0.00061 0.00219 -0.00319
F10 0.00004 -0.00069 0.00154
F11 0.00084 0.00115 0.00404
F12 0.00128 -0.00008 0.00359
F13 -0.00512 0.00049 0.00565
F14 -0.00891 -0.00985 0.00500
F15 -0.00165 -0.00403 0.00842
F16 -0.00080 -0.00013 0.00420
F17 -0.00081 0.00038 0.00264
F18 0.00029 -0.00095 0.00449
F19 -0.00153 0.00688 0.01038
F20 0.00030 0.00172 -0.00313
F21 0.00743 -0.00195 0.00707
F22 0.01346 -0.00895 0.00060
F23 -0.01650 0.01667 0.00010
F24 -0.00390 -0.00774 -0.00063
Al1 0.00690 0.02304 0.04386
Al2 0.01750 0.00386 0.04714
Al3 0.00316 -0.01532 0.01757
Al4 -0.00086 -0.00031 0.00413
Dy1 0.00089 0.04254 0.06498
Dy2 -0.00163 0.00874 0.02617
Dy3 0.00164 -0.00111 -0.01479
Dy4 0.00087 -0.00182 -0.01829
Dy5 -0.00041 0.00043 -0.01290
Dy6 0.00137 0.00429 -0.00814
Dy7 0.00024 0.01298 0.03117
Dy8 -0.00189 0.00468 -0.00550
Dy9 -0.00172 -0.00877 -0.00201
Dy10 -0.00143 0.00107 -0.00889

N5 moved by -0.00071 -0.00432 -0.01435; energy -103969.031566
N1 -0.02435 -0.03300 0.00630
N2 -0.00558 0.00866 0.00219
N3 -0.00836 -0.00905 0.01673
N4 0.00593 -0.00933 0.01622
N5 0.03712 0.11225 0.20189
N6 -0.00199 0.00628 0.01763
F1 0.00038 0.00164 -0.00529
F2 -0.00263 -0.00040 -0.00525
F3 0.00189 0.00082 -0.00344
F4 -0.00108 0.00005 -0.00436
F5 0.00611 -0.00355 -0.00609
F6 -0.00461 -0.00718 -0.00860
F7 0.00167 0.00024 -0.00577
F8 -0.00062 -0.00222 -0.00346
F9 0.00040 -0.00223 0.00322
F10 -0.00026 0.00074 -0.00158
F11 -0.00079 -0.00087 -0.00392
F12 -0.00131 0.00016 -0.00403
F13 0.00503 -0.00037 -0.00586
F14 0.00906 0.01014 -0.00477
F15 0.00168 0.00407 -0.00838
F16 0.00085 0.00004 -0.00465
F17 0.00087 -0.00011 -0.00281
F18 -0.00029 0.00087 -0.00469
F19 0.00150 -0.00704 -0.01047
F20 -0.00032 -0.00202 0.00338
F21 -0.00741 0.00214 -0.00702
F22 -0.01380 0.00935 -0.00047
F23 0.01723 -0.01677 -0.00003
F24 0.00449 0.00781 0.00056
Al1 -0.00534 -0.02208 -0.04361
Al2 -0.01732 -0.00297 -0.04802
Al3 -0.00335 0.01492 -0.01789
Al4 0.00068 -0.00017 -0.00389
Dy1 -0.00076 -0.03915 -0.06212
Dy2 0.00189 -0.00981 -0.02594
Dy3 -0.00151 0.00132 0.01612
Dy4 -0.00114 0.00147 0.01813
Dy5 0.00022 -0.00083 0.01332
Dy6 -0.00130 -0.00411 0.00684
Dy7 -0.00002 -0.01428 -0.03711
Dy8 0.00229 -0.00437 0.00608
Dy9 0.00261 0.00948 0.00203
Dy10 0.00225 -0.00052 0.00888

F1 moved by 0.01500 0.00001 -0.00003; energy -103969.032631
N1 -0.00076 -0.00037 -0.00024
N2 -0.00532 -0.00009 0.00220
N3 -0.00063 0.00095 -0.00020
N4 0.00013 0.00106 -0.00133
N5 0.00001 -0.00015 -0.00008
N6 -0.00028 -0.00061 -0.00111
F1 -0.08546 0.01666 0.00735
F2 0.01425 0.00172 0.00648
F3 -0.00027 0.00083 0.00098
F4 0.00081 -0.00210 -0.00088
F5 -0.00262 0.00001 -0.00188
F6 0.00273 0.00045 -0.00129
F7 0.00579 -0.01387 0.02120
F8 0.00041 -0.00033 0.00032
F9 -0.00006 -0.00001 -0.00032
F10 0.00046 0.00053 -0.01803
F11 0.01644 -0.00005 0.00056
F12 0.00130 0.00888 -0.00310
F13 0.00046 -0.00272 -0.00435
F14 -0.00020 0.00001 -0.00021
F15 0.00015 -0.00147 -0.00158
F16 0.00148 -0.00134 -0.00024
F17 -0.00131 0.00279 0.00031
F18 -0.00046 -0.00404 0.00045
F19 0.00990 0.00235 0.00456
F20 -0.00012 -0.00004 -0.00009
F21 -0.00049 0.00027 -0.00030
F22 0.00016 -0.00001 -0.00019
F23 0.00028 -0.00006 -0.00024
F24 0.00059 -0.00046 0.00036
Al1 0.00033 0.00073 0.00013
Al2 0.00033 0.00125 -0.00054
Al3 -0.00002 -0.00056 0.00010
Al4 -0.00036 -0.00354 0.00390
Dy1 -0.00061 -0.00165 0.00043
Dy2 0.00012 -0.00040 0.00099
Dy3 0.00977 -0.00564 -0.00740
Dy4 0.01708 0.00369 -0.01330
Dy5 -0.00428 0.00183 -0.00199
Dy6 0.00096 0.00034 0.00011
Dy7 -0.00015 0.00026 0.00146
Dy8 0.00062 0.00217 0.00355
Dy9 0.00049 -0.00001 -0.00055
Dy10 0.01837 -0.00722 0.00403

F1 moved by -0.01500 -0.00001 0.00003; energy -103969.032646
N1 -0.00095 -0.00075 0.00056
N2 0.00355 -0.00105 -0.00249
N3 0.00014 0.00016 0.00148
N4 -0.00063 0.00006 0.00004
N5 -0.00004 0.00044 0.00070
N6 0.00026 0.00088 0.00048
F1 0.08288 -0.01488 -0.00737
F2 -0.01423 -0.00185 -0.00660
F3 0.00013 -0.00079 -0.00062
F4 -0.00068 0.00189 0.00102
F5 0.00267 -0.00006 0.00233
F6 -0.00269 -0.00035 0.00161
F7 -0.00574 0.01345 -0.02095
F8 -0.00055 0.00034 -0.00019
F9 -0.00014 -0.00004 0.00032
F10 -0.00083 -0.00056 0.01793
F11 -0.01664 0.00051 -0.00028
F12 -0.00142 -0.00874 0.00272
F13 -0.00048 0.00281 0.00397
F14 0.00022 0.00016 0.00047
F15 -0.00014 0.00139 0.00175
F16 -0.00140 0.00124 -0.00018
F17 0.00136 -0.00249 -0.00046
F18 0.00040 0.00393 -0.00062
F19 -0.00997 -0.00259 -0.00504
F20 0.00009 -0.00026 0.00031
F21 0.00036 -0.00001 0.00022
F22 -0.00030 0.00026 0.00028
F23 0.00027 0.00008 0.00016
F24 0.00001 0.00045 -0.00025
Al1 0.00056 -0.00020 0.00015
Al2 0.00056 -0.00072 0.00022
Al3 -0.00017 0.00022 -0.00039
Al4 0.00018 0.00318 -0.00362
Dy1 0.00082 0.00035 -0.00088
Dy2 0.00014 -0.00090 -0.00050
Dy3 -0.00680 0.00458 0.00800
Dy4 -0.01741 -0.00442 0.01349
Dy5 0.00409 -0.00228 0.00229
Dy6 -0.00087 -0.00009 -0.00138
Dy7 0.00058 -0.00010 -0.00176
Dy8 -0.00016 -0.00196 -0.00321
Dy9 0.00040 0.00068 0.00072
Dy10 -0.01742 0.00806 -0.00445

F1 moved by 0.00233 0.01482 0.00002; energy -103969.032693
N1 -0.00115 -0.00065 -0.00279
N2 0.00542 0.00119 -0.00700
N3 -0.00075 -0.00038 -0.00029
N4 0.00027 -0.00015 -0.00147
N5 -0.00029 0.00058 -0.00154
N6 0.00027 0.00206 -0.00212
F1 0.00281 -0.07853 0.05776
F2 0.00715 0.00463 -0.00069
F3 0.00017 0.00071 0.00209
F4 -0.00197 0.00393 0.00417
F5 -0.00205 -0.00001 -0.00455
F6 0.00393 0.00102 -0.00556
F7 -0.01317 0.00318 -0.01300
F8 -0.00033 0.00176 0.00082
F9 -0.00026 0.00018 -0.00089
F10 0.00014 -0.00666 0.00168
F11 -0.00033 -0.00486 0.00115
F12 0.01086 0.01765 -0.00414
F13 0.00021 0.00173 0.00209
F14 -0.00032 -0.00020 -0.00069
F15 0.00007 -0.00403 -0.00111
F16 -0.00262 0.00273 0.00148
F17 -0.00013 0.00492 -0.00121
F18 -0.00157 0.00799 0.00112
F19 -0.00186 -0.00556 0.00321
F20 0.00012 0.00065 -0.00070
F21 -0.00051 0.00260 0.00183
F22 0.00033 -0.00039 -0.00084
F23 0.00036 -0.00010 -0.00219
F24 -0.00240 0.00231 -0.00430
Al1 -0.00003 -0.00039 0.00337
Al2 0.00110 -0.00187 0.00313
Al3 0.00008 -0.00060 0.00162
Al4 -0.00041 0.00334 0.00138
Dy1 0.00003 -0.00023 -0.00238
Dy2 0.00012 -0.00082 0.00239
Dy3 -0.00342 0.01573 -0.00718
Dy4 0.00653 0.02149 -0.01527
Dy5 -0.00135 -0.00693 -0.00524
Dy6 -0.00003 -0.00243 -0.00241
Dy7 -0.00023 0.00177 0.00487
Dy8 -0.00064 -0.00835 -0.00030
Dy9 0.00076 -0.00193 0.00514
Dy10 -0.00492 0.02292 -0.01144

F1 moved by -0.00233 -0.01482 -0.00002; energy -103969.032699
N1 -0.00056 -0.00048 0.00310
N2 -0.00709 -0.00231 0.00666
N3 0.00025 0.00148 0.00158
N4 -0.00077 0.00126 0.00020
N5 0.00026 -0.00027 0.00216
N6 -0.00028 -0.00176 0.00147
F1 -0.00245 0.07734 -0.05793
F2 -0.00750 -0.00462 0.00032
F3 -0.00029 -0.00068 -0.00174
F4 0.00202 -0.00407 -0.00396
F5 0.00212 -0.00005 0.00497
F6 -0.00398 -0.00096 0.00593
F7 0.01336 -0.00318 0.01293
F8 0.00018 -0.00174 -0.00069
F9 0.00005 -0.00024 0.00089
F10 -0.00044 0.00661 -0.00139
F11 0.00045 0.00506 -0.00102
F12 -0.01053 -0.01705 0.00362
F13 -0.00020 -0.00151 -0.00229
F14 0.00034 0.00036 0.00095
F15 -0.00007 0.00397 0.00127
F16 0.00266 -0.00280 -0.00186
F17 0.00018 -0.00459 0.00106
F18 0.00165 -0.00810 -0.00129
F19 0.00184 0.00524 -0.00337
F20 -0.00015 -0.00095 0.00092
F21 0.00036 -0.00234 -0.00193
F22 -0.00047 0.00065 0.00092
F23 0.00019 0.00012 0.00211
F24 0.00292 -0.00226 0.00431
Al1 0.00092 0.00089 -0.00304
Al2 -0.00021 0.00238 -0.00343
Al3 -0.00026 0.00028 -0.00192
Al4 0.00022 -0.00361 -0.00114
Dy1 0.00023 -0.00112 0.00185
Dy2 0.00014 -0.00049 -0.00190
Dy3 0.00377 -0.01564 0.00844
Dy4 -0.00722 -0.02223 0.01622
Dy5 0.00113 0.00660 0.00550
Dy6 0.00010 0.00268 0.00112
Dy7 0.00065 -0.00162 -0.00517
Dy8 0.00105 0.00846 0.00066
Dy9 0.00015 0.00260 -0.00495
Dy10 0.00530 -0.02130 0.00984

F1 moved by 0.00071 0.00432 0.01435; energy -103969.032480
N1 -0.00035 -0.00085 0.00535
N2 -0.00424 -0.00337 0.00524
N3 0.00061 0.00100 0.00477
N4 -0.00111 0.00081 0.00372
N5 0.00040 0.00126 0.00465
N6 -0.00050 -0.00075 0.00223
F1 0.00746 0.03286 -0.12032
F2 -0.00655 0.00025 -0.01008
F3 0.00155 0.00232 0.00090
F4 -0.00224 0.00308 -0.00026
F5 0.00210 -0.00042 0.00564
F6 -0.00500 -0.00088 0.00756
F7 0.01824 -0.01616 0.00838
F8 -0.00040 -0.00017 0.00088
F9 -0.00039 0.00017 0.00334
F10 -0.01438 0.00011 0.03288
F11 -0.00416 0.00002 -0.00447
F12 -0.00191 -0.00072 -0.00638
F13 -0.00020 0.00088 -0.00084
F14 0.00071 -0.00008 0.00320
F15 -0.00110 0.00310 0.00483
F16 0.00296 -0.00168 -0.00465
F17 0.00123 -0.00556 0.00028
F18 -0.00065 0.00183 -0.00429
F19 0.00798 0.00062 0.00351
F20 0.00050 -0.00061 0.00264
F21 0.00011 0.00172 0.00062
F22 -0.00080 0.00081 0.00252
F23 0.00009 0.00029 0.00317
F24 0.00233 -0.00179 0.00369
Al1 0.00080 0.00021 -0.00379
Al2 0.00012 0.00150 -0.00439
Al3 -0.00030 0.00152 -0.00434
Al4 -0.00024 0.00171 -0.00910
Dy1 -0.00056 -0.00337 -0.00475
Dy2 -0.00006 -0.00186 -0.00589
Dy3 -0.00115 0.00065 0.03040
Dy4 -0.00758 -0.01005 0.03647
Dy5 -0.00019 -0.00309 0.00907
Dy6 0.00068 -0.00147 -0.00718
Dy7 0.00118 -0.00076 -0.01003
Dy8 0.00136 0.00042 0.00241
Dy9 -0.00027 0.00234 -0.00856
Dy10 0.00389 -0.00583 0.02099

F1 moved by -0.00071 -0.00432 -0.01435; energy -103969.032480
N1 -0.00136 -0.00027 -0.00501
N2 0.00249 0.00226 -0.00551
N3 -0.00112 0.00011 -0.00349
N4 0.00063 0.00030 -0.00501
N5 -0.00042 -0.00096 -0.00401
N6 0.00048 0.00102 -0.00282
F1 -0.00722 -0.03201 0.12018
F2 0.00640 -0.00018 0.00959
F3 -0.00163 -0.00226 -0.00056
F4 0.00230 -0.00324 0.00038
F5 -0.00203 0.00036 -0.00520
F6 0.00491 0.00096 -0.00712
F7 -0.01786 0.01567 -0.00854
F8 0.00025 0.00018 -0.00078
F9 0.00018 -0.00023 -0.00334
F10 0.01478 -0.00015 -0.03403
F11 0.00419 0.00021 0.00455
F12 0.00182 0.00065 0.00606
F13 0.00020 -0.00068 0.00066
F14 -0.00069 0.00025 -0.00294
F15 0.00108 -0.00314 -0.00461
F16 -0.00294 0.00160 0.00428
F17 -0.00113 0.00577 -0.00045
F18 0.00064 -0.00184 0.00411
F19 -0.00820 -0.00091 -0.00376
F20 -0.00052 0.00031 -0.00241
F21 -0.00025 -0.00148 -0.00068
F22 0.00065 -0.00056 -0.00243
F23 0.00047 -0.00027 -0.00323
F24 -0.00178 0.00180 -0.00361
Al1 0.00010 0.00029 0.00407
Al2 0.00075 -0.00097 0.00406
Al3 0.00011 -0.00185 0.00403
Al4 0.00007 -0.00210 0.00943
Dy1 0.00081 0.00208 0.00421
Dy2 0.00032 0.00057 0.00636
Dy3 0.00155 -0.00054 -0.02914
Dy4 0.00634 0.00832 -0.03476
Dy5 0.00000 0.00272 -0.00863
Dy6 -0.00059 0.00169 0.00591
Dy7 -0.00075 0.00091 0.00966
Dy8 -0.00093 -0.00026 -0.00218
Dy9 0.00117 -0.00165 0.00872
Dy10 -0.00325 0.00755 -0.02203

F2 moved by 0.01500 0.00001 -0.00003; energy -103969.032239
N1 -0.00072 -0.00076 0.00271
N2 -0.00052 -0.00161 0.00143
N3 -0.00003 0.00043 0.00288
N4 -0.00053 0.00036 0.00139
N5 0.00010 0.00101 0.00272
N6 0.00017 0.00003 0.00171
F1 0.01413 0.00527 -0.00909
F2 -0.13708 0.01128 -0.07709
F3 0.00162 -0.00033 -0.00125
F4 -0.00203 0.00018 -0.00180
F5 0.00493 -0.00241 0.00928
F6 -0.00345 -0.00067 0.00256
F7 0.02365 -0.00478 -0.01284
F8 -0.00027 0.00028 -0.00154
F9 -0.00022 -0.00002 0.00135
F10 0.00522 -0.00377 0.01013
F11 -0.00469 -0.00737 -0.00409
F12 0.00067 -0.00003 -0.00094
F13 0.00027 0.00347 0.00705
F14 0.00055 0.00022 0.00175
F15 -0.00304 0.00756 0.00454
F16 -0.00006 0.00048 -0.00051
F17 0.00603 -0.00884 0.00737
F18 0.01234 0.00641 0.00032
F19 -0.00407 -0.00143 0.00191
F20 0.00044 -0.00076 0.00169
F21 0.00087 -0.00045 -0.00191
F22 -0.00068 0.00058 0.00124
F23 0.00022 0.00020 0.00201
F24 0.00027 -0.00013 0.00103
Al1 0.00073 -0.00022 -0.00174
Al2 0.00017 0.00034 -0.00199
Al3 -0.00028 0.00077 -0.00215
Al4 0.00031 0.00110 -0.00424
Dy1 0.00207 -0.00129 -0.00369
Dy2 0.00002 -0.00110 -0.00297
Dy3 0.05069 -0.03143 0.03074
Dy4 0.03676 0.02807 0.03668
Dy5 -0.00352 -0.00301 0.00723
Dy6 0.00134 0.00128 -0.00250
Dy7 0.00195 -0.00057 -0.00634
Dy8 -0.00309 -0.00193 -0.00246
Dy9 -0.00178 0.00210 -0.00248
Dy10 0.00050 0.00150 0.00191

F2 moved by -0.01500 -0.00001 0.00003; energy -103969.032229
N1 -0.00099 -0.00036 -0.00240
N2 -0.00121 0.00051 -0.00174
N3 -0.00049 0.00067 -0.00162
N4 0.00004 0.00076 -0.00269
N5 -0.00013 -0.00071 -0.00210
N6 -0.00019 0.00025 -0.00233
F1 -0.01428 -0.00512 0.00895
F2 0.13936 -0.01620 0.07662
F3 -0.00173 0.00038 0.00158
F4 0.00211 -0.00030 0.00191
F5 -0.00483 0.00231 -0.00877
F6 0.00340 0.00072 -0.00228
F7 -0.02386 0.00472 0.01294
F8 0.00014 -0.00025 0.00164
F9 0.00001 -0.00004 -0.00136
F10 -0.00556 0.00381 -0.01035
F11 0.00489 0.00748 0.00428
F12 -0.00070 0.00012 0.00059
F13 -0.00022 -0.00335 -0.00734
F14 -0.00053 -0.00005 -0.00149
F15 0.00297 -0.00748 -0.00430
F16 0.00013 -0.00055 0.00014
F17 -0.00596 0.00901 -0.00739
F18 -0.01255 -0.00667 -0.00056
F19 0.00408 0.00109 -0.00209
F20 -0.00047 0.00046 -0.00147
F21 -0.00105 0.00070 0.00185
F22 0.00053 -0.00033 -0.00115
F23 0.00034 -0.00019 -0.00208
F24 0.00029 0.00014 -0.00095
Al1 0.00016 0.00074 0.00203
Al2 0.00071 0.00017 0.00168
Al3 0.00009 -0.00111 0.00186
Al4 -0.00050 -0.00147 0.00460
Dy1 -0.00184 -0.00001 0.00314
Dy2 0.00024 -0.00020 0.00346
Dy3 -0.05469 0.03479 -0.03217
Dy4 -0.03487 -0.02649 -0.03438
Dy5 0.00320 0.00264 -0.00692
Dy6 -0.00123 -0.00112 0.00129
Dy7 -0.00149 0.00074 0.00600
Dy8 0.00352 0.00210 0.00278
Dy9 0.00262 -0.00140 0.00269
Dy10 0.00049 -0.00089 -0.00213

F2 moved by 0.00233 0.01482 0.00002; energy -103969.032538
N1 -0.00100 -0.00070 0.00071
N2 -0.00029 0.00070 -0.00002
N3 -0.00042 0.00031 0.00049
N4 -0.00012 0.00025 -0.00074
N5 0.00003 0.00033 0.00111
N6 -0.00001 0.00023 0.00084
F1 0.00399 0.00517 -0.00269
F2 -0.00872 -0.09762 -0.02834
F3 -0.00016 0.00186 -0.00002
F4 0.00046 0.00625 -0.00245
F5 0.00314 -0.00199 0.00790
F6 -0.00153 -0.00195 0.00127
F7 0.00458 -0.00431 -0.00154
F8 0.00069 0.00063 -0.00232
F9 0.00002 -0.00024 -0.00052
F10 -0.00089 0.00121 -0.00340
F11 -0.00701 0.02246 0.00063
F12 -0.00006 0.00249 0.00008
F13 0.00159 -0.00206 0.00234
F14 0.00015 0.00080 0.00016
F15 -0.00027 0.00417 0.00209
F16 0.00050 0.00309 0.00072
F17 -0.00437 -0.00139 -0.00518
F18 0.00571 -0.00046 0.00226
F19 0.00050 0.00133 -0.00409
F20 -0.00025 -0.00040 -0.00048
F21 -0.00088 -0.00053 0.00265
F22 -0.00034 0.00048 0.00041
F23 0.00033 0.00002 0.00082
F24 0.00004 0.00047 0.00042
Al1 0.00064 -0.00002 -0.00041
Al2 0.00029 -0.00017 -0.00080
Al3 -0.00011 0.00003 -0.00007
Al4 -0.00008 -0.00068 0.00129
Dy1 0.00016 0.00178 -0.00170
Dy2 0.00015 -0.00069 -0.00015
Dy3 -0.03675 0.03719 -0.01560
Dy4 0.04461 0.04842 0.04269
Dy5 -0.00557 -0.01554 0.00206
Dy6 0.00096 -0.00480 0.00423
Dy7 0.00135 -0.00045 -0.00288
Dy8 -0.00034 -0.00253 -0.00397
Dy9 -0.00091 0.00350 0.00055
Dy10 0.00021 -0.00660 0.00162

F2 moved by -0.00233 -0.01482 -0.00002; energy -103969.032543
N1 -0.00070 -0.00042 -0.00038
N2 -0.00143 -0.00184 -0.00029
N3 -0.00008 0.00080 0.00080
N4 -0.00038 0.00087 -0.00053
N5 -0.00006 -0.00002 -0.00049
N6 0.00000 0.00005 -0.00146
F1 -0.00398 -0.00514 0.00251
F2 0.00742 0.09675 0.02622
F3 0.00003 -0.00182 0.00039
F4 -0.00036 -0.00660 0.00267
F5 -0.00304 0.00193 -0.00738
F6 0.00151 0.00203 -0.00096
F7 -0.00435 0.00410 0.00132
F8 -0.00085 -0.00061 0.00249
F9 -0.00023 0.00019 0.00053
F10 0.00070 -0.00125 0.00347
F11 0.00683 -0.02163 -0.00048
F12 0.00002 -0.00243 -0.00047
F13 -0.00158 0.00229 -0.00255
F14 -0.00013 -0.00064 0.00011
F15 0.00028 -0.00429 -0.00192
F16 -0.00046 -0.00320 -0.00116
F17 0.00445 0.00173 0.00503
F18 -0.00582 0.00048 -0.00249
F19 -0.00056 -0.00165 0.00386
F20 0.00023 0.00010 0.00071
F21 0.00073 0.00081 -0.00272
F22 0.00020 -0.00023 -0.00031
F23 0.00023 0.00000 -0.00088
F24 0.00053 -0.00045 -0.00035
Al1 0.00025 0.00053 0.00070
Al2 0.00059 0.00069 0.00048
Al3 -0.00008 -0.00036 -0.00024
Al4 -0.00010 0.00037 -0.00102
Dy1 0.00009 -0.00310 0.00115
Dy2 0.00011 -0.00062 0.00062
Dy3 0.03586 -0.03721 0.01641
Dy4 -0.04280 -0.04821 -0.04076
Dy5 0.00551 0.01521 -0.00177
Dy6 -0.00090 0.00504 -0.00558
Dy7 -0.00091 0.00061 0.00256
Dy8 0.00078 0.00265 0.00432
Dy9 0.00179 -0.00284 -0.00039
Dy10 0.00067 0.00736 -0.00177

F2 moved by 0.00071 0.00432 0.01435; energy -103969.032435
N1 -0.00044 -0.00055 0.00533
N2 -0.00061 -0.00037 0.00254
N3 -0.00044 0.00003 0.00385
N4 -0.00014 -0.00018 0.00267
N5 0.00031 0.00196 0.00507
N6 -0.00017 0.00012 0.00362
F1 0.00732 0.00005 -0.01058
F2 -0.07828 -0.04445 -0.09964
F3 0.00127 0.00056 -0.00141
F4 -0.00082 0.00072 -0.00345
F5 0.00348 -0.00209 0.00974
F6 -0.00270 0.00030 0.01000
F7 0.00577 -0.00074 -0.01019
F8 -0.00061 -0.00155 -0.00050
F9 -0.00013 -0.00013 0.00248
F10 0.00143 -0.00166 0.00381
F11 -0.00476 0.00572 -0.00698
F12 -0.00072 0.00070 -0.00191
F13 0.00416 0.00200 0.00891
F14 0.00074 0.00029 0.00253
F15 -0.00186 0.00667 0.00434
F16 0.00082 0.00180 -0.00180
F17 0.00557 -0.00868 0.00295
F18 0.00491 0.00386 -0.00346
F19 -0.00166 -0.00529 0.00426
F20 0.00018 -0.00111 0.00219
F21 -0.00269 0.00180 0.00531
F22 -0.00092 0.00098 0.00219
F23 0.00010 0.00051 0.00322
F24 0.00019 -0.00015 0.00202
Al1 0.00090 -0.00094 -0.00336
Al2 0.00004 -0.00012 -0.00366
Al3 -0.00033 0.00141 -0.00376
Al4 0.00006 0.00021 -0.00343
Dy1 0.00105 0.00035 -0.01015
Dy2 0.00004 -0.00103 -0.00513
Dy3 0.00820 -0.00197 0.02899
Dy4 0.04959 0.04599 0.06539
Dy5 -0.00178 -0.00414 0.01152
Dy6 0.00016 0.00166 -0.00234
Dy7 0.00124 -0.00215 -0.01044
Dy8 -0.00064 -0.00529 -0.00369
Dy9 0.00009 0.00346 -0.00790
Dy10 0.00210 0.00146 0.00087

F2 moved by -0.00071 -0.00432 -0.01435; energy -103969.032459
N1 -0.00126 -0.00057 -0.00498
N2 -0.00112 -0.00078 -0.00281
N3 -0.00006 0.00108 -0.00255
N4 -0.00036 0.00130 -0.00394
N5 -0.00034 -0.00165 -0.00443
N6 0.00015 0.00015 -0.00423
F1 -0.00753 -0.00007 0.01038
F2 0.07426 0.04155 0.09628
F3 -0.00137 -0.00050 0.00173
F4 0.00090 -0.00086 0.00357
F5 -0.00340 0.00199 -0.00921
F6 0.00264 -0.00021 -0.00945
F7 -0.00541 0.00046 0.00986
F8 0.00046 0.00155 0.00058
F9 -0.00007 0.00007 -0.00248
F10 -0.00160 0.00159 -0.00368
F11 0.00483 -0.00556 0.00704
F12 0.00070 -0.00063 0.00157
F13 -0.00430 -0.00183 -0.00933
F14 -0.00072 -0.00011 -0.00227
F15 0.00183 -0.00665 -0.00413
F16 -0.00077 -0.00189 0.00143
F17 -0.00545 0.00885 -0.00313
F18 -0.00492 -0.00389 0.00333
F19 0.00162 0.00505 -0.00448
F20 -0.00021 0.00080 -0.00197
F21 0.00261 -0.00158 -0.00545
F22 0.00077 -0.00072 -0.00209
F23 0.00045 -0.00049 -0.00328
F24 0.00038 0.00016 -0.00193
Al1 0.00000 0.00146 0.00364
Al2 0.00085 0.00065 0.00333
Al3 0.00014 -0.00173 0.00345
Al4 -0.00024 -0.00053 0.00367
Dy1 -0.00082 -0.00169 0.00965
Dy2 0.00022 -0.00028 0.00560
Dy3 -0.00847 0.00247 -0.02772
Dy4 -0.04571 -0.04344 -0.06248
Dy5 0.00153 0.00370 -0.01114
Dy6 -0.00007 -0.00147 0.00113
Dy7 -0.00080 0.00228 0.01005
Dy8 0.00108 0.00547 0.00394
Dy9 0.00081 -0.00272 0.00806
Dy10 -0.00120 -0.00075 -0.00111

F4 moved by 0.01500 0.00001 -0.00003; energy -103969.032206
N1 -0.00134 -0.00031 0.00079
N2 -0.00068 -0.00032 0.00102
N3 -0.00027 0.00073 0.00173
N4 -0.00020 0.00069 0.00051
N5 -0.00010 0.00011 0.00147
N6 -0.00003 -0.00047 0.00119
F1 0.00065 -0.00212 -0.00182
F2 -0.00212 0.00074 -0.00118
F3 0.02380 0.00068 -0.00411
F4 -0.14058 0.00706 -0.02351
F5 0.00026 0.00020 0.00036
F6 -0.00077 -0.00027 0.00001
F7 0.00161 -0.00038 -0.00127
F8 0.00567 -0.01413 -0.02272
F9 -0.00345 0.00200 0.00276
F10 0.00005 -0.00006 0.00053
F11 0.00453 0.01268 0.00342
F12 0.01124 0.00159 0.00077
F13 -0.00044 -0.00015 0.00103
F14 0.00061 -0.00388 0.00378
F15 -0.00564 -0.00022 -0.00143
F16 0.00175 0.00003 0.01604
F17 0.00992 0.01031 0.00212
F18 0.00132 -0.00595 0.00374
F19 -0.00051 0.00024 0.00076
F20 0.00389 0.00141 0.00186
F21 0.00051 -0.00017 0.00039
F22 0.00000 0.00001 0.00040
F23 0.00044 0.00000 0.00038
F24 0.00024 -0.00004 0.00159
Al1 0.00052 0.00046 -0.00099
Al2 0.00034 0.00052 -0.00109
Al3 -0.00021 -0.00077 -0.00199
Al4 -0.00002 -0.00063 -0.00086
Dy1 0.00033 -0.00039 -0.00201
Dy2 -0.00075 -0.00038 -0.00243
Dy3 -0.00138 0.00000 -0.00037
Dy4 0.00214 -0.00123 0.00235
Dy5 0.07392 -0.01365 0.01079
Dy6 0.01274 0.00289 0.00572
Dy7 0.00130 0.00149 -0.00144
Dy8 -0.00262 0.00054 -0.00392
Dy9 -0.00085 0.00131 0.00288
Dy10 0.00420 -0.00016 0.00275

F4 moved by -0.01500 -0.00001 0.00003; energy -103969.032163
N1 -0.00036 -0.00080 -0.00049
N2 -0.00107 -0.00082 -0.00136
N3 -0.00024 0.00038 -0.00047
N4 -0.00030 0.00043 -0.00181
N5 0.00007 0.00019 -0.00088
N6 0.00001 0.00075 -0.00184
F1 -0.00084 0.00215 0.00171
F2 0.00202 -0.00077 0.00085
F3 -0.02374 -0.00088 0.00496
F4 0.14898 -0.00838 0.02394
F5 -0.00023 -0.00024 0.00007
F6 0.00076 0.00037 0.00035
F7 -0.00154 0.00019 0.00114
F8 -0.00569 0.01439 0.02320
F9 0.00322 -0.00205 -0.00275
F10 -0.00027 0.00003 -0.00053
F11 -0.00444 -0.01268 -0.00334
F12 -0.01131 -0.00162 -0.00153
F13 0.00046 0.00033 -0.00128
F14 -0.00060 0.00408 -0.00356
F15 0.00567 0.00041 0.00138
F16 -0.00151 -0.00012 -0.01663
F17 -0.00989 -0.00976 -0.00209
F18 -0.00130 0.00608 -0.00404
F19 0.00049 -0.00053 -0.00099
F20 -0.00400 -0.00175 -0.00168
F21 -0.00066 0.00043 -0.00048
F22 -0.00012 0.00024 -0.00032
F23 0.00012 0.00002 -0.00046
F24 0.00033 0.00006 -0.00153
Al1 0.00036 0.00005 0.00130
Al2 0.00055 0.00000 0.00079
Al3 0.00003 0.00043 0.00170
Al4 -0.00017 0.00030 0.00117
Dy1 -0.00009 -0.00092 0.00153
Dy2 0.00102 -0.00092 0.00296
Dy3 0.00142 0.00023 0.00166
Dy4 -0.00229 0.00070 -0.00269
Dy5 -0.08334 0.01422 -0.01133
Dy6 -0.01223 -0.00261 -0.00636
Dy7 -0.00089 -0.00136 0.00120
Dy8 0.00302 -0.00041 0.00435
Dy9 0.00175 -0.00063 -0.00270
Dy10 -0.00319 0.00083 -0.00309

F4 moved by 0.00233 0.01482 0.00002; energy -103969.032895
N1 -0.00013 0.00018 0.00106
N2 -0.00144 -0.00099 0.00086
N3 -0.00013 0.00059 0.00130
N4 -0.00032 0.00061 0.00000
N5 -0.00005 0.00011 0.00037
N6 -0.00008 -0.00019 0.00018
F1 -0.00190 0.00395 0.00169
F2 -0.00016 0.00658 -0.00148
F3 -0.00110 -0.00329 -0.00118
F4 -0.01508 -0.04796 -0.01198
F5 -0.00082 0.00162 -0.00002
F6 0.00060 0.00208 0.00030
F7 0.00000 0.00167 -0.00103
F8 -0.01266 0.00294 0.01395
F9 -0.00035 0.00036 0.00147
F10 -0.00025 0.00008 0.00075
F11 0.01066 0.01036 0.00488
F12 -0.00009 -0.00166 -0.00032
F13 -0.00025 0.00044 0.00010
F14 -0.00015 -0.00327 0.00216
F15 0.00032 0.01525 -0.01964
F16 0.00070 -0.00485 0.00153
F17 0.00868 0.00818 0.00428
F18 -0.00024 -0.00061 -0.00030
F19 0.00000 0.00040 0.00071
F20 0.00006 -0.00003 0.00116
F21 0.00014 0.00015 -0.00033
F22 0.00043 -0.00017 -0.00049
F23 0.00004 0.00026 0.00040
F24 0.00041 -0.00014 0.00051
Al1 0.00045 0.00008 -0.00041
Al2 0.00042 0.00046 -0.00079
Al3 -0.00009 -0.00028 -0.00133
Al4 -0.00007 -0.00050 -0.00068
Dy1 0.00020 -0.00093 -0.00073
Dy2 -0.00032 -0.00007 -0.00078
Dy3 0.00145 -0.00646 0.00021
Dy4 -0.00031 -0.01577 0.00059
Dy5 0.00434 0.01471 0.00242
Dy6 0.00462 0.01727 0.00751
Dy7 0.00023 -0.00138 0.00276
Dy8 -0.00015 0.00102 0.00019
Dy9 0.00034 -0.00295 -0.00324
Dy10 0.00204 0.00216 -0.00658

F4 moved by -0.00233 -0.01482 -0.00002; energy -103969.032895
N1 -0.00158 -0.00131 -0.00074
N2 -0.00028 -0.00013 -0.00117
N3 -0.00037 0.00052 -0.00003
N4 -0.00017 0.00051 -0.00130
N5 0.00002 0.00019 0.00025
N6 0.00006 0.00047 -0.00081
F1 0.00181 -0.00402 -0.00188
F2 0.00004 -0.00642 0.00109
F3 0.00094 0.00340 0.00149
F4 0.01479 0.04847 0.01174
F5 0.00088 -0.00168 0.00047
F6 -0.00063 -0.00201 0.00008
F7 0.00008 -0.00186 0.00090
F8 0.01242 -0.00311 -0.01374
F9 0.00016 -0.00044 -0.00151
F10 0.00003 -0.00009 -0.00076
F11 -0.01096 -0.01034 -0.00487
F12 0.00008 0.00175 0.00003
F13 0.00025 -0.00027 -0.00036
F14 0.00017 0.00345 -0.00190
F15 -0.00037 -0.01565 0.02043
F16 -0.00059 0.00478 -0.00176
F17 -0.00837 -0.00776 -0.00427
F18 0.00024 0.00051 0.00013
F19 -0.00002 -0.00068 -0.00096
F20 -0.00015 -0.00030 -0.00097
F21 -0.00027 0.00009 0.00024
F22 -0.00058 0.00043 0.00059
F23 0.00052 -0.00025 -0.00047
F24 0.00015 0.00016 -0.00043
Al1 0.00044 0.00043 0.00071
Al2 0.00046 0.00006 0.00049
Al3 -0.00010 -0.00004 0.00105
Al4 -0.00011 0.00017 0.00099
Dy1 0.00004 -0.00038 0.00025
Dy2 0.00059 -0.00124 0.00130
Dy3 -0.00133 0.00671 0.00113
Dy4 0.00005 0.01543 -0.00098
Dy5 -0.00390 -0.01516 -0.00213
Dy6 -0.00461 -0.01717 -0.00913
Dy7 0.00020 0.00153 -0.00311
Dy8 0.00056 -0.00083 0.00011
Dy9 0.00056 0.00367 0.00341
Dy10 -0.00115 -0.00155 0.00643

F4 moved by 0.00071 0.00432 0.01435; energy -103969.032201
N1 -0.00016 0.00055 0.00481
N2 -0.00218 -0.00087 0.00607
N3 0.00002 0.00103 0.00452
N4 -0.00039 0.00075 0.00332
N5 0.00018 0.00062 0.00460
N6 -0.00048 -0.00188 0.00493
F1 -0.00151 0.00521 -0.00104
F2 -0.00187 -0.00031 -0.00331
F3 0.01199 -0.00152 -0.00998
F4 -0.02839 -0.02227 -0.14209
F5 -0.00023 0.00018 -0.00073
F6 0.00058 0.00117 -0.00052
F7 0.00118 0.00119 -0.00371
F8 -0.02428 0.01685 0.01669
F9 -0.00326 0.00260 0.00660
F10 -0.00047 0.00050 0.00247
F11 0.00741 0.00928 -0.00035
F12 -0.00619 0.00003 0.00409
F13 -0.00047 -0.00063 0.00183
F14 0.00075 -0.00725 0.00748
F15 -0.00183 -0.01652 0.00355
F16 0.01825 -0.00298 0.02725
F17 0.00810 0.00906 -0.00407
F18 0.00077 -0.00223 -0.00074
F19 0.00036 0.00153 0.00180
F20 0.00717 0.00368 0.00621
F21 0.00082 -0.00125 0.00187
F22 -0.00031 -0.00040 0.00171
F23 -0.00001 0.00067 0.00273
F24 0.00050 -0.00056 0.00459
Al1 0.00099 0.00007 -0.00448
Al2 -0.00023 0.00143 -0.00465
Al3 -0.00040 -0.00057 -0.00617
Al4 0.00020 -0.00242 -0.00400
Dy1 0.00013 0.00004 -0.00605
Dy2 -0.00121 0.00065 -0.00789
Dy3 -0.00025 -0.00300 0.00171
Dy4 0.00033 -0.00505 0.01337
Dy5 -0.00546 0.00494 0.03091
Dy6 0.01532 0.01475 0.07611
Dy7 0.00171 0.00253 -0.00533
Dy8 -0.00291 0.00435 -0.00920
Dy9 -0.00034 -0.00636 -0.00515
Dy10 0.00611 -0.00757 -0.01976

F4 moved by -0.00071 -0.00432 -0.01435; energy -103969.032231
N1 -0.00154 -0.00165 -0.00448
N2 0.00047 -0.00025 -0.00635
N3 -0.00052 0.00008 -0.00321
N4 -0.00011 0.00036 -0.00457
N5 -0.00021 -0.00032 -0.00396
N6 0.00046 0.00214 -0.00551
F1 0.00140 -0.00527 0.00094
F2 0.00174 0.00028 0.00297
F3 -0.01192 0.00154 0.01005
F4 0.02684 0.02116 0.13607
F5 0.00027 -0.00023 0.00111
F6 -0.00058 -0.00108 0.00083
F7 -0.00108 -0.00138 0.00355
F8 0.02342 -0.01640 -0.01625
F9 0.00297 -0.00260 -0.00653
F10 0.00026 -0.00053 -0.00242
F11 -0.00742 -0.00900 0.00059
F12 0.00637 0.00009 -0.00433
F13 0.00046 0.00082 -0.00203
F14 -0.00074 0.00721 -0.00709
F15 0.00178 0.01630 -0.00353
F16 -0.01894 0.00310 -0.02851
F17 -0.00791 -0.00864 0.00377
F18 -0.00076 0.00210 0.00065
F19 -0.00041 -0.00183 -0.00199
F20 -0.00700 -0.00385 -0.00587
F21 -0.00096 0.00150 -0.00191
F22 0.00018 0.00064 -0.00163
F23 0.00057 -0.00065 -0.00280
F24 0.00007 0.00057 -0.00451
Al1 -0.00010 0.00044 0.00477
Al2 0.00111 -0.00090 0.00432
Al3 0.00022 0.00022 0.00581
Al4 -0.00038 0.00208 0.00426
Dy1 0.00012 -0.00134 0.00548
Dy2 0.00143 -0.00193 0.00830
Dy3 0.00031 0.00325 -0.00053
Dy4 -0.00052 0.00462 -0.01359
Dy5 0.00533 -0.00542 -0.03068
Dy6 -0.01273 -0.01391 -0.07066
Dy7 -0.00125 -0.00234 0.00507
Dy8 0.00337 -0.00423 0.00940
Dy9 0.00121 0.00696 0.00540
Dy10 -0.00529 0.00830 0.01964

F5 moved by 0.01500 0.00001 -0.00003; energy -103969.032257
N1 0.00863 0.00762 0.00621
N2 -0.00133 -0.00001 0.00087
N3 -0.00002 -0.00030 0.00185
N4 -0.00035 -0.00036 0.00082
N5 -0.00134 0.00085 -0.00605
N6 -0.00023 0.00041 0.00064
F1 -0.00270 -0.00168 0.00273
F2 0.00484 0.00239 0.00249
F3 -0.00016 0.00052 -0.00051
F4 0.00030 -0.00099 0.00007
F5 -0.13507 0.07088 -0.02041
F6 0.03178 0.00581 -0.00113
F7 0.00154 0.00034 -0.01932
F8 0.00136 -0.00292 -0.00390
F9 0.00682 -0.00639 0.00215
F10 -0.00022 0.00002 0.00088
F11 0.00128 -0.00032 0.00068
F12 -0.00016 -0.00017 0.00012
F13 0.00009 -0.00001 0.00026
F14 -0.00249 -0.00122 -0.00016
F15 0.00723 -0.01702 0.00499
F16 0.00014 -0.00007 0.00006
F17 -0.00230 0.00514 0.00138
F18 -0.00010 -0.00029 -0.00020
F19 0.00020 -0.00016 0.00029
F20 -0.00440 -0.00277 -0.00048
F21 -0.00021 0.00009 0.00028
F22 0.00664 -0.00306 0.00123
F23 -0.00573 0.00072 0.00545
F24 0.00047 0.00031 0.00075
Al1 -0.00050 -0.00236 -0.00181
Al2 0.00211 -0.00207 -0.00223
Al3 -0.00063 0.00074 -0.00358
Al4 0.00009 -0.00048 -0.00112
Dy1 -0.00004 0.00125 -0.00091
Dy2 -0.00010 0.00122 -0.00009
Dy3 -0.00201 0.00010 0.00125
Dy4 0.01928 -0.00545 0.01522
Dy5 -0.00039 0.00117 0.00129
Dy6 0.00076 0.00310 0.00384
Dy7 0.02901 -0.01459 -0.01219
Dy8 0.00030 -0.00008 -0.00076
Dy9 0.03718 -0.04076 0.02101
Dy10 0.00044 0.00091 -0.00194

F5 moved by -0.01500 -0.00001 0.00003; energy -103969.032252
N1 -0.01025 -0.00867 -0.00578
N2 -0.00040 -0.00113 -0.00116
N3 -0.00047 0.00141 -0.00055
N4 -0.00017 0.00146 -0.00207
N5 0.00138 -0.00052 0.00680
N6 0.00020 -0.00013 -0.00125
F1 0.00257 0.00170 -0.00285
F2 -0.00489 -0.00229 -0.00277
F3 0.00003 -0.00049 0.00086
F4 -0.00020 0.00080 0.00007
F5 0.13583 -0.06966 0.01897
F6 -0.03258 -0.00588 0.00129
F7 -0.00157 -0.00052 0.01906
F8 -0.00151 0.00287 0.00393
F9 -0.00686 0.00619 -0.00213
F10 0.00000 -0.00005 -0.00084
F11 -0.00122 0.00056 -0.00052
F12 0.00013 0.00025 -0.00047
F13 -0.00009 0.00019 -0.00047
F14 0.00254 0.00128 0.00033
F15 -0.00723 0.01723 -0.00498
F16 -0.00009 -0.00001 -0.00043
F17 0.00244 -0.00468 -0.00148
F18 0.00010 0.00024 0.00005
F19 -0.00024 -0.00013 -0.00049
F20 0.00426 0.00248 0.00066
F21 0.00008 0.00016 -0.00034
F22 -0.00681 0.00335 -0.00116
F23 0.00623 -0.00068 -0.00587
F24 0.00010 -0.00030 -0.00065
Al1 0.00142 0.00285 0.00205
Al2 -0.00126 0.00265 0.00197
Al3 0.00041 -0.00104 0.00321
Al4 -0.00027 0.00013 0.00140
Dy1 0.00029 -0.00258 0.00035
Dy2 0.00040 -0.00251 0.00060
Dy3 0.00209 0.00014 -0.00007
Dy4 -0.02001 0.00507 -0.01681
Dy5 0.00023 -0.00156 -0.00095
Dy6 -0.00079 -0.00283 -0.00501
Dy7 -0.03073 0.01607 0.01389
Dy8 0.00012 0.00023 0.00101
Dy9 -0.03367 0.03858 -0.01907
Dy10 0.00046 -0.00023 0.00168

F5 moved by 0.00233 0.01482 0.00002; energy -103969.032726
N1 -0.00572 -0.00835 -0.00552
N2 -0.00068 -0.00080 -0.00052
N3 -0.00044 0.00145 0.00024
N4 0.00005 0.00152 -0.00116
N5 0.00003 -0.00072 0.00318
N6 0.00010 -0.00049 -0.00027
F1 -0.00046 -0.00027 -0.00001
F2 -0.00159 -0.00116 -0.00125
F3 0.00044 0.00318 -0.00089
F4 0.00030 0.00138 -0.00022
F5 0.04786 -0.08086 0.00818
F6 0.00589 -0.00436 0.00172
F7 0.00035 -0.00487 -0.00134
F8 -0.00112 0.00252 0.00199
F9 -0.00272 0.00376 -0.00145
F10 -0.00014 0.00001 -0.00025
F11 -0.00011 0.00012 -0.00060
F12 -0.00001 0.00020 -0.00025
F13 -0.00004 0.00005 -0.00022
F14 -0.00062 0.01136 0.00504
F15 -0.01378 0.01538 -0.00752
F16 0.00001 -0.00001 -0.00034
F17 0.00443 0.01140 0.00964
F18 -0.00036 -0.00030 0.00014
F19 0.00005 -0.00010 -0.00028
F20 0.00093 0.00786 -0.00205
F21 -0.00001 0.00014 -0.00003
F22 -0.00090 0.00270 0.00129
F23 -0.00006 -0.00574 -0.00680
F24 0.00021 -0.00023 -0.00041
Al1 0.00063 0.00237 0.00114
Al2 -0.00033 0.00197 0.00051
Al3 -0.00013 -0.00161 0.00211
Al4 -0.00018 -0.00016 0.00066
Dy1 0.00016 -0.00144 -0.00030
Dy2 -0.00103 -0.00528 -0.00227
Dy3 0.00024 0.00050 0.00152
Dy4 0.00464 0.01337 0.00529
Dy5 0.00080 -0.00385 -0.00006
Dy6 -0.00258 -0.01472 0.00011
Dy7 -0.00495 0.01528 0.00120
Dy8 0.00024 0.00017 0.00020
Dy9 -0.02975 0.03850 -0.01057
Dy10 0.00034 0.00016 0.00040

F5 moved by -0.00233 -0.01482 -0.00002; energy -103969.032727
N1 0.00405 0.00727 0.00593
N2 -0.00105 -0.00033 0.00022
N3 -0.00007 -0.00034 0.00106
N4 -0.00054 -0.00040 -0.00011
N5 -0.00006 0.00102 -0.00258
N6 -0.00013 0.00075 -0.00034
F1 0.00030 0.00024 -0.00009
F2 0.00153 0.00126 0.00093
F3 -0.00054 -0.00312 0.00121
F4 -0.00022 -0.00157 0.00035
F5 -0.04882 0.08102 -0.00846
F6 -0.00584 0.00452 -0.00142
F7 -0.00036 0.00466 0.00141
F8 0.00097 -0.00250 -0.00189
F9 0.00249 -0.00381 0.00145
F10 -0.00008 -0.00003 0.00027
F11 0.00017 0.00012 0.00074
F12 -0.00002 -0.00013 -0.00012
F13 0.00004 0.00014 -0.00001
F14 0.00059 -0.01089 -0.00459
F15 0.01337 -0.01519 0.00748
F16 0.00004 -0.00007 -0.00006
F17 -0.00449 -0.01138 -0.01014
F18 0.00037 0.00027 -0.00032
F19 -0.00009 -0.00020 0.00007
F20 -0.00093 -0.00833 0.00235
F21 -0.00013 0.00011 -0.00005
F22 0.00082 -0.00248 -0.00118
F23 0.00062 0.00582 0.00651
F24 0.00036 0.00025 0.00049
Al1 0.00026 -0.00187 -0.00086
Al2 0.00122 -0.00142 -0.00080
Al3 -0.00006 0.00129 -0.00243
Al4 0.00000 -0.00018 -0.00038
Dy1 0.00009 0.00014 -0.00022
Dy2 0.00126 0.00400 0.00269
Dy3 -0.00015 -0.00026 -0.00030
Dy4 -0.00473 -0.01377 -0.00529
Dy5 -0.00102 0.00346 0.00044
Dy6 0.00271 0.01493 -0.00134
Dy7 0.00528 -0.01517 -0.00144
Dy8 0.00019 -0.00002 0.00009
Dy9 0.03206 -0.03833 0.01133
Dy10 0.00056 0.00054 -0.00062

F5 moved by 0.00071 0.00432 0.01435; energy -103969.032127
N1 -0.00276 -0.00539 0.00085
N2 -0.00156 -0.00139 0.00647
N3 -0.00028 0.00029 0.00306
N4 -0.00017 0.00018 0.00161
N5 -0.00012 0.00221 0.00671
N6 0.00038 0.00049 0.00428
F1 -0.00216 -0.00435 0.00672
F2 0.00805 0.00561 0.00667
F3 0.00038 -0.00001 -0.00200
F4 0.00026 0.00008 -0.00084
F5 -0.00346 -0.01255 -0.15523
F6 0.00920 0.00057 -0.00985
F7 -0.01513 -0.00066 0.02660
F8 -0.00037 -0.00084 -0.00428
F9 0.00218 -0.00259 -0.00148
F10 0.00051 -0.00106 0.00439
F11 0.00092 -0.00256 0.00133
F12 0.00033 -0.00042 0.00258
F13 -0.00036 0.00165 0.00399
F14 -0.00071 0.01015 -0.00079
F15 0.00325 -0.00737 -0.00782
F16 -0.00021 0.00014 0.00211
F17 0.00436 0.01736 0.00452
F18 0.00021 0.00212 0.00291
F19 -0.00128 -0.00066 0.00330
F20 -0.00152 -0.00101 -0.00319
F21 0.00024 0.00026 0.00266
F22 -0.00504 0.00605 -0.00193
F23 0.00070 -0.00542 0.04077
F24 0.00050 -0.00076 0.00266
Al1 0.00076 0.00095 -0.00345
Al2 0.00034 -0.00290 -0.00991
Al3 -0.00011 0.00173 -0.00139
Al4 -0.00005 0.00082 -0.00487
Dy1 0.00041 -0.00198 -0.00705
Dy2 -0.00003 -0.00381 -0.00224
Dy3 0.00018 0.00150 -0.01337
Dy4 0.01254 -0.00297 0.04311
Dy5 0.00110 -0.00148 -0.00044
Dy6 -0.00167 -0.00463 0.01378
Dy7 -0.01955 0.01258 0.03514
Dy8 -0.00076 -0.00092 -0.00825
Dy9 0.00925 -0.00235 0.02108
Dy10 0.00124 0.00332 -0.00892

F5 moved by -0.00071 -0.00432 -0.01435; energy -103969.032110
N1 0.00096 0.00415 -0.00068
N2 -0.00017 0.00026 -0.00679
N3 -0.00023 0.00082 -0.00182
N4 -0.00031 0.00094 -0.00294
N5 0.00006 -0.00192 -0.00613
N6 -0.00039 -0.00020 -0.00494
F1 0.00208 0.00441 -0.00693
F2 -0.00834 -0.00573 -0.00715
F3 -0.00052 0.00003 0.00240
F4 -0.00017 -0.00027 0.00103
F5 0.00717 0.01175 0.15808
F6 -0.00919 -0.00050 0.01035
F7 0.01581 0.00052 -0.02752
F8 0.00021 0.00089 0.00447
F9 -0.00246 0.00262 0.00145
F10 -0.00073 0.00105 -0.00443
F11 -0.00090 0.00289 -0.00119
F12 -0.00035 0.00051 -0.00295
F13 0.00036 -0.00149 -0.00427
F14 0.00072 -0.00983 0.00106
F15 -0.00314 0.00720 0.00817
F16 0.00026 -0.00021 -0.00250
F17 -0.00442 -0.01753 -0.00479
F18 -0.00022 -0.00221 -0.00309
F19 0.00126 0.00037 -0.00356
F20 0.00152 0.00083 0.00340
F21 -0.00038 -0.00001 -0.00277
F22 0.00480 -0.00571 0.00198
F23 -0.00013 0.00505 -0.03945
F24 0.00006 0.00078 -0.00263
Al1 0.00012 -0.00040 0.00380
Al2 0.00056 0.00337 0.00959
Al3 -0.00007 -0.00210 0.00117
Al4 -0.00014 -0.00113 0.00520
Dy1 -0.00016 0.00066 0.00661
Dy2 0.00029 0.00247 0.00277
Dy3 -0.00006 -0.00129 0.01476
Dy4 -0.01495 0.00315 -0.04756
Dy5 -0.00132 0.00109 0.00068
Dy6 0.00177 0.00488 -0.01520
Dy7 0.01808 -0.01149 -0.03410
Dy8 0.00119 0.00108 0.00861
Dy9 -0.00821 0.00295 -0.02100
Dy10 -0.00034 -0.00269 0.00880

F6 moved by 0.01500 0.00001 -0.00003; energy -103969.032520
N1 -0.00872 -0.00272 -0.00848
N2 -0.00033 -0.00087 -0.00157
N3 -0.00032 0.00135 -0.00070
N4 -0.00009 0.00181 -0.00240
N5 -0.00073 -0.00059 0.00528
N6 0.00021 0.00020 -0.00163
F1 0.00265 0.00364 -0.00654
F2 -0.00351 -0.00099 -0.00249
F3 0.00063 -0.00013 0.00090
F4 -0.00072 0.00065 0.00049
F5 0.03264 0.00092 0.00807
F6 -0.09987 -0.04285 0.02324
F7 0.01128 -0.00195 0.00638
F8 0.00135 0.01058 0.00528
F9 -0.00209 0.00165 -0.00024
F10 -0.00002 0.00007 -0.00152
F11 -0.00095 0.00084 -0.00021
F12 0.00026 0.00037 -0.00062
F13 0.00001 -0.00007 -0.00095
F14 0.00143 0.00148 0.00089
F15 0.00248 0.01259 0.00063
F16 -0.00012 -0.00001 -0.00054
F17 0.00623 -0.00772 -0.00294
F18 0.00028 -0.00029 -0.00041
F19 -0.00005 -0.00006 -0.00091
F20 0.00813 0.00669 0.00253
F21 -0.00003 0.00016 -0.00067
F22 -0.00209 -0.00094 -0.00134
F23 0.00282 -0.00312 -0.00211
F24 0.00001 -0.00032 -0.00122
Al1 0.00130 0.00329 0.00279
Al2 -0.00071 0.00156 0.00156
Al3 0.00067 -0.00242 0.00122
Al4 -0.00047 0.00031 0.00195
Dy1 0.00027 -0.00221 0.00134
Dy2 -0.00082 -0.00236 0.00138
Dy3 0.00031 0.00037 0.00141
Dy4 0.00969 0.00126 -0.00419
Dy5 -0.00162 -0.00122 -0.00231
Dy6 0.00145 0.00058 -0.00551
Dy7 0.01946 0.00993 -0.00169
Dy8 0.00015 0.00033 0.00192
Dy9 0.01885 0.01118 -0.01892
Dy10 0.00071 -0.00096 0.00287

F6 moved by -0.01500 -0.00001 0.00003; energy -103969.032519
N1 0.00721 0.00167 0.00868
N2 -0.00140 -0.00025 0.00127
N3 -0.00019 -0.00025 0.00198
N4 -0.00039 -0.00070 0.00113
N5 0.00071 0.00090 -0.00469
N6 -0.00022 0.00007 0.00101
F1 -0.00275 -0.00356 0.00630
F2 0.00336 0.00101 0.00219
F3 -0.00074 0.00017 -0.00055
F4 0.00081 -0.00084 -0.00035
F5 -0.03177 -0.00077 -0.00750
F6 0.10002 0.04344 -0.02376
F7 -0.01129 0.00180 -0.00667
F8 -0.00140 -0.01066 -0.00521
F9 0.00194 -0.00171 0.00022
F10 -0.00019 -0.00009 0.00152
F11 0.00101 -0.00058 0.00038
F12 -0.00028 -0.00030 0.00026
F13 -0.00001 0.00024 0.00072
F14 -0.00144 -0.00134 -0.00063
F15 -0.00259 -0.01261 -0.00045
F16 0.00017 -0.00007 0.00015
F17 -0.00614 0.00791 0.00271
F18 -0.00028 0.00022 0.00023
F19 0.00002 -0.00023 0.00068
F20 -0.00833 -0.00715 -0.00234
F21 -0.00011 0.00009 0.00059
F22 0.00198 0.00116 0.00140
F23 -0.00231 0.00320 0.00212
F24 0.00056 0.00034 0.00127
Al1 -0.00041 -0.00277 -0.00249
Al2 0.00160 -0.00107 -0.00190
Al3 -0.00086 0.00206 -0.00152
Al4 0.00029 -0.00064 -0.00167
Dy1 -0.00002 0.00092 -0.00184
Dy2 0.00107 0.00111 -0.00091
Dy3 -0.00029 -0.00013 -0.00016
Dy4 -0.00857 -0.00124 0.00254
Dy5 0.00139 0.00084 0.00263
Dy6 -0.00128 -0.00042 0.00427
Dy7 -0.01877 -0.00926 0.00205
Dy8 0.00027 -0.00018 -0.00162
Dy9 -0.02055 -0.01192 0.02101
Dy10 0.00020 0.00161 -0.00305

F6 moved by 0.00233 0.01482 0.00002; energy -103969.032653
N1 -0.00546 -0.00914 -0.00743
N2 -0.00042 -0.00111 -0.00037
N3 -0.00048 0.00159 -0.00046
N4 -0.00003 0.00170 -0.00189
N5 -0.00121 0.00011 0.00856
N6 0.00005 -0.00051 -0.00059
F1 0.00073 0.00146 -0.00226
F2 -0.00127 -0.00201 0.00037
F3 -0.00002 0.00247 0.00034
F4 -0.00039 0.00212 0.00067
F5 0.01078 -0.00528 0.00325
F6 -0.05808 -0.07433 0.00377
F7 0.00340 -0.00233 0.00048
F8 0.00866 0.01735 0.00677
F9 -0.00013 0.00328 -0.00448
F10 -0.00011 -0.00003 -0.00053
F11 -0.00075 0.00145 -0.00120
F12 0.00035 0.00046 0.00027
F13 -0.00011 0.00000 -0.00013
F14 0.00144 0.00331 -0.00021
F15 0.01287 0.02282 -0.00305
F16 -0.00020 0.00016 0.00027
F17 -0.00484 0.00107 0.00406
F18 -0.00005 -0.00079 0.00060
F19 0.00001 -0.00004 -0.00028
F20 0.00276 0.00480 -0.00020
F21 0.00013 0.00013 0.00011
F22 -0.00257 0.00516 0.00389
F23 0.00303 -0.00347 -0.00212
F24 -0.00005 -0.00053 -0.00036
Al1 0.00264 0.00390 0.00157
Al2 -0.00141 0.00233 0.00082
Al3 0.00012 -0.00113 0.00407
Al4 -0.00029 0.00010 0.00094
Dy1 0.00015 -0.00267 -0.00038
Dy2 0.00074 -0.00469 -0.00048
Dy3 -0.00025 0.00167 0.00176
Dy4 0.00271 0.01447 -0.00255
Dy5 -0.00087 -0.00592 -0.00468
Dy6 0.00274 -0.01963 -0.00261
Dy7 0.01194 0.02082 0.00030
Dy8 0.00011 0.00025 -0.00028
Dy9 0.01317 0.02109 -0.00681
Dy10 0.00047 -0.00045 0.00048

F6 moved by -0.00233 -0.01482 -0.00002; energy -103969.032655
N1 0.00379 0.00805 0.00757
N2 -0.00131 -0.00002 0.00007
N3 -0.00002 -0.00048 0.00175
N4 -0.00046 -0.00056 0.00062
N5 0.00116 0.00022 -0.00784
N6 -0.00007 0.00078 -0.00002
F1 -0.00089 -0.00150 0.00220
F2 0.00116 0.00207 -0.00067
F3 -0.00008 -0.00244 -0.00002
F4 0.00048 -0.00231 -0.00056
F5 -0.01079 0.00516 -0.00288
F6 0.05806 0.07374 -0.00474
F7 -0.00328 0.00216 -0.00056
F8 -0.00917 -0.01788 -0.00685
F9 -0.00010 -0.00340 0.00460
F10 -0.00011 0.00001 0.00055
F11 0.00080 -0.00122 0.00133
F12 -0.00039 -0.00039 -0.00064
F13 0.00011 0.00018 -0.00009
F14 -0.00142 -0.00315 0.00049
F15 -0.01243 -0.02218 0.00305
F16 0.00025 -0.00024 -0.00068
F17 0.00495 -0.00071 -0.00427
F18 0.00005 0.00076 -0.00077
F19 -0.00005 -0.00026 0.00006
F20 -0.00275 -0.00508 0.00044
F21 -0.00026 0.00013 -0.00018
F22 0.00239 -0.00486 -0.00374
F23 -0.00249 0.00351 0.00208
F24 0.00061 0.00054 0.00042
Al1 -0.00173 -0.00333 -0.00126
Al2 0.00228 -0.00180 -0.00115
Al3 -0.00030 0.00072 -0.00442
Al4 0.00010 -0.00044 -0.00066
Dy1 0.00010 0.00135 -0.00015
Dy2 -0.00048 0.00339 0.00092
Dy3 0.00034 -0.00142 -0.00056
Dy4 -0.00266 -0.01485 0.00194
Dy5 0.00070 0.00554 0.00511
Dy6 -0.00279 0.01990 0.00137
Dy7 -0.01070 -0.01985 0.00057
Dy8 0.00031 -0.00010 0.00058
Dy9 -0.01335 -0.02085 0.00766
Dy10 0.00043 0.00115 -0.00069

F6 moved by 0.00071 0.00432 0.01435; energy -103969.032524
N1 -0.00560 -0.00525 0.02319
N2 -0.00130 -0.00155 0.00494
N3 0.00048 0.00004 0.00264
N4 -0.00119 -0.00113 0.00146
N5 -0.00031 0.00235 0.01082
N6 -0.00106 0.00082 0.00363
F1 -0.00119 -0.00490 0.00827
F2 0.00191 0.00012 0.00925
F3 0.00067 0.00037 -0.00159
F4 -0.00025 0.00068 -0.00043
F5 0.00202 0.00014 -0.00945
F6 0.00431 -0.02166 -0.09824
F7 -0.00007 -0.00042 0.00434
F8 0.00531 0.00850 -0.00297
F9 0.00075 -0.00205 -0.00382
F10 0.00036 -0.00090 0.00438
F11 0.00076 -0.00218 0.00189
F12 0.00053 -0.00035 0.00277
F13 -0.00046 0.00144 0.00399
F14 0.00129 0.00372 -0.00387
F15 0.00074 -0.00205 -0.00847
F16 -0.00032 0.00013 0.00274
F17 -0.00629 0.00829 -0.00009
F18 0.00029 0.00144 0.00305
F19 -0.00103 -0.00048 0.00347
F20 -0.00389 -0.00333 -0.00338
F21 0.00030 0.00021 0.00291
F22 -0.00249 0.00529 0.00058
F23 0.00097 -0.00040 0.00051
F24 0.00043 -0.00058 0.00485
Al1 0.00183 -0.00317 -0.00535
Al2 -0.00138 0.00180 -0.00359
Al3 -0.00132 0.00720 -0.00031
Al4 0.00035 -0.00032 -0.00418
Dy1 0.00027 -0.00243 -0.00741
Dy2 0.00110 -0.00247 0.00040
Dy3 -0.00170 0.00184 -0.01377
Dy4 0.00282 0.00539 0.01441
Dy5 -0.00057 -0.00258 -0.00317
Dy6 0.00166 -0.00791 0.01285
Dy7 0.00864 0.01164 0.02773
Dy8 -0.00020 -0.00077 -0.00869
Dy9 -0.00786 0.00238 0.03321
Dy10 0.00069 0.00312 -0.00952

F6 moved by -0.00071 -0.00432 -0.01435; energy -103969.032531
N1 0.00373 0.00394 -0.02240
N2 -0.00043 0.00041 -0.00524
N3 -0.00098 0.00106 -0.00138
N4 0.00069 0.00224 -0.00277
N5 0.00026 -0.00205 -0.01009
N6 0.00104 -0.00053 -0.00426
F1 0.00105 0.00493 -0.00844
F2 -0.00203 -0.00008 -0.00982
F3 -0.00080 -0.00033 0.00196
F4 0.00034 -0.00087 0.00061
F5 -0.00205 -0.00027 0.00984
F6 -0.00587 0.02020 0.09654
F7 0.00018 0.00023 -0.00447
F8 -0.00548 -0.00851 0.00320
F9 -0.00096 0.00204 0.00373
F10 -0.00058 0.00088 -0.00438
F11 -0.00071 0.00247 -0.00174
F12 -0.00055 0.00043 -0.00313
F13 0.00045 -0.00126 -0.00424
F14 -0.00122 -0.00347 0.00406
F15 -0.00084 0.00185 0.00866
F16 0.00037 -0.00021 -0.00312
F17 0.00643 -0.00809 -0.00003
F18 -0.00029 -0.00152 -0.00321
F19 0.00100 0.00020 -0.00370
F20 0.00388 0.00309 0.00359
F21 -0.00043 0.00004 -0.00300
F22 0.00229 -0.00497 -0.00050
F23 -0.00037 0.00036 -0.00065
F24 0.00013 0.00059 -0.00475
Al1 -0.00093 0.00366 0.00565
Al2 0.00225 -0.00126 0.00330
Al3 0.00113 -0.00747 0.00011
Al4 -0.00053 -0.00001 0.00448
Dy1 -0.00002 0.00110 0.00691
Dy2 -0.00085 0.00113 0.00014
Dy3 0.00184 -0.00165 0.01507
Dy4 -0.00224 -0.00542 -0.01573
Dy5 0.00036 0.00218 0.00341
Dy6 -0.00152 0.00804 -0.01419
Dy7 -0.00672 -0.00953 -0.02562
Dy8 0.00063 0.00093 0.00898
Dy9 0.00815 -0.00203 -0.03272
Dy10 0.00021 -0.00246 0.00932

F9 moved by 0.01500 0.00001 -0.00003; energy -103969.032768
N1 -0.00931 -0.00322 -0.00153
N2 0.00025 -0.00038 -0.00072
N3 0.00417 0.00050 0.01154
N4 0.00580 0.00156 -0.01566
N5 -0.00106 -0.00075 0.00011
N6 0.00025 0.00044 -0.00036
F1 -0.00003 -0.00015 -0.00033
F2 -0.00018 0.00017 -0.00026
F3 0.00530 -0.00161 -0.00165
F4 -0.00333 0.00017 -0.00314
F5 0.00680 -0.00372 0.00340
F6 -0.00201 0.00035 0.00109
F7 0.00020 -0.00026 0.00027
F8 0.00068 0.00016 0.01540
F9 -0.06685 0.02989 0.00380
F10 0.00179 -0.00008 -0.00024
F11 -0.00007 -0.00022 -0.00032
F12 0.00007 0.00003 -0.00067
F13 0.00000 0.00029 -0.00046
F14 0.00686 -0.01434 0.00119
F15 -0.00110 -0.00260 0.00014
F16 -0.00009 -0.00005 -0.00085
F17 0.00142 0.00265 -0.00119
F18 0.00007 0.00022 -0.00038
F19 -0.00061 -0.00032 -0.00057
F20 0.01968 0.00234 0.00090
F21 -0.00033 0.00022 -0.00049
F22 0.00178 0.00422 0.00015
F23 0.00078 -0.00064 -0.00101
F24 0.00020 -0.00007 -0.00033
Al1 -0.00052 0.00056 0.00133
Al2 0.00063 0.00049 0.00021
Al3 0.02180 -0.00103 0.00128
Al4 -0.00748 0.00063 0.00083
Dy1 0.00450 -0.00115 0.00048
Dy2 -0.01179 -0.00218 -0.00136
Dy3 0.00003 0.00034 0.00147
Dy4 -0.00054 -0.00018 -0.00108
Dy5 -0.00097 -0.00201 0.00015
Dy6 0.01311 -0.00465 -0.01072
Dy7 0.00343 0.00222 -0.00154
Dy8 0.00022 0.00002 0.00101
Dy9 0.00599 -0.00791 -0.00026
Dy10 0.00038 0.00008 0.00037

F9 moved by -0.01500 -0.00001 0.00003; energy -103969.032771
N1 0.00771 0.00176 0.00176
N2 -0.00198 -0.00075 0.00039
N3 -0.00471 0.00059 -0.01017
N4 -0.00623 -0.00047 0.01453
N5 0.00101 0.00105 0.00050
N6 -0.00026 -0.00018 -0.00027
F1 -0.00011 0.00017 0.00018
F2 0.00006 -0.00013 -0.00011
F3 -0.00542 0.00167 0.00201
F4 0.00337 -0.00037 0.00323
F5 -0.00687 0.00371 -0.00301
F6 0.00201 -0.00027 -0.00073
F7 -0.00012 0.00007 -0.00042
F8 -0.00073 -0.00013 -0.01539
F9 0.06670 -0.03003 -0.00208
F10 -0.00201 0.00006 0.00023
F11 0.00012 0.00048 0.00046
F12 -0.00010 0.00005 0.00030
F13 0.00000 -0.00012 0.00020
F14 -0.00681 0.01418 -0.00094
F15 0.00108 0.00252 0.00005
F16 0.00014 -0.00003 0.00044
F17 -0.00136 -0.00235 0.00101
F18 -0.00007 -0.00027 0.00019
F19 0.00058 0.00003 0.00033
F20 -0.01949 -0.00261 -0.00077
F21 0.00019 0.00003 0.00040
F22 -0.00191 -0.00405 -0.00005
F23 -0.00024 0.00067 0.00098
F24 0.00037 0.00008 0.00039
Al1 0.00142 -0.00005 -0.00098
Al2 0.00026 0.00002 -0.00053
Al3 -0.02210 0.00068 -0.00168
Al4 0.00730 -0.00094 -0.00052
Dy1 -0.00426 -0.00017 -0.00095
Dy2 0.01207 0.00098 0.00168
Dy3 0.00006 -0.00011 -0.00015
Dy4 0.00033 -0.00022 0.00080
Dy5 0.00077 0.00162 0.00021
Dy6 -0.01259 0.00457 0.00858
Dy7 -0.00293 -0.00208 0.00113
Dy8 0.00021 0.00013 -0.00067
Dy9 -0.00593 0.00963 -0.00003
Dy10 0.00051 0.00059 -0.00053

F9 moved by 0.00233 0.01482 0.00002; energy -103969.032515
N1 -0.00428 0.03985 0.02288
N2 -0.00100 -0.00151 0.00065
N3 -0.00040 -0.00273 -0.00037
N4 0.00144 -0.00411 -0.00562
N5 0.00250 0.00503 0.00096
N6 -0.00145 0.00358 0.00140
F1 -0.00005 0.00019 0.00004
F2 -0.00007 -0.00017 -0.00023
F3 -0.00297 0.00158 0.00195
F4 0.00153 0.00003 0.00215
F5 -0.00516 0.00418 -0.00314
F6 0.00133 0.00319 -0.00284
F7 0.00002 -0.00003 -0.00053
F8 0.00059 -0.00667 0.00036
F9 0.01963 -0.10516 -0.04352
F10 0.00012 -0.00003 -0.00013
F11 0.00007 0.00074 0.00055
F12 0.00008 0.00000 0.00065
F13 0.00001 0.00030 0.00035
F14 -0.01126 0.01532 -0.00060
F15 0.00011 0.00353 0.00089
F16 0.00004 -0.00003 0.00079
F17 -0.00075 -0.00290 0.00042
F18 0.00005 -0.00037 0.00045
F19 -0.00015 -0.00005 0.00008
F20 0.00076 -0.00482 -0.00041
F21 -0.00024 0.00018 0.00036
F22 0.00287 0.00961 -0.00156
F23 -0.00077 0.00099 0.00099
F24 0.00057 -0.00003 0.00199
Al1 -0.00110 -0.00362 -0.00718
Al2 0.00111 -0.00026 -0.00205
Al3 0.00330 0.03263 0.01972
Al4 -0.00083 0.00051 -0.00059
Dy1 0.00087 -0.00224 0.00016
Dy2 -0.00138 -0.00189 0.00869
Dy3 0.00001 -0.00026 0.00010
Dy4 -0.00049 -0.00142 0.00200
Dy5 -0.00014 0.00065 -0.00262
Dy6 0.00158 0.00705 -0.00238
Dy7 -0.00444 -0.01673 0.00507
Dy8 0.00035 0.00032 -0.00187
Dy9 -0.00232 0.02493 0.00348
Dy10 0.00031 0.00065 -0.00150

F9 moved by -0.00233 -0.01482 -0.00002; energy -103969.032525
N1 0.00240 -0.03996 -0.02191
N2 -0.00073 0.00034 -0.00095
N3 -0.00016 0.00385 0.00155
N4 -0.00184 0.00527 0.00419
N5 -0.00250 -0.00470 -0.00025
N6 0.00141 -0.00326 -0.00198
F1 -0.00009 -0.00017 -0.00018
F2 -0.00006 0.00021 -0.00014
F3 0.00281 -0.00153 -0.00159
F4 -0.00144 -0.00022 -0.00200
F5 0.00515 -0.00419 0.00350
F6 -0.00134 -0.00307 0.00315
F7 0.00007 -0.00016 0.00038
F8 -0.00064 0.00669 0.00001
F9 -0.01875 0.10322 0.04201
F10 -0.00034 0.00000 0.00009
F11 -0.00002 -0.00047 -0.00041
F12 -0.00011 0.00007 -0.00101
F13 -0.00001 -0.00012 -0.00060
F14 0.01169 -0.01546 0.00084
F15 -0.00011 -0.00360 -0.00075
F16 0.00001 -0.00005 -0.00118
F17 0.00082 0.00319 -0.00058
F18 -0.00005 0.00031 -0.00063
F19 0.00012 -0.00024 -0.00032
F20 -0.00084 0.00451 0.00065
F21 0.00010 0.00008 -0.00044
F22 -0.00318 -0.00955 0.00166
F23 0.00133 -0.00099 -0.00104
F24 0.00001 0.00003 -0.00190
Al1 0.00199 0.00416 0.00744
Al2 -0.00024 0.00080 0.00170
Al3 -0.00349 -0.03279 -0.01874
Al4 0.00064 -0.00077 0.00090
Dy1 -0.00062 0.00083 -0.00067
Dy2 0.00168 0.00043 -0.00834
Dy3 0.00008 0.00048 0.00121
Dy4 0.00027 0.00105 -0.00225
Dy5 -0.00007 -0.00107 0.00294
Dy6 -0.00153 -0.00684 0.00120
Dy7 0.00482 0.01700 -0.00538
Dy8 0.00008 -0.00017 0.00216
Dy9 0.00210 -0.02317 -0.00365
Dy10 0.00058 0.00005 0.00132

F9 moved by 0.00071 0.00432 0.01435; energy -103969.031918
N1 -0.00597 0.03572 0.00244
N2 -0.00154 0.00219 0.00421
N3 0.00769 -0.00066 0.01150
N4 -0.01269 -0.00118 0.01549
N5 0.00216 0.00003 -0.00235
N6 -0.00092 0.00006 0.00137
F1 -0.00037 -0.00077 0.00357
F2 0.00124 -0.00075 0.00244
F3 -0.01058 0.00527 0.00544
F4 0.00309 0.00096 0.00677
F5 0.00065 -0.00058 -0.00174
F6 0.00013 -0.00342 -0.00310
F7 -0.00047 -0.00073 0.00202
F8 0.01706 -0.00608 0.03251
F9 0.00709 -0.07368 -0.16776
F10 0.00019 0.00005 0.00653
F11 0.00023 0.00242 0.00282
F12 0.00147 0.00031 0.00458
F13 -0.00082 0.00007 0.00345
F14 -0.00581 0.00937 -0.00951
F15 0.00107 0.00583 -0.00070
F16 -0.00078 0.00034 0.00457
F17 -0.00162 -0.00549 0.00240
F18 0.00024 -0.00145 0.00388
F19 -0.00064 0.00008 0.00340
F20 -0.00343 -0.00218 -0.00674
F21 0.00080 -0.00092 0.00265
F22 0.00209 0.00423 -0.00586
F23 0.00059 -0.00028 -0.00379
F24 0.00047 0.00037 0.00221
Al1 -0.00002 -0.00103 -0.00444
Al2 0.00049 0.00071 0.00099
Al3 0.00175 0.01984 0.05373
Al4 0.00080 -0.00685 -0.00372
Dy1 -0.00016 0.00615 -0.00691
Dy2 0.00221 0.00597 0.01823
Dy3 -0.00060 0.00055 -0.01010
Dy4 0.00023 0.00091 -0.00398
Dy5 -0.00165 -0.00182 -0.01548
Dy6 -0.00160 0.00164 0.02531
Dy7 -0.00530 -0.00817 0.01622
Dy8 -0.00093 0.00057 -0.00793
Dy9 0.00262 0.01387 0.02589
Dy10 0.00152 -0.00144 -0.01050

F9 moved by -0.00071 -0.00432 -0.01435; energy -103969.031950
N1 0.00420 -0.03638 -0.00228
N2 -0.00018 -0.00330 -0.00456
N3 -0.00807 0.00175 -0.01007
N4 0.01198 0.00226 -0.01652
N5 -0.00220 0.00025 0.00293
N6 0.00091 0.00020 -0.00204
F1 0.00022 0.00077 -0.00370
F2 -0.00136 0.00080 -0.00280
F3 0.01072 -0.00537 -0.00518
F4 -0.00305 -0.00116 -0.00668
F5 -0.00046 0.00043 0.00227
F6 -0.00019 0.00347 0.00353
F7 0.00055 0.00054 -0.00215
F8 -0.01781 0.00638 -0.03346
F9 -0.00892 0.07019 0.16235
F10 -0.00041 -0.00006 -0.00652
F11 -0.00018 -0.00219 -0.00270
F12 -0.00150 -0.00024 -0.00498
F13 0.00082 0.00010 -0.00371
F14 0.00578 -0.00914 0.00990
F15 -0.00109 -0.00600 0.00090
F16 0.00084 -0.00042 -0.00500
F17 0.00169 0.00590 -0.00257
F18 -0.00024 0.00141 -0.00408
F19 0.00061 -0.00037 -0.00365
F20 0.00344 0.00192 0.00706
F21 -0.00094 0.00117 -0.00274
F22 -0.00222 -0.00392 0.00597
F23 -0.00002 0.00027 0.00368
F24 0.00009 -0.00035 -0.00218
Al1 0.00091 0.00158 0.00481
Al2 0.00040 -0.00020 -0.00125
Al3 -0.00133 -0.01662 -0.04527
Al4 -0.00101 0.00649 0.00405
Dy1 0.00041 -0.00742 0.00644
Dy2 -0.00201 -0.00730 -0.01758
Dy3 0.00069 -0.00031 0.01141
Dy4 -0.00045 -0.00129 0.00358
Dy5 0.00144 0.00143 0.01592
Dy6 0.00336 -0.00229 -0.02942
Dy7 0.00574 0.00837 -0.01658
Dy8 0.00136 -0.00042 0.00831
Dy9 -0.00189 -0.01304 -0.02584
Dy10 -0.00063 0.00211 0.01037

F11 moved by 0.01500 0.00001 -0.00003; energy -103969.032838
N1 -0.00103 -0.00075 0.00080
N2 0.00017 -0.00024 0.00006
N3 -0.00022 0.00042 0.00116
N4 -0.00035 0.00038 -0.00020
N5 0.00003 0.00034 0.00110
N6 0.00015 0.00030 0.00063
F1 0.01663 -0.00306 -0.00441
F2 -0.00488 -0.00619 -0.00306
F3 0.00591 -0.00532 -0.00691
F4 0.00455 0.01024 0.00457
F5 0.00128 -0.00037 0.00121
F6 -0.00099 -0.00059 0.00118
F7 0.00992 0.00690 -0.00580
F8 -0.00142 0.00006 -0.00123
F9 -0.00020 0.00003 0.00019
F10 0.00129 -0.00103 0.00149
F11 -0.05762 -0.02420 -0.00655
F12 0.00617 -0.00584 0.00490
F13 -0.00201 0.00334 0.00493
F14 0.00063 0.00018 0.00095
F15 0.00351 0.00140 0.00814
F16 -0.00240 0.00481 -0.00337
F17 0.00139 -0.00178 -0.00001
F18 0.00179 0.00353 -0.00091
F19 -0.00257 -0.00239 -0.00465
F20 0.00025 -0.00027 0.00030
F21 0.00021 -0.00013 0.00032
F22 -0.00052 0.00032 0.00046
F23 0.00031 0.00004 0.00038
F24 0.00017 0.00017 0.00002
Al1 0.00061 -0.00004 -0.00029
Al2 0.00039 0.00011 -0.00054
Al3 -0.00018 0.00009 -0.00058
Al4 0.00004 0.00028 -0.00101
Dy1 0.00080 0.00028 -0.00129
Dy2 0.00008 -0.00079 -0.00060
Dy3 0.02679 0.02012 0.01683
Dy4 -0.01511 0.01416 -0.00793
Dy5 0.01684 -0.01104 0.00094
Dy6 -0.00427 -0.00098 -0.00296
Dy7 0.00059 0.00073 -0.00300
Dy8 0.00078 -0.00069 -0.00268
Dy9 0.00058 0.00080 0.00006
Dy10 -0.00810 -0.00331 0.00735

F11 moved by -0.01500 -0.00001 0.00003; energy -103969.032837
N1 -0.00068 -0.00037 -0.00048
N2 -0.00188 -0.00088 -0.00038
N3 -0.00029 0.00069 0.00012
N4 -0.00014 0.00074 -0.00108
N5 -0.00006 -0.00003 -0.00048
N6 -0.00017 -0.00002 -0.00125
F1 -0.01643 0.00293 0.00414
F2 0.00470 0.00627 0.00271
F3 -0.00602 0.00546 0.00735
F4 -0.00442 -0.01021 -0.00435
F5 -0.00122 0.00031 -0.00076
F6 0.00096 0.00067 -0.00082
F7 -0.00987 -0.00726 0.00575
F8 0.00125 -0.00007 0.00132
F9 -0.00001 -0.00009 -0.00020
F10 -0.00151 0.00101 -0.00150
F11 0.05762 0.02551 0.00716
F12 -0.00623 0.00606 -0.00534
F13 0.00202 -0.00321 -0.00524
F14 -0.00061 -0.00002 -0.00069
F15 -0.00352 -0.00144 -0.00785
F16 0.00236 -0.00494 0.00306
F17 -0.00131 0.00200 -0.00015
F18 -0.00179 -0.00365 0.00080
F19 0.00247 0.00213 0.00448
F20 -0.00027 -0.00003 -0.00007
F21 -0.00035 0.00037 -0.00040
F22 0.00038 -0.00007 -0.00038
F23 0.00024 -0.00002 -0.00046
F24 0.00040 -0.00016 0.00006
Al1 0.00027 0.00056 0.00059
Al2 0.00050 0.00041 0.00023
Al3 -0.00001 -0.00041 0.00028
Al4 -0.00022 -0.00062 0.00131
Dy1 -0.00056 -0.00161 0.00078
Dy2 0.00018 -0.00051 0.00110
Dy3 -0.02711 -0.02107 -0.01631
Dy4 0.01506 -0.01447 0.00755
Dy5 -0.01690 0.01076 -0.00062
Dy6 0.00436 0.00121 0.00168
Dy7 -0.00015 -0.00057 0.00268
Dy8 -0.00038 0.00086 0.00295
Dy9 0.00031 -0.00011 0.00012
Dy10 0.00906 0.00390 -0.00744

F11 moved by 0.00233 0.01482 0.00002; energy -103969.032209
N1 -0.00064 -0.00046 0.00058
N2 -0.00058 -0.00139 -0.00128
N3 -0.00047 0.00014 0.00228
N4 -0.00015 0.00028 0.00098
N5 0.00000 0.00100 0.00123
N6 0.00020 0.00071 -0.00026
F1 0.00214 -0.00532 0.00069
F2 -0.00804 0.02197 -0.00144
F3 -0.00794 -0.00111 0.00767
F4 0.01348 0.00996 0.00714
F5 -0.00023 0.00000 -0.00245
F6 0.00054 0.00119 -0.00247
F7 0.01136 0.00741 -0.00762
F8 0.00238 0.00436 0.00723
F9 -0.00046 0.00064 0.00224
F10 0.00257 -0.00358 0.00516
F11 -0.03199 -0.13841 -0.03825
F12 -0.00682 0.00118 -0.00759
F13 -0.00185 0.00713 0.00733
F14 0.00002 -0.00099 0.00177
F15 0.00103 -0.00558 0.00127
F16 0.00453 0.01149 -0.01544
F17 -0.00167 0.00726 -0.00022
F18 0.00113 0.01849 -0.00995
F19 -0.00478 -0.00376 0.00791
F20 0.00064 0.00074 0.00151
F21 -0.00114 0.00202 0.00046
F22 0.00007 -0.00039 0.00081
F23 0.00017 0.00017 0.00003
F24 0.00029 -0.00018 -0.00117
Al1 0.00032 -0.00022 0.00023
Al2 0.00063 -0.00016 -0.00013
Al3 -0.00015 -0.00007 -0.00164
Al4 -0.00007 0.00182 -0.00250
Dy1 0.00141 -0.00170 -0.00470
Dy2 -0.00002 -0.00101 -0.00203
Dy3 0.01882 0.03288 0.01652
Dy4 0.01059 0.00045 0.01471
Dy5 -0.00393 0.03305 0.01060
Dy6 -0.00060 -0.00204 -0.00969
Dy7 0.00029 0.00200 -0.00037
Dy8 0.00137 -0.00699 0.00504
Dy9 0.00055 -0.00395 -0.00060
Dy10 -0.00302 0.01103 0.00641

F11 moved by -0.00233 -0.01482 -0.00002; energy -103969.032209
N1 -0.00105 -0.00064 -0.00026
N2 -0.00118 0.00024 0.00100
N3 -0.00003 0.00097 -0.00100
N4 -0.00034 0.00084 -0.00227
N5 -0.00003 -0.00069 -0.00062
N6 -0.00022 -0.00043 -0.00039
F1 -0.00247 0.00544 -0.00075
F2 0.00817 -0.02249 0.00108
F3 0.00778 0.00097 -0.00729
F4 -0.01300 -0.00997 -0.00684
F5 0.00026 -0.00004 0.00286
F6 -0.00055 -0.00107 0.00282
F7 -0.01152 -0.00765 0.00763
F8 -0.00245 -0.00432 -0.00696
F9 0.00026 -0.00069 -0.00223
F10 -0.00282 0.00362 -0.00520
F11 0.03506 0.13743 0.03992
F12 0.00674 -0.00122 0.00717
F13 0.00192 -0.00700 -0.00767
F14 -0.00001 0.00114 -0.00152
F15 -0.00112 0.00544 -0.00123
F16 -0.00437 -0.01137 0.01468
F17 0.00166 -0.00689 0.00012
F18 -0.00115 -0.01845 0.00965
F19 0.00473 0.00361 -0.00797
F20 -0.00067 -0.00104 -0.00127
F21 0.00099 -0.00176 -0.00057
F22 -0.00021 0.00064 -0.00074
F23 0.00039 -0.00015 -0.00010
F24 0.00028 0.00018 0.00124
Al1 0.00056 0.00074 0.00008
Al2 0.00026 0.00070 -0.00018
Al3 -0.00003 -0.00026 0.00133
Al4 -0.00012 -0.00218 0.00280
Dy1 -0.00118 0.00033 0.00420
Dy2 0.00028 -0.00028 0.00253
Dy3 -0.02127 -0.03602 -0.01778
Dy4 -0.01054 -0.00138 -0.01487
Dy5 0.00268 -0.02842 -0.00915
Dy6 0.00067 0.00240 0.00833
Dy7 0.00014 -0.00187 0.00012
Dy8 -0.00089 0.00724 -0.00465
Dy9 0.00035 0.00457 0.00073
Dy10 0.00405 -0.01018 -0.00679

F11 moved by 0.00071 0.00432 0.01435; energy -103969.032555
N1 -0.00060 -0.00071 0.00369
N2 -0.00121 -0.00174 0.00257
N3 -0.00047 0.00060 0.00389
N4 -0.00013 0.00049 0.00268
N5 0.00023 0.00165 0.00416
N6 -0.00012 -0.00034 0.00223
F1 0.00098 -0.00054 -0.00465
F2 -0.00641 0.00770 -0.00765
F3 -0.00955 0.00582 0.00701
F4 0.00717 0.00707 0.00019
F5 0.00053 -0.00077 0.00088
F6 -0.00013 -0.00081 0.00158
F7 0.00141 -0.00166 -0.00748
F8 0.00027 0.00244 0.00284
F9 -0.00058 0.00069 0.00327
F10 0.00173 -0.00171 0.00385
F11 -0.01574 -0.07598 -0.07571
F12 0.00069 -0.00407 -0.00360
F13 -0.00113 0.00424 0.00504
F14 0.00074 -0.00043 0.00361
F15 0.00757 -0.00093 0.01047
F16 -0.00001 -0.00606 -0.00286
F17 -0.00053 0.00243 -0.00047
F18 0.00179 0.01473 -0.00996
F19 -0.00728 0.00451 0.01881
F20 0.00075 0.00034 0.00240
F21 -0.00047 0.00097 0.00054
F22 -0.00051 0.00024 0.00267
F23 0.00014 0.00029 0.00201
F24 0.00044 -0.00075 0.00158
Al1 0.00057 -0.00012 -0.00262
Al2 0.00026 0.00072 -0.00273
Al3 -0.00032 0.00066 -0.00374
Al4 -0.00013 0.00014 -0.00394
Dy1 0.00117 -0.00341 -0.00718
Dy2 -0.00001 -0.00152 -0.00534
Dy3 0.01890 0.02430 0.03738
Dy4 -0.00551 0.00968 0.01170
Dy5 -0.00067 0.00883 0.02561
Dy6 -0.00004 -0.00525 -0.00819
Dy7 0.00048 0.00215 -0.00803
Dy8 -0.00081 -0.00084 -0.00064
Dy9 0.00050 -0.00078 -0.00487
Dy10 0.00603 0.00777 -0.00103

F11 moved by -0.00071 -0.00432 -0.01435; energy -103969.032543
N1 -0.00111 -0.00041 -0.00338
N2 -0.00053 0.00062 -0.00286
N3 -0.00002 0.00052 -0.00263
N4 -0.00037 0.00063 -0.00398
N5 -0.00026 -0.00136 -0.00356
N6 0.00010 0.00061 -0.00285
F1 -0.00122 0.00061 0.00460
F2 0.00636 -0.00760 0.00741
F3 0.00922 -0.00567 -0.00657
F4 -0.00702 -0.00721 -0.00011
F5 -0.00048 0.00070 -0.00048
F6 0.00011 0.00089 -0.00125
F7 -0.00127 0.00155 0.00736
F8 -0.00043 -0.00243 -0.00276
F9 0.00037 -0.00074 -0.00328
F10 -0.00198 0.00172 -0.00387
F11 0.01738 0.07787 0.07722
F12 -0.00069 0.00411 0.00331
F13 0.00114 -0.00409 -0.00531
F14 -0.00072 0.00060 -0.00335
F15 -0.00736 0.00084 -0.01007
F16 0.00007 0.00592 0.00256
F17 0.00059 -0.00211 0.00030
F18 -0.00185 -0.01491 0.00980
F19 0.00748 -0.00498 -0.01968
F20 -0.00078 -0.00064 -0.00218
F21 0.00034 -0.00074 -0.00062
F22 0.00037 0.00001 -0.00258
F23 0.00042 -0.00028 -0.00209
F24 0.00014 0.00077 -0.00149
Al1 0.00032 0.00064 0.00291
Al2 0.00062 -0.00019 0.00242
Al3 0.00013 -0.00100 0.00346
Al4 -0.00006 -0.00049 0.00425
Dy1 -0.00093 0.00214 0.00672
Dy2 0.00027 0.00023 0.00583
Dy3 -0.02064 -0.02664 -0.03759
Dy4 0.00545 -0.01020 -0.01182
Dy5 0.00025 -0.00811 -0.02513
Dy6 0.00012 0.00544 0.00694
Dy7 -0.00006 -0.00197 0.00772
Dy8 0.00123 0.00107 0.00092
Dy9 0.00041 0.00145 0.00508
Dy10 -0.00510 -0.00715 0.00066

F13 moved by 0.01500 0.00001 -0.00003; energy -103969.032441
N1 -0.00207 0.00002 -0.00038
N2 0.00594 0.00513 0.00748
N3 0.00963 0.00951 -0.00247
N4 -0.00279 0.00258 -0.00199
N5 0.00056 -0.00488 -0.00356
N6 0.00144 0.00071 0.00931
F1 0.00043 0.00012 -0.00033
F2 0.00015 0.00158 0.00374
F3 0.00048 0.00008 -0.00055
F4 -0.00041 -0.00028 -0.00034
F5 0.00011 -0.00009 -0.00017
F6 0.00001 -0.00007 -0.00028
F7 0.00067 -0.00034 -0.00092
F8 -0.00029 -0.00029 -0.00077
F9 -0.00010 -0.00002 -0.00088
F10 0.00673 -0.01260 0.00250
F11 -0.00201 -0.00149 -0.00055
F12 0.00141 0.00125 -0.00104
F13 -0.11052 -0.04315 0.04276
F14 0.00012 0.00020 -0.00053
F15 0.00000 0.00011 -0.00044
F16 -0.00248 -0.00022 0.00037
F17 0.00065 0.00007 -0.00084
F18 0.00604 0.00640 -0.01705
F19 0.00524 0.01463 0.00284
F20 -0.00008 -0.00031 -0.00042
F21 0.02605 -0.00555 0.00071
F22 -0.00020 -0.00001 -0.00034
F23 0.00100 0.00038 0.00067
F24 -0.00063 0.00006 0.00038
Al1 0.00458 0.00036 -0.00004
Al2 -0.00343 0.00216 -0.00218
Al3 0.00107 -0.00165 0.00157
Al4 -0.00030 -0.00268 -0.00660
Dy1 0.01814 0.00354 -0.01956
Dy2 -0.00052 0.00349 0.00076
Dy3 0.01608 -0.00416 -0.00928
Dy4 -0.00183 -0.00038 0.00030
Dy5 0.00142 -0.00245 0.00265
Dy6 -0.00019 0.00011 0.00121
Dy7 0.00009 0.00041 0.00166
Dy8 0.02465 0.02801 -0.00869
Dy9 0.00072 0.00011 0.00146
Dy10 -0.00556 -0.00040 -0.00016

F13 moved by -0.01500 -0.00001 0.00003; energy -103969.032442
N1 0.00035 -0.00116 0.00068
N2 -0.00778 -0.00634 -0.00785
N3 -0.01002 -0.00834 0.00373
N4 0.00226 -0.00145 0.00072
N5 -0.00059 0.00512 0.00412
N6 -0.00139 -0.00043 -0.01000
F1 -0.00052 -0.00014 0.00021
F2 -0.00033 -0.00153 -0.00411
F3 -0.00059 -0.00004 0.00089
F4 0.00049 0.00008 0.00048
F5 -0.00006 0.00003 0.00057
F6 -0.00002 0.00016 0.00061
F7 -0.00053 0.00018 0.00070
F8 0.00014 0.00030 0.00088
F9 -0.00011 -0.00004 0.00086
F10 -0.00696 0.01279 -0.00247
F11 0.00203 0.00171 0.00068
F12 -0.00145 -0.00120 0.00073
F13 0.11023 0.04474 -0.04131
F14 -0.00010 -0.00003 0.00077
F15 0.00000 -0.00019 0.00060
F16 0.00256 0.00021 -0.00075
F17 -0.00059 0.00024 0.00067
F18 -0.00601 -0.00653 0.01723
F19 -0.00533 -0.01476 -0.00301
F20 0.00005 0.00002 0.00063
F21 -0.02562 0.00568 -0.00080
F22 0.00006 0.00026 0.00041
F23 -0.00044 -0.00036 -0.00076
F24 0.00121 -0.00004 -0.00030
Al1 -0.00367 0.00015 0.00032
Al2 0.00429 -0.00164 0.00191
Al3 -0.00124 0.00131 -0.00184
Al4 0.00008 0.00239 0.00684
Dy1 -0.01677 -0.00419 0.01726
Dy2 0.00076 -0.00479 -0.00024
Dy3 -0.01587 0.00437 0.01066
Dy4 0.00160 0.00000 -0.00056
Dy5 -0.00165 0.00207 -0.00231
Dy6 0.00027 0.00012 -0.00244
Dy7 0.00033 -0.00025 -0.00191
Dy8 -0.02575 -0.03014 0.00886
Dy9 0.00019 0.00056 -0.00123
Dy10 0.00651 0.00112 -0.00012

F13 moved by 0.00233 0.01482 0.00002; energy -103969.032303
N1 -0.00112 0.00109 0.00165
N2 0.00628 0.01241 0.00635
N3 0.00299 0.00527 -0.00160
N4 -0.00108 0.00241 -0.00494
N5 -0.00017 -0.00364 0.00110
N6 0.00399 -0.00083 0.01131
F1 -0.00273 0.00207 0.00022
F2 0.00335 -0.00247 0.00304
F3 0.00016 0.00073 0.00007
F4 -0.00026 0.00028 -0.00083
F5 -0.00006 -0.00007 0.00180
F6 -0.00016 -0.00004 0.00154
F7 -0.00380 -0.00291 0.00629
F8 -0.00018 -0.00031 0.00002
F9 0.00010 0.00015 -0.00021
F10 -0.01331 0.01574 -0.00445
F11 0.00295 0.00643 0.00215
F12 0.00159 0.00323 -0.00300
F13 -0.05887 -0.12109 -0.00780
F14 0.00014 -0.00022 0.00082
F15 0.00002 0.00063 0.00103
F16 -0.00161 0.01112 -0.00692
F17 0.00023 -0.00094 0.00001
F18 0.00479 -0.00376 -0.01211
F19 0.01640 0.02361 0.00117
F20 0.00000 -0.00046 0.00049
F21 0.00510 -0.00741 0.00059
F22 -0.00020 -0.00002 0.00065
F23 0.00061 0.00099 0.00177
F24 -0.00084 0.00425 0.00253
Al1 0.00290 -0.00175 -0.00536
Al2 -0.00211 -0.00018 -0.00269
Al3 -0.00063 -0.00198 0.00009
Al4 0.00154 -0.00781 0.00431
Dy1 0.01141 0.01304 -0.00943
Dy2 0.00058 0.00466 -0.00103
Dy3 -0.00230 0.03361 0.01823
Dy4 0.00038 0.00047 -0.00398
Dy5 -0.00046 -0.00390 0.00554
Dy6 0.00005 0.00024 -0.00127
Dy7 0.00013 -0.00024 -0.00279
Dy8 0.02444 0.03218 -0.00595
Dy9 0.00036 0.00001 -0.00189
Dy10 -0.00061 -0.01455 0.00350

F13 moved by -0.00233 -0.01482 -0.00002; energy -103969.032293
N1 -0.00059 -0.00222 -0.00134
N2 -0.00812 -0.01374 -0.00686
N3 -0.00361 -0.00430 0.00292
N4 0.00059 -0.00133 0.00366
N5 0.00013 0.00398 -0.00047
N6 -0.00399 0.00123 -0.01201
F1 0.00259 -0.00208 -0.00034
F2 -0.00350 0.00246 -0.00347
F3 -0.00028 -0.00068 0.00029
F4 0.00035 -0.00046 0.00100
F5 0.00010 0.00001 -0.00138
F6 0.00014 0.00013 -0.00118
F7 0.00383 0.00268 -0.00634
F8 0.00003 0.00032 0.00011
F9 -0.00031 -0.00021 0.00021
F10 0.01279 -0.01558 0.00442
F11 -0.00291 -0.00620 -0.00201
F12 -0.00162 -0.00318 0.00272
F13 0.06207 0.12225 0.00622
F14 -0.00012 0.00038 -0.00056
F15 -0.00003 -0.00071 -0.00085
F16 0.00169 -0.01149 0.00675
F17 -0.00017 0.00124 -0.00017
F18 -0.00475 0.00387 0.01189
F19 -0.01592 -0.02320 -0.00128
F20 -0.00003 0.00016 -0.00026
F21 -0.00547 0.00780 -0.00065
F22 0.00006 0.00028 -0.00055
F23 -0.00005 -0.00097 -0.00186
F24 0.00142 -0.00431 -0.00255
Al1 -0.00200 0.00222 0.00573
Al2 0.00299 0.00065 0.00244
Al3 0.00043 0.00167 -0.00039
Al4 -0.00172 0.00758 -0.00397
Dy1 -0.01057 -0.01428 0.00826
Dy2 -0.00031 -0.00599 0.00149
Dy3 0.00197 -0.03195 -0.01498
Dy4 -0.00056 -0.00082 0.00368
Dy5 0.00026 0.00344 -0.00527
Dy6 0.00004 -0.00001 -0.00003
Dy7 0.00030 0.00040 0.00247
Dy8 -0.02711 -0.03501 0.00613
Dy9 0.00053 0.00067 0.00206
Dy10 0.00145 0.01526 -0.00370

F13 moved by 0.00071 0.00432 0.01435; energy -103969.032352
N1 -0.00048 0.00033 0.00507
N2 0.00162 0.00330 -0.00520
N3 -0.00730 -0.00773 0.00400
N4 -0.00025 -0.00278 0.00074
N5 0.00005 0.00291 0.00512
N6 0.01003 0.00750 0.01070
F1 -0.00489 0.00339 -0.00140
F2 0.00793 0.00056 0.00928
F3 -0.00154 0.00045 0.00254
F4 0.00106 0.00006 0.00166
F5 0.00036 -0.00021 0.00485
F6 -0.00085 0.00011 0.00472
F7 -0.00462 -0.00237 0.00856
F8 0.00023 0.00065 0.00337
F9 -0.00035 0.00053 0.00340
F10 -0.00497 0.00543 -0.01086
F11 0.00582 0.00855 0.00369
F12 -0.00028 0.00145 -0.00491
F13 0.02236 -0.05022 -0.11455
F14 0.00067 -0.00078 0.00366
F15 -0.00013 0.00090 0.00372
F16 -0.00022 -0.00133 -0.00463
F17 -0.00069 -0.00167 0.00295
F18 -0.01469 -0.01396 0.01501
F19 0.00906 0.00988 -0.00756
F20 0.00065 -0.00047 0.00323
F21 -0.00052 -0.00173 -0.00654
F22 -0.00070 0.00042 0.00263
F23 0.00055 0.00164 0.00299
F24 -0.00068 0.00357 -0.00183
Al1 0.00294 -0.00492 -0.00283
Al2 -0.00216 -0.00431 0.00170
Al3 -0.00098 0.00079 -0.00371
Al4 0.00071 0.00032 0.00926
Dy1 -0.01664 0.00224 0.02912
Dy2 0.00051 0.00146 -0.00694
Dy3 -0.00987 0.03070 0.04229
Dy4 -0.00014 -0.00205 -0.01159
Dy5 -0.00002 0.00202 -0.00338
Dy6 0.00030 0.00074 -0.00983
Dy7 0.00072 -0.00050 -0.00964
Dy8 0.00938 0.01187 0.01875
Dy9 -0.00023 0.00015 -0.00973
Dy10 -0.00176 -0.00687 0.01212

F13 moved by -0.00071 -0.00432 -0.01435; energy -103969.032375
N1 -0.00122 -0.00145 -0.00470
N2 -0.00325 -0.00432 0.00501
N3 0.00684 0.00891 -0.00275
N4 -0.00024 0.00390 -0.00197
N5 -0.00008 -0.00260 -0.00447
N6 -0.01030 -0.00738 -0.01148
F1 0.00462 -0.00332 0.00121
F2 -0.00786 -0.00054 -0.00942
F3 0.00142 -0.00039 -0.00218
F4 -0.00097 -0.00024 -0.00152
F5 -0.00031 0.00015 -0.00439
F6 0.00082 -0.00003 -0.00432
F7 0.00463 0.00212 -0.00856
F8 -0.00037 -0.00064 -0.00323
F9 0.00014 -0.00058 -0.00336
F10 0.00483 -0.00562 0.01075
F11 -0.00561 -0.00810 -0.00348
F12 0.00024 -0.00136 0.00449
F13 -0.02189 0.04678 0.11117
F14 -0.00065 0.00094 -0.00338
F15 0.00013 -0.00096 -0.00351
F16 0.00028 0.00137 0.00411
F17 0.00074 0.00193 -0.00309
F18 0.01430 0.01360 -0.01492
F19 -0.00906 -0.01019 0.00718
F20 -0.00068 0.00017 -0.00298
F21 0.00027 0.00199 0.00649
F22 0.00055 -0.00016 -0.00251
F23 0.00000 -0.00164 -0.00304
F24 0.00124 -0.00357 0.00192
Al1 -0.00206 0.00545 0.00309
Al2 0.00305 0.00488 -0.00211
Al3 0.00079 -0.00111 0.00337
Al4 -0.00089 -0.00067 -0.00903
Dy1 0.01826 -0.00284 -0.03059
Dy2 -0.00027 -0.00280 0.00736
Dy3 0.00887 -0.02687 -0.03707
Dy4 -0.00008 0.00167 0.01118
Dy5 -0.00021 -0.00247 0.00379
Dy6 -0.00021 -0.00051 0.00849
Dy7 -0.00028 0.00065 0.00925
Dy8 -0.00934 -0.01218 -0.01842
Dy9 0.00112 0.00054 0.00982
Dy10 0.00266 0.00746 -0.01217

F15 moved by 0.01500 0.00001 -0.00003; energy -103969.032792
N1 -0.00027 0.00037 -0.00012
N2 -0.00087 -0.00041 -0.00040
N3 -0.00002 0.00038 0.00076
N4 0.00007 0.00069 -0.00047
N5 -0.00043 -0.00050 -0.00125
N6 0.00019 0.00008 -0.00061
F1 0.00007 0.00004 -0.00123
F2 -0.00306 0.00022 -0.00202
F3 0.01248 0.00400 -0.00327
F4 -0.00562 0.00114 -0.00189
F5 0.00728 -0.01505 0.00775
F6 0.00255 0.01241 -0.00283
F7 0.00132 -0.00054 -0.00095
F8 -0.00050 -0.00154 0.00023
F9 -0.00119 0.00026 0.00111
F10 -0.00005 0.00003 -0.00023
F11 0.00354 0.00064 0.00746
F12 0.00026 -0.00006 -0.00050
F13 0.00000 0.00011 -0.00027
F14 0.00610 0.00399 0.01694
F15 -0.06370 -0.01051 -0.00695
F16 -0.00007 -0.00039 -0.00053
F17 0.00182 0.00108 -0.00167
F18 0.00018 -0.00011 -0.00040
F19 -0.00017 -0.00002 0.00003
F20 0.00203 0.00013 0.00157
F21 -0.00011 0.00012 -0.00028
F22 0.00705 -0.00118 -0.01065
F23 -0.00021 0.00035 0.00038
F24 0.00029 0.00007 -0.00018
Al1 0.00020 -0.00016 0.00081
Al2 0.00078 -0.00005 -0.00030
Al3 -0.00006 -0.00070 -0.00059
Al4 -0.00010 -0.00021 0.00024
Dy1 0.00016 -0.00034 0.00006
Dy2 -0.00339 0.00054 -0.00004
Dy3 -0.00125 -0.00193 0.00060
Dy4 0.01547 -0.01341 -0.00756
Dy5 -0.00480 0.00557 -0.00275
Dy6 0.01665 0.01602 0.00339
Dy7 0.01134 -0.00123 0.00554
Dy8 0.00017 0.00014 0.00076
Dy9 -0.00505 -0.00025 -0.00029
Dy10 0.00093 0.00024 0.00060

F15 moved by -0.01500 -0.00001 0.00003; energy -103969.032792
N1 -0.00139 -0.00145 0.00043
N2 -0.00086 -0.00071 0.00009
N3 -0.00049 0.00072 0.00052
N4 -0.00056 0.00043 -0.00082
N5 0.00040 0.00078 0.00183
N6 -0.00021 0.00020 -0.00001
F1 -0.00023 -0.00005 0.00111
F2 0.00296 -0.00018 0.00167
F3 -0.01240 -0.00376 0.00353
F4 0.00570 -0.00145 0.00213
F5 -0.00719 0.01469 -0.00720
F6 -0.00251 -0.01245 0.00322
F7 -0.00127 0.00034 0.00080
F8 0.00036 0.00159 -0.00010
F9 0.00098 -0.00031 -0.00109
F10 -0.00018 -0.00005 0.00023
F11 -0.00349 -0.00040 -0.00744
F12 -0.00030 0.00014 0.00012
F13 0.00000 0.00006 0.00003
F14 -0.00609 -0.00374 -0.01639
F15 0.06379 0.00987 0.00649
F16 0.00013 0.00031 0.00013
F17 -0.00176 -0.00073 0.00149
F18 -0.00018 0.00007 0.00022
F19 0.00014 -0.00027 -0.00026
F20 -0.00206 -0.00043 -0.00135
F21 -0.00003 0.00013 0.00020
F22 -0.00729 0.00145 0.01099
F23 0.00077 -0.00033 -0.00046
F24 0.00028 -0.00006 0.00025
Al1 0.00068 0.00068 -0.00051
Al2 0.00011 0.00057 -0.00001
Al3 -0.00012 0.00035 0.00029
Al4 -0.00009 -0.00013 0.00005
Dy1 0.00008 -0.00096 -0.00056
Dy2 0.00366 -0.00185 0.00050
Dy3 0.00134 0.00218 0.00070
Dy4 -0.01592 0.01303 0.00725
Dy5 0.00455 -0.00607 0.00321
Dy6 -0.01646 -0.01503 -0.00458
Dy7 -0.01105 0.00146 -0.00591
Dy8 0.00025 0.00002 -0.00044
Dy9 0.00595 0.00091 0.00044
Dy10 -0.00003 0.00044 -0.00079

F15 moved by 0.00233 0.01482 0.00002; energy -103969.032198
N1 0.00026 0.00187 -0.00161
N2 -0.00107 -0.00035 -0.00037
N3 -0.00051 0.00091 0.00219
N4 0.00031 0.00130 0.00091
N5 -0.00047 -0.00226 -0.00340
N6 0.00003 -0.00084 0.00026
F1 -0.00145 -0.00374 0.00418
F2 0.00687 0.00311 0.00511
F3 0.00838 -0.00094 -0.00453
F4 -0.00120 0.01573 -0.02214
F5 -0.01563 0.01555 -0.01064
F6 0.01260 0.02221 -0.00900
F7 -0.00564 0.00023 0.00188
F8 -0.00413 0.00846 0.00065
F9 -0.00282 0.00398 0.00527
F10 0.00014 -0.00039 0.00133
F11 0.00204 -0.00550 0.00206
F12 -0.00022 -0.00071 -0.00201
F13 0.00015 0.00074 0.00061
F14 0.00731 -0.00430 0.01573
F15 -0.02158 -0.14143 -0.00728
F16 -0.00026 -0.00034 -0.00259
F17 0.00387 0.01828 -0.01007
F18 -0.00006 0.00307 -0.00078
F19 -0.00040 -0.00081 0.00063
F20 0.00615 0.00388 0.00524
F21 -0.00032 0.00050 0.00017
F22 0.00051 -0.00470 0.00158
F23 -0.00011 0.00033 -0.00140
F24 0.00042 0.00004 -0.00035
Al1 -0.00050 0.00045 0.00062
Al2 0.00147 0.00023 0.00050
Al3 0.00001 -0.00307 -0.00291
Al4 -0.00006 -0.00047 -0.00066
Dy1 0.00017 0.00052 -0.00133
Dy2 -0.00176 -0.00009 -0.00525
Dy3 -0.00075 0.00074 -0.00463
Dy4 -0.00541 0.03117 0.01612
Dy5 0.00640 -0.00269 0.01144
Dy6 0.00639 0.02824 0.00749
Dy7 0.00089 0.02093 0.00250
Dy8 0.00044 -0.00107 0.00093
Dy9 -0.00058 -0.01215 0.00288
Dy10 0.00013 0.00341 0.00065

F15 moved by -0.00233 -0.01482 -0.00002; energy -103969.032203
N1 -0.00188 -0.00288 0.00195
N2 -0.00066 -0.00077 0.00004
N3 0.00001 0.00018 -0.00091
N4 -0.00081 -0.00020 -0.00219
N5 0.00044 0.00256 0.00398
N6 -0.00005 0.00112 -0.00091
F1 0.00131 0.00382 -0.00434
F2 -0.00708 -0.00306 -0.00551
F3 -0.00838 0.00081 0.00483
F4 0.00129 -0.01567 0.02168
F5 0.01600 -0.01574 0.01126
F6 -0.01303 -0.02276 0.00962
F7 0.00582 -0.00036 -0.00201
F8 0.00388 -0.00838 -0.00055
F9 0.00256 -0.00402 -0.00516
F10 -0.00037 0.00037 -0.00134
F11 -0.00190 0.00581 -0.00179
F12 0.00020 0.00077 0.00163
F13 -0.00015 -0.00056 -0.00087
F14 -0.00735 0.00422 -0.01550
F15 0.01830 0.14109 0.00858
F16 0.00031 0.00025 0.00218
F17 -0.00372 -0.01783 0.00976
F18 0.00007 -0.00313 0.00058
F19 0.00037 0.00052 -0.00086
F20 -0.00604 -0.00416 -0.00486
F21 0.00018 -0.00025 -0.00027
F22 -0.00052 0.00491 -0.00167
F23 0.00065 -0.00028 0.00132
F24 0.00015 -0.00002 0.00041
Al1 0.00139 0.00005 -0.00030
Al2 -0.00058 0.00028 -0.00079
Al3 -0.00018 0.00271 0.00256
Al4 -0.00012 0.00013 0.00096
Dy1 0.00008 -0.00182 0.00085
Dy2 0.00200 -0.00111 0.00577
Dy3 0.00082 -0.00060 0.00594
Dy4 0.00619 -0.03496 -0.01889
Dy5 -0.00663 0.00253 -0.01111
Dy6 -0.00426 -0.02345 -0.00793
Dy7 -0.00057 -0.02129 -0.00190
Dy8 -0.00001 0.00124 -0.00058
Dy9 0.00150 0.01269 -0.00283
Dy10 0.00077 -0.00272 -0.00082

F15 moved by 0.00071 0.00432 0.01435; energy -103969.032440
N1 -0.00555 -0.00506 0.00128
N2 -0.00151 -0.00129 0.00457
N3 -0.00035 0.00154 0.00375
N4 0.00009 0.00128 0.00252
N5 0.00020 0.00153 0.00697
N6 -0.00034 -0.00139 0.00406
F1 -0.00204 -0.00199 0.00621
F2 0.00616 0.00218 0.00498
F3 0.00192 -0.00251 -0.00526
F4 -0.00163 -0.01466 0.00313
F5 0.00012 -0.00338 -0.00882
F6 0.00426 0.00368 -0.01021
F7 -0.00531 0.00080 -0.00010
F8 -0.00176 0.00139 -0.00432
F9 -0.00084 0.00193 0.00046
F10 0.00025 -0.00069 0.00420
F11 0.00815 -0.00149 0.01042
F12 0.00024 -0.00089 0.00222
F13 -0.00045 0.00126 0.00343
F14 0.01893 0.00793 0.02354
F15 -0.01320 -0.04651 -0.10107
F16 0.00007 -0.00037 0.00205
F17 0.00195 0.01474 -0.00994
F18 0.00028 0.00147 0.00164
F19 -0.00090 -0.00004 0.00347
F20 0.00143 0.00179 -0.00013
F21 0.00031 0.00010 0.00243
F22 -0.00924 0.00041 0.00901
F23 0.00127 -0.00095 0.00065
F24 0.00051 -0.00077 0.00275
Al1 0.00128 0.00108 -0.00317
Al2 -0.00068 0.00215 -0.00346
Al3 -0.00071 0.00035 -0.00249
Al4 0.00018 -0.00095 -0.00406
Dy1 0.00032 -0.00140 -0.00697
Dy2 -0.00117 -0.00462 -0.00730
Dy3 -0.00154 -0.00236 -0.00984
Dy4 -0.00607 0.02294 0.03362
Dy5 -0.00358 0.00523 0.00350
Dy6 0.00201 0.00923 0.02877
Dy7 0.00498 0.00694 0.01615
Dy8 -0.00042 0.00005 -0.00725
Dy9 0.00111 -0.00165 0.00818
Dy10 0.00128 0.00300 -0.00959

F15 moved by -0.00071 -0.00432 -0.01435; energy -103969.032438
N1 0.00376 0.00388 -0.00098
N2 -0.00022 0.00016 -0.00488
N3 -0.00016 -0.00043 -0.00248
N4 -0.00057 -0.00016 -0.00382
N5 -0.00024 -0.00124 -0.00636
N6 0.00033 0.00167 -0.00468
F1 0.00193 0.00203 -0.00641
F2 -0.00635 -0.00216 -0.00539
F3 -0.00212 0.00247 0.00567
F4 0.00174 0.01455 -0.00286
F5 -0.00020 0.00355 0.00917
F6 -0.00423 -0.00344 0.01058
F7 0.00551 -0.00097 -0.00001
F8 0.00164 -0.00144 0.00443
F9 0.00064 -0.00198 -0.00050
F10 -0.00047 0.00068 -0.00422
F11 -0.00834 0.00183 -0.01052
F12 -0.00026 0.00098 -0.00256
F13 0.00045 -0.00109 -0.00368
F14 -0.01821 -0.00753 -0.02257
F15 0.01190 0.04886 0.10065
F16 -0.00002 0.00030 -0.00241
F17 -0.00187 -0.01466 0.00988
F18 -0.00028 -0.00157 -0.00181
F19 0.00087 -0.00025 -0.00371
F20 -0.00149 -0.00209 0.00031
F21 -0.00045 0.00015 -0.00252
F22 0.00889 -0.00016 -0.00882
F23 -0.00070 0.00096 -0.00074
F24 0.00005 0.00078 -0.00268
Al1 -0.00040 -0.00057 0.00347
Al2 0.00157 -0.00163 0.00315
Al3 0.00052 -0.00067 0.00222
Al4 -0.00036 0.00061 0.00437
Dy1 -0.00007 0.00009 0.00648
Dy2 0.00141 0.00329 0.00780
Dy3 0.00164 0.00260 0.01116
Dy4 0.00660 -0.02632 -0.03573
Dy5 0.00328 -0.00553 -0.00338
Dy6 -0.00139 -0.00800 -0.02993
Dy7 -0.00458 -0.00759 -0.01470
Dy8 0.00084 0.00012 0.00755
Dy9 -0.00019 0.00233 -0.00792
Dy10 -0.00037 -0.00238 0.00940

F19 moved by 0.01500 0.00001 -0.00003; energy -103969.032644
N1 -0.00150 -0.00077 -0.00110
N2 0.00634 -0.00027 -0.00677
N3 0.00081 -0.00158 -0.00427
N4 0.00040 0.00062 0.00367
N5 0.00055 -0.00071 -0.00098
N6 0.00086 0.00137 -0.00025
F1 0.00992 -0.00346 0.00904
F2 -0.00411 0.00123 -0.00209
F3 0.00039 -0.00029 -0.00010
F4 -0.00046 -0.00001 0.00048
F5 0.00024 0.00001 -0.00113
F6 -0.00005 0.00008 -0.00088
F7 0.00394 -0.00060 -0.00737
F8 -0.00018 0.00016 -0.00042
F9 -0.00070 -0.00006 -0.00061
F10 0.01935 -0.00231 0.00371
F11 -0.00244 -0.00430 -0.00627
F12 0.00828 0.00154 0.00473
F13 0.00532 0.01552 0.00441
F14 -0.00005 0.00011 -0.00055
F15 -0.00017 -0.00040 -0.00072
F16 -0.00434 0.00158 0.00169
F17 0.00028 0.00077 -0.00067
F18 0.00203 0.00577 0.00025
F19 -0.08350 -0.04775 0.00249
F20 0.00015 -0.00001 -0.00052
F21 0.00128 -0.00329 -0.00020
F22 0.00013 -0.00003 -0.00072
F23 0.00052 -0.00002 -0.00130
F24 -0.00152 0.00139 -0.00123
Al1 0.00065 -0.00012 0.00117
Al2 0.00048 -0.00136 0.00154
Al3 0.00311 -0.00049 0.00118
Al4 -0.00594 0.00326 -0.00328
Dy1 0.00956 0.00008 -0.00535
Dy2 -0.00164 -0.00045 0.00150
Dy3 0.00761 0.00200 0.00351
Dy4 0.00008 0.00141 -0.00012
Dy5 -0.00068 0.00037 -0.00061
Dy6 -0.00004 -0.00009 0.00077
Dy7 0.00017 0.00017 0.00218
Dy8 -0.00483 -0.00359 -0.00285
Dy9 0.00062 0.00035 0.00230
Dy10 0.02906 0.03419 0.00574

F19 moved by -0.01500 -0.00001 0.00003; energy -103969.032648
N1 -0.00018 -0.00034 0.00145
N2 -0.00801 -0.00083 0.00632
N3 -0.00137 0.00265 0.00550
N4 -0.00083 0.00049 -0.00493
N5 -0.00058 0.00116 0.00170
N6 -0.00086 -0.00107 -0.00040
F1 -0.00997 0.00346 -0.00895
F2 0.00405 -0.00117 0.00168
F3 -0.00051 0.00034 0.00046
F4 0.00054 -0.00018 -0.00032
F5 -0.00019 -0.00007 0.00158
F6 0.00003 0.00000 0.00126
F7 -0.00392 0.00041 0.00739
F8 0.00004 -0.00015 0.00056
F9 0.00049 0.00001 0.00062
F10 -0.01983 0.00227 -0.00386
F11 0.00260 0.00455 0.00632
F12 -0.00820 -0.00144 -0.00505
F13 -0.00526 -0.01553 -0.00470
F14 0.00007 0.00005 0.00082
F15 0.00016 0.00033 0.00091
F16 0.00432 -0.00168 -0.00208
F17 -0.00023 -0.00048 0.00052
F18 -0.00205 -0.00590 -0.00044
F19 0.08285 0.04588 -0.00423
F20 -0.00017 -0.00029 0.00076
F21 -0.00147 0.00356 0.00010
F22 -0.00027 0.00028 0.00082
F23 0.00002 0.00005 0.00123
F24 0.00207 -0.00144 0.00131
Al1 0.00019 0.00062 -0.00087
Al2 0.00045 0.00182 -0.00180
Al3 -0.00328 0.00016 -0.00151
Al4 0.00572 -0.00360 0.00376
Dy1 -0.00933 -0.00158 0.00468
Dy2 0.00188 -0.00086 -0.00102
Dy3 -0.00899 -0.00248 -0.00110
Dy4 -0.00021 -0.00179 -0.00021
Dy5 0.00044 -0.00072 0.00090
Dy6 0.00013 0.00032 -0.00209
Dy7 0.00026 -0.00002 -0.00256
Dy8 0.00522 0.00372 0.00323
Dy9 0.00027 0.00033 -0.00217
Dy10 -0.02606 -0.03084 -0.00559

F19 moved by 0.00233 0.01482 0.00002; energy -103969.032437
N1 -0.00023 0.00016 -0.00070
N2 0.00557 0.00290 -0.01221
N3 -0.00187 -0.00394 -0.00006
N4 0.00160 -0.00291 0.00125
N5 0.00007 0.00978 0.00435
N6 0.00037 0.00353 -0.00128
F1 0.00389 -0.00635 0.00374
F2 -0.00195 0.00191 -0.00623
F3 -0.00058 -0.00019 0.00104
F4 0.00035 0.00039 0.00173
F5 0.00004 0.00003 -0.00054
F6 0.00007 0.00015 -0.00037
F7 0.00222 -0.00027 -0.00508
F8 0.00002 0.00081 0.00070
F9 -0.00037 0.00009 0.00012
F10 0.00543 -0.00544 0.00131
F11 -0.00258 -0.00395 0.00508
F12 0.00822 0.00415 0.00547
F13 0.01507 0.02326 0.00382
F14 -0.00016 -0.00020 0.00025
F15 0.00010 -0.00078 0.00027
F16 -0.00327 0.00880 0.00359
F17 -0.00006 0.00116 -0.00041
F18 0.00060 0.00491 -0.00080
F19 -0.06041 -0.10304 -0.01215
F20 0.00015 0.00008 0.00008
F21 -0.00563 0.00839 0.00106
F22 0.00025 -0.00011 -0.00003
F23 -0.00021 0.00071 -0.00110
F24 -0.00114 0.00981 -0.00846
Al1 -0.00124 -0.00353 0.00566
Al2 0.00266 -0.00462 0.00374
Al3 0.00086 0.00046 0.00116
Al4 -0.00123 0.00635 0.00167
Dy1 0.00315 0.00339 -0.00683
Dy2 -0.00041 -0.00088 0.00031
Dy3 0.00136 0.01589 0.00576
Dy4 0.00044 0.00271 0.00181
Dy5 0.00020 -0.00390 -0.00552
Dy6 -0.00001 -0.00050 -0.00174
Dy7 0.00012 0.00010 -0.00108
Dy8 0.00053 -0.01601 0.00013
Dy9 0.00051 -0.00003 0.00075
Dy10 0.02752 0.04674 0.00974

F19 moved by -0.00233 -0.01482 -0.00002; energy -103969.032451
N1 -0.00147 -0.00130 0.00100
N2 -0.00720 -0.00405 0.01170
N3 0.00135 0.00505 0.00139
N4 -0.00207 0.00405 -0.00245
N5 -0.00012 -0.00949 -0.00375
N6 -0.00039 -0.00320 0.00059
F1 -0.00412 0.00629 -0.00390
F2 0.00183 -0.00185 0.00592
F3 0.00046 0.00022 -0.00069
F4 -0.00026 -0.00059 -0.00155
F5 0.00001 -0.00009 0.00096
F6 -0.00009 -0.00006 0.00072
F7 -0.00213 0.00008 0.00494
F8 -0.00017 -0.00080 -0.00057
F9 0.00016 -0.00015 -0.00011
F10 -0.00558 0.00538 -0.00127
F11 0.00266 0.00409 -0.00506
F12 -0.00804 -0.00402 -0.00568
F13 -0.01561 -0.02381 -0.00415
F14 0.00018 0.00036 0.00000
F15 -0.00010 0.00070 -0.00010
F16 0.00326 -0.00869 -0.00386
F17 0.00011 -0.00086 0.00025
F18 -0.00059 -0.00488 0.00064
F19 0.05790 0.10129 0.01202
F20 -0.00017 -0.00038 0.00015
F21 0.00556 -0.00820 -0.00116
F22 -0.00039 0.00036 0.00012
F23 0.00077 -0.00069 0.00100
F24 0.00169 -0.00959 0.00833
Al1 0.00212 0.00403 -0.00528
Al2 -0.00176 0.00510 -0.00400
Al3 -0.00103 -0.00075 -0.00148
Al4 0.00100 -0.00656 -0.00142
Dy1 -0.00279 -0.00546 0.00540
Dy2 0.00066 -0.00047 0.00019
Dy3 -0.00202 -0.01609 -0.00390
Dy4 -0.00065 -0.00313 -0.00207
Dy5 -0.00041 0.00357 0.00575
Dy6 0.00009 0.00073 0.00044
Dy7 0.00031 0.00005 0.00079
Dy8 -0.00006 0.01613 0.00022
Dy9 0.00039 0.00071 -0.00056
Dy10 -0.02330 -0.04305 -0.00952

F19 moved by 0.00071 0.00432 0.01435; energy -103969.032651
N1 0.00083 -0.00029 0.00374
N2 0.00291 0.00000 -0.01168
N3 -0.00468 -0.00085 0.00604
N4 0.00417 -0.00068 0.00692
N5 -0.00012 0.01278 0.00882
N6 0.00060 0.00299 -0.00321
F1 0.00579 0.00061 0.00374
F2 0.00130 -0.00361 0.00357
F3 -0.00172 0.00078 0.00268
F4 0.00098 0.00072 0.00219
F5 0.00041 -0.00025 0.00346
F6 -0.00074 0.00002 0.00365
F7 -0.00099 -0.00092 0.00416
F8 0.00015 0.00099 0.00300
F9 -0.00060 0.00026 0.00349
F10 0.00067 -0.00095 -0.00633
F11 -0.00519 0.00739 0.01878
F12 -0.00001 0.00190 -0.00196
F13 0.00726 0.00774 -0.00662
F14 0.00046 -0.00044 0.00315
F15 0.00018 0.00044 0.00351
F16 -0.00038 0.00459 -0.00176
F17 -0.00017 -0.00087 0.00170
F18 -0.00123 -0.00326 -0.00201
F19 -0.01432 -0.04139 -0.07270
F20 0.00065 -0.00015 0.00264
F21 -0.00340 0.00426 -0.00359
F22 -0.00040 0.00060 0.00226
F23 -0.00068 0.00083 0.00088
F24 -0.00031 -0.00141 -0.00239
Al1 -0.00268 -0.00159 0.00146
Al2 0.00383 -0.00379 0.00277
Al3 0.00013 0.00244 -0.00436
Al4 -0.00135 0.00525 0.00532
Dy1 -0.00109 -0.00595 0.00900
Dy2 -0.00017 -0.00389 -0.00408
Dy3 -0.00380 0.00682 0.01971
Dy4 -0.00151 0.00219 -0.01071
Dy5 0.00112 -0.00619 -0.00414
Dy6 0.00027 -0.00037 -0.00886
Dy7 0.00092 -0.00028 -0.00857
Dy8 0.00099 -0.00445 0.00912
Dy9 -0.00024 0.00093 -0.00732
Dy10 0.01218 0.01709 0.02455

F19 moved by -0.00071 -0.00432 -0.01435; energy -103969.032649
N1 -0.00256 -0.00084 -0.00343
N2 -0.00465 -0.00116 0.01148
N3 0.00429 0.00200 -0.00483
N4 -0.00478 0.00183 -0.00835
N5 0.00008 -0.01276 -0.00839
N6 -0.00062 -0.00276 0.00266
F1 -0.00578 -0.00059 -0.00386
F2 -0.00143 0.00361 -0.00394
F3 0.00161 -0.00073 -0.00235
F4 -0.00089 -0.00091 -0.00207
F5 -0.00036 0.00019 -0.00305
F6 0.00072 0.00006 -0.00331
F7 0.00110 0.00074 -0.00437
F8 -0.00030 -0.00098 -0.00290
F9 0.00040 -0.00032 -0.00351
F10 -0.00087 0.00094 0.00642
F11 0.00503 -0.00694 -0.01803
F12 -0.00011 -0.00187 0.00153
F13 -0.00728 -0.00756 0.00650
F14 -0.00045 0.00061 -0.00292
F15 -0.00017 -0.00051 -0.00335
F16 0.00046 -0.00466 0.00134
F17 0.00023 0.00118 -0.00187
F18 0.00123 0.00320 0.00182
F19 0.01434 0.04256 0.07347
F20 -0.00068 -0.00014 -0.00244
F21 0.00328 -0.00401 0.00359
F22 0.00026 -0.00035 -0.00218
F23 0.00126 -0.00082 -0.00095
F24 0.00088 0.00136 0.00257
Al1 0.00361 0.00215 -0.00125
Al2 -0.00299 0.00437 -0.00316
Al3 -0.00032 -0.00281 0.00407
Al4 0.00117 -0.00563 -0.00521
Dy1 0.00159 0.00333 -0.01112
Dy2 0.00044 0.00263 0.00459
Dy3 0.00327 -0.00695 -0.01788
Dy4 0.00126 -0.00255 0.01047
Dy5 -0.00131 0.00574 0.00455
Dy6 -0.00019 0.00060 0.00764
Dy7 -0.00050 0.00044 0.00832
Dy8 -0.00058 0.00466 -0.00888
Dy9 0.00114 -0.00026 0.00755
Dy10 -0.01081 -0.01606 -0.02498

F21 moved by 0.01500 0.00001 -0.00003; energy -103969.032286
N1 0.00023 -0.00170 -0.00018
N2 -0.00722 -0.00432 -0.00456
N3 -0.00412 -0.00272 0.00201
N4 0.00932 -0.00639 0.00382
N5 0.00072 0.00574 0.00633
N6 0.00404 0.00094 -0.01422
F1 -0.00050 -0.00038 0.00025
F2 0.00092 -0.00095 -0.00271
F3 -0.00067 -0.00016 0.00098
F4 0.00063 0.00002 0.00094
F5 -0.00012 0.00005 0.00051
F6 0.00004 0.00023 0.00050
F7 0.00010 0.00041 0.00035
F8 0.00016 0.00037 0.00095
F9 -0.00036 -0.00016 0.00096
F10 0.00172 0.00278 -0.00133
F11 0.00031 -0.00100 -0.00003
F12 -0.00208 -0.00215 0.00156
F13 0.02554 0.00146 -0.00217
F14 -0.00012 -0.00003 0.00075
F15 -0.00004 -0.00029 0.00056
F16 0.00681 -0.00200 0.00472
F17 -0.00042 0.00036 0.00043
F18 0.00724 -0.00067 0.00967
F19 0.00137 -0.00601 -0.00189
F20 0.00019 0.00015 0.00056
F21 -0.13176 0.08734 -0.01849
F22 0.00037 0.00021 0.00027
F23 -0.00038 -0.00038 -0.00043
F24 0.00684 -0.00363 -0.00563
Al1 -0.00527 -0.00061 0.00318
Al2 0.00652 -0.00052 0.00150
Al3 0.00089 0.00214 -0.00154
Al4 -0.00154 0.00289 0.00576
Dy1 0.01354 -0.00874 0.01679
Dy2 -0.00055 -0.00639 0.00022
Dy3 -0.00811 -0.00075 0.00214
Dy4 0.00139 0.00005 -0.00041
Dy5 -0.00103 0.00197 -0.00407
Dy6 0.00024 0.00006 -0.00245
Dy7 0.00013 -0.00049 -0.00195
Dy8 0.07269 -0.05825 -0.00276
Dy9 0.00048 0.00080 -0.00131
Dy10 0.00187 0.00073 0.00043

F21 moved by -0.01500 -0.00001 0.00003; energy -103969.032306
N1 -0.00194 0.00058 0.00049
N2 0.00536 0.00326 0.00425
N3 0.00368 0.00383 -0.00071
N4 -0.00982 0.00749 -0.00507
N5 -0.00071 -0.00545 -0.00572
N6 -0.00414 -0.00062 0.01345
F1 0.00035 0.00036 -0.00039
F2 -0.00100 0.00099 0.00236
F3 0.00054 0.00020 -0.00063
F4 -0.00053 -0.00021 -0.00078
F5 0.00017 -0.00011 -0.00009
F6 -0.00005 -0.00015 -0.00014
F7 -0.00002 -0.00060 -0.00049
F8 -0.00030 -0.00036 -0.00082
F9 0.00015 0.00011 -0.00096
F10 -0.00197 -0.00278 0.00133
F11 -0.00025 0.00125 0.00017
F12 0.00198 0.00224 -0.00191
F13 -0.02611 -0.00110 0.00196
F14 0.00014 0.00020 -0.00049
F15 0.00003 0.00021 -0.00038
F16 -0.00665 0.00188 -0.00499
F17 0.00047 -0.00006 -0.00059
F18 -0.00718 0.00060 -0.00962
F19 -0.00137 0.00574 0.00167
F20 -0.00021 -0.00044 -0.00034
F21 0.12809 -0.08348 0.02014
F22 -0.00051 0.00004 -0.00018
F23 0.00094 0.00039 0.00035
F24 -0.00615 0.00358 0.00557
Al1 0.00614 0.00110 -0.00279
Al2 -0.00562 0.00097 -0.00191
Al3 -0.00106 -0.00246 0.00125
Al4 0.00135 -0.00319 -0.00547
Dy1 -0.01401 0.00838 -0.01874
Dy2 0.00082 0.00507 0.00027
Dy3 0.00822 0.00092 -0.00094
Dy4 -0.00161 -0.00042 0.00015
Dy5 0.00085 -0.00236 0.00435
Dy6 -0.00016 0.00016 0.00117
Dy7 0.00030 0.00065 0.00164
Dy8 -0.06753 0.05377 0.00271
Dy9 0.00042 -0.00012 0.00149
Dy10 -0.00108 -0.00001 -0.00064

F21 moved by 0.00233 0.01482 0.00002; energy -103969.032845
N1 -0.00087 0.00080 0.00032
N2 -0.00158 0.01531 0.00852
N3 0.00143 0.00491 -0.00280
N4 -0.00612 0.00785 -0.00414
N5 0.00109 -0.00514 0.00096
N6 -0.00072 -0.00467 0.00545
F1 0.00000 0.00240 0.00091
F2 -0.00047 -0.00073 0.00138
F3 0.00030 0.00028 -0.00048
F4 -0.00016 0.00001 -0.00122
F5 -0.00003 0.00000 0.00040
F6 0.00003 0.00007 0.00032
F7 -0.00006 -0.00031 0.00044
F8 -0.00018 -0.00043 -0.00067
F9 -0.00005 -0.00001 -0.00094
F10 0.00433 0.00944 -0.00150
F11 -0.00018 0.00188 0.00038
F12 -0.00135 0.00485 -0.00365
F13 -0.00147 -0.00645 -0.00007
F14 -0.00015 -0.00007 -0.00012
F15 -0.00002 0.00030 0.00003
F16 -0.00211 0.00275 -0.00470
F17 0.00015 -0.00036 -0.00028
F18 -0.00024 -0.00471 -0.00040
F19 -0.00325 0.00783 0.00139
F20 -0.00014 -0.00031 -0.00038
F21 0.06321 -0.06737 0.01112
F22 0.00008 -0.00012 -0.00006
F23 0.00037 0.00026 0.00087
F24 -0.00288 0.00317 0.00453
Al1 0.00094 0.00054 -0.00396
Al2 0.00024 0.00163 -0.00723
Al3 -0.00007 -0.00227 0.00092
Al4 -0.00056 -0.00934 0.00024
Dy1 -0.00749 0.01155 -0.01033
Dy2 -0.00002 0.00340 0.00152
Dy3 -0.00130 -0.00012 -0.00491
Dy4 -0.00018 -0.00029 -0.00226
Dy5 0.00045 -0.00010 0.00462
Dy6 0.00004 0.00037 0.00103
Dy7 0.00008 -0.00016 -0.00031
Dy8 -0.03838 0.04212 0.00226
Dy9 0.00050 -0.00013 0.00086
Dy10 -0.00322 -0.01860 0.00193

F21 moved by -0.00233 -0.01482 -0.00002; energy -103969.032840
N1 -0.00085 -0.00190 0.00000
N2 -0.00007 -0.01664 -0.00901
N3 -0.00194 -0.00382 0.00402
N4 0.00572 -0.00679 0.00287
N5 -0.00110 0.00543 -0.00033
N6 0.00063 0.00502 -0.00600
F1 -0.00014 -0.00239 -0.00101
F2 0.00037 0.00074 -0.00175
F3 -0.00042 -0.00023 0.00083
F4 0.00025 -0.00019 0.00137
F5 0.00008 -0.00006 0.00003
F6 -0.00005 0.00002 0.00004
F7 0.00014 0.00011 -0.00057
F8 0.00003 0.00045 0.00080
F9 -0.00016 -0.00004 0.00093
F10 -0.00439 -0.00930 0.00149
F11 0.00023 -0.00162 -0.00022
F12 0.00138 -0.00484 0.00336
F13 0.00157 0.00661 -0.00017
F14 0.00017 0.00023 0.00038
F15 0.00001 -0.00037 0.00015
F16 0.00214 -0.00284 0.00434
F17 -0.00010 0.00066 0.00012
F18 0.00015 0.00467 0.00015
F19 0.00310 -0.00799 -0.00160
F20 0.00011 0.00002 0.00061
F21 -0.06508 0.06826 -0.01058
F22 -0.00023 0.00037 0.00015
F23 0.00020 -0.00023 -0.00095
F24 0.00342 -0.00316 -0.00449
Al1 -0.00003 -0.00007 0.00430
Al2 0.00062 -0.00122 0.00694
Al3 -0.00009 0.00193 -0.00121
Al4 0.00035 0.00903 0.00014
Dy1 0.00729 -0.01281 0.00941
Dy2 0.00026 -0.00467 -0.00104
Dy3 0.00137 0.00046 0.00615
Dy4 -0.00004 -0.00007 0.00193
Dy5 -0.00066 -0.00034 -0.00431
Dy6 0.00004 -0.00015 -0.00231
Dy7 0.00035 0.00032 -0.00001
Dy8 0.04079 -0.04268 -0.00210
Dy9 0.00040 0.00080 -0.00069
Dy10 0.00418 0.01931 -0.00216

F21 moved by 0.00071 0.00432 0.01435; energy -103969.032722
N1 -0.00085 0.00052 0.00320
N2 -0.00115 0.00588 -0.00440
N3 -0.00097 -0.00137 0.00006
N4 0.00689 -0.00561 0.00348
N5 0.00138 0.00259 0.00625
N6 -0.00765 0.00478 0.00345
F1 -0.00030 0.00259 0.00032
F2 -0.00202 0.00270 0.00492
F3 -0.00109 -0.00008 0.00202
F4 0.00040 -0.00042 0.00167
F5 0.00031 -0.00006 0.00298
F6 -0.00060 0.00028 0.00314
F7 -0.00033 0.00042 0.00191
F8 0.00012 0.00068 0.00258
F9 -0.00051 0.00043 0.00231
F10 0.00106 0.00433 -0.00589
F11 0.00031 0.00109 0.00058
F12 0.00090 -0.00242 -0.00184
F13 0.00035 -0.00135 -0.00682
F14 0.00033 -0.00060 0.00245
F15 -0.00023 0.00031 0.00248
F16 -0.00177 -0.00021 -0.00389
F17 -0.00033 -0.00070 0.00226
F18 0.01042 -0.00469 0.00830
F19 -0.00109 0.00326 -0.00361
F20 0.00069 -0.00025 0.00221
F21 0.00033 -0.00664 -0.07435
F22 -0.00024 0.00019 0.00181
F23 0.00008 0.00056 0.00128
F24 0.00066 0.00056 -0.00318
Al1 0.00054 -0.00346 0.00222
Al2 0.00081 -0.00502 -0.00309
Al3 0.00116 0.00063 -0.00217
Al4 -0.00156 -0.00059 0.00712
Dy1 0.02377 -0.01654 0.04510
Dy2 -0.00111 0.00007 -0.00398
Dy3 -0.00168 -0.00666 0.00149
Dy4 -0.00075 -0.00304 -0.00989
Dy5 -0.00131 0.00358 -0.00435
Dy6 0.00028 0.00083 -0.00746
Dy7 0.00100 -0.00058 -0.00669
Dy8 -0.02598 0.02618 0.02343
Dy9 -0.00010 0.00009 -0.00639
Dy10 -0.00017 -0.00224 0.00898

F21 moved by -0.00071 -0.00432 -0.01435; energy -103969.032721
N1 -0.00086 -0.00166 -0.00286
N2 -0.00054 -0.00701 0.00416
N3 0.00048 0.00249 0.00125
N4 -0.00747 0.00679 -0.00484
N5 -0.00146 -0.00231 -0.00573
N6 0.00781 -0.00459 -0.00411
F1 0.00016 -0.00253 -0.00045
F2 0.00181 -0.00261 -0.00518
F3 0.00097 0.00012 -0.00167
F4 -0.00032 0.00022 -0.00153
F5 -0.00025 0.00000 -0.00255
F6 0.00057 -0.00020 -0.00277
F7 0.00042 -0.00060 -0.00205
F8 -0.00027 -0.00068 -0.00245
F9 0.00031 -0.00048 -0.00230
F10 -0.00129 -0.00437 0.00586
F11 -0.00026 -0.00081 -0.00045
F12 -0.00092 0.00251 0.00142
F13 -0.00028 0.00146 0.00655
F14 -0.00030 0.00077 -0.00218
F15 0.00023 -0.00038 -0.00230
F16 0.00181 0.00014 0.00343
F17 0.00039 0.00098 -0.00241
F18 -0.01016 0.00452 -0.00831
F19 0.00105 -0.00353 0.00335
F20 -0.00072 -0.00005 -0.00197
F21 0.00071 0.00544 0.07493
F22 0.00009 0.00006 -0.00172
F23 0.00048 -0.00054 -0.00134
F24 -0.00016 -0.00050 0.00334
Al1 0.00038 0.00402 -0.00202
Al2 0.00005 0.00560 0.00275
Al3 -0.00136 -0.00097 0.00185
Al4 0.00139 0.00022 -0.00687
Dy1 -0.02491 0.01664 -0.04672
Dy2 0.00139 -0.00138 0.00444
Dy3 0.00175 0.00685 -0.00011
Dy4 0.00051 0.00262 0.00951
Dy5 0.00111 -0.00393 0.00472
Dy6 -0.00020 -0.00059 0.00617
Dy7 -0.00058 0.00074 0.00638
Dy8 0.02640 -0.02586 -0.02267
Dy9 0.00100 0.00059 0.00655
Dy10 0.00106 0.00281 -0.00910

F23 moved by 0.01500 0.00001 -0.00003; energy -103969.032620
N1 0.03728 -0.00001 0.00167
N2 -0.00355 -0.00050 -0.00127
N3 -0.00029 0.00031 0.00099
N4 0.00152 -0.00192 0.00069
N5 0.01207 -0.01598 -0.01290
N6 0.00412 0.00681 0.00632
F1 -0.00007 0.00010 -0.00031
F2 -0.00012 0.00008 -0.00039
F3 -0.00007 -0.00022 0.00020
F4 0.00020 -0.00036 -0.00017
F5 -0.00594 0.00057 0.00081
F6 0.00257 0.00243 0.00002
F7 0.00000 0.00005 -0.00026
F8 0.00021 -0.00276 -0.00294
F9 0.00042 -0.00118 0.00065
F10 -0.00020 0.00029 -0.00011
F11 0.00006 0.00002 -0.00005
F12 -0.00029 -0.00025 -0.00045
F13 0.00071 0.00030 0.00005
F14 -0.00089 -0.00092 0.00079
F15 -0.00048 -0.00034 0.00121
F16 0.00021 -0.00014 -0.00045
F17 -0.00008 0.00017 -0.00024
F18 0.00000 0.00011 -0.00029
F19 0.00024 -0.00067 -0.00098
F20 -0.00181 -0.00128 0.00032
F21 -0.00072 0.00031 -0.00027
F22 0.00637 -0.00406 -0.00134
F23 -0.08690 0.02988 0.01070
F24 0.00097 0.00031 0.00000
Al1 -0.00504 -0.00397 -0.00037
Al2 0.02058 -0.00533 -0.00491
Al3 -0.00075 0.00200 -0.00185
Al4 0.00141 -0.00018 -0.00100
Dy1 -0.00051 0.00278 0.00232
Dy2 0.00006 -0.00035 0.00161
Dy3 -0.00008 -0.00013 0.00136
Dy4 -0.00008 -0.00095 0.00009
Dy5 0.00023 0.00047 0.00129
Dy6 -0.00039 0.00184 -0.00079
Dy7 0.00835 -0.00727 0.00396
Dy8 0.00071 0.00112 -0.00123
Dy9 0.00984 -0.00150 -0.00347
Dy10 0.00016 0.00037 0.00100

F23 moved by -0.01500 -0.00001 0.00003; energy -103969.032611
N1 -0.03862 -0.00122 -0.00126
N2 0.00185 -0.00061 0.00079
N3 -0.00018 0.00079 0.00033
N4 -0.00204 0.00301 -0.00194
N5 -0.01208 0.01659 0.01373
N6 -0.00420 -0.00650 -0.00691
F1 -0.00008 -0.00008 0.00015
F2 0.00000 -0.00004 0.00002
F3 -0.00004 0.00027 0.00013
F4 -0.00011 0.00017 0.00030
F5 0.00603 -0.00065 -0.00012
F6 -0.00256 -0.00235 0.00031
F7 0.00009 -0.00023 0.00010
F8 -0.00035 0.00269 0.00298
F9 -0.00061 0.00111 -0.00064
F10 -0.00003 -0.00029 0.00011
F11 -0.00001 0.00025 0.00018
F12 0.00026 0.00033 0.00005
F13 -0.00072 -0.00014 -0.00030
F14 0.00094 0.00109 -0.00051
F15 0.00050 0.00027 -0.00108
F16 -0.00015 0.00006 0.00004
F17 0.00014 0.00012 0.00007
F18 0.00000 -0.00016 0.00010
F19 -0.00026 0.00039 0.00076
F20 0.00177 0.00099 -0.00006
F21 0.00059 -0.00007 0.00020
F22 -0.00663 0.00438 0.00150
F23 0.08752 -0.03040 -0.00898
F24 -0.00040 -0.00029 0.00009
Al1 0.00596 0.00437 0.00056
Al2 -0.01963 0.00569 0.00429
Al3 0.00057 -0.00221 0.00147
Al4 -0.00157 -0.00027 0.00131
Dy1 0.00077 -0.00406 -0.00284
Dy2 0.00022 -0.00093 -0.00119
Dy3 0.00018 0.00035 -0.00004
Dy4 -0.00018 0.00057 -0.00037
Dy5 -0.00042 -0.00086 -0.00088
Dy6 0.00044 -0.00159 -0.00047
Dy7 -0.00914 0.00840 -0.00524
Dy8 -0.00025 -0.00092 0.00159
Dy9 -0.00823 0.00176 0.00282
Dy10 0.00069 0.00028 -0.00115

F23 moved by 0.00233 0.01482 0.00002; energy -103969.032707
N1 0.00055 -0.00913 -0.00242
N2 -0.00112 -0.00517 -0.00492
N3 0.00182 0.00687 -0.00317
N4 -0.00194 0.00680 -0.00372
N5 -0.01581 0.01062 0.01253
N6 0.00489 0.00628 0.01062
F1 -0.00014 -0.00008 0.00023
F2 0.00013 0.00001 0.00031
F3 -0.00019 0.00046 0.00047
F4 0.00006 0.00012 0.00064
F5 -0.00020 -0.00585 -0.00318
F6 -0.00272 -0.00258 0.00083
F7 -0.00001 -0.00022 0.00043
F8 -0.00047 0.00193 0.00214
F9 -0.00068 0.00090 -0.00049
F10 -0.00020 0.00003 -0.00039
F11 0.00006 0.00027 0.00030
F12 -0.00039 -0.00050 0.00020
F13 0.00048 0.00104 0.00132
F14 -0.00011 0.00424 -0.00218
F15 0.00026 0.00016 -0.00081
F16 0.00036 -0.00035 0.00048
F17 0.00018 -0.00005 0.00062
F18 0.00006 0.00001 0.00068
F19 -0.00001 0.00048 0.00040
F20 0.00110 0.00901 0.00444
F21 -0.00055 0.00045 0.00042
F22 -0.00261 0.00319 0.00026
F23 0.01695 -0.07869 -0.05250
F24 0.00069 -0.00219 0.00072
Al1 0.00173 0.01148 0.00432
Al2 -0.00328 0.04422 0.03537
Al3 -0.00123 -0.00153 0.00137
Al4 0.00030 -0.00283 0.00720
Dy1 -0.00093 -0.00879 -0.00138
Dy2 0.00036 -0.01312 0.00289
Dy3 0.00018 -0.00048 -0.00074
Dy4 -0.00002 0.00072 -0.00121
Dy5 -0.00022 -0.00063 -0.00184
Dy6 -0.00112 -0.00357 -0.00157
Dy7 -0.00374 0.01550 -0.00049
Dy8 0.00189 0.00328 -0.00496
Dy9 0.00617 0.00706 -0.00298
Dy10 -0.00054 0.00065 -0.00028

F23 moved by -0.00233 -0.01482 -0.00002; energy -103969.032708
N1 -0.00235 0.00809 0.00276
N2 -0.00060 0.00405 0.00449
N3 -0.00238 -0.00585 0.00454
N4 0.00151 -0.00574 0.00249
N5 0.01552 -0.01032 -0.01176
N6 -0.00480 -0.00596 -0.01101
F1 0.00000 0.00010 -0.00036
F2 -0.00025 0.00004 -0.00066
F3 0.00008 -0.00042 -0.00014
F4 0.00002 -0.00031 -0.00051
F5 0.00027 0.00575 0.00384
F6 0.00273 0.00268 -0.00047
F7 0.00009 0.00003 -0.00057
F8 0.00032 -0.00190 -0.00201
F9 0.00046 -0.00093 0.00049
F10 -0.00002 -0.00003 0.00041
F11 -0.00001 -0.00001 -0.00016
F12 0.00035 0.00056 -0.00058
F13 -0.00049 -0.00086 -0.00154
F14 0.00009 -0.00400 0.00238
F15 -0.00026 -0.00025 0.00099
F16 -0.00031 0.00026 -0.00088
F17 -0.00012 0.00036 -0.00079
F18 -0.00006 -0.00006 -0.00086
F19 -0.00002 -0.00076 -0.00062
F20 -0.00113 -0.00955 -0.00441
F21 0.00042 -0.00022 -0.00049
F22 0.00252 -0.00296 -0.00016
F23 -0.01536 0.07804 0.05006
F24 -0.00012 0.00220 -0.00064
Al1 -0.00084 -0.01092 -0.00397
Al2 0.00384 -0.04299 -0.03332
Al3 0.00107 0.00113 -0.00165
Al4 -0.00048 0.00248 -0.00706
Dy1 0.00118 0.00750 0.00085
Dy2 -0.00013 0.01188 -0.00242
Dy3 -0.00008 0.00070 0.00201
Dy4 -0.00023 -0.00112 0.00087
Dy5 0.00001 0.00025 0.00219
Dy6 0.00124 0.00381 0.00035
Dy7 0.00367 -0.01511 -0.00012
Dy8 -0.00143 -0.00306 0.00526
Dy9 -0.00530 -0.00652 0.00307
Dy10 0.00140 0.00000 0.00010

F23 moved by 0.00071 0.00432 0.01435; energy -103969.031814
N1 -0.00211 -0.00405 -0.01597
N2 -0.00305 -0.00275 0.01897
N3 -0.00074 0.00161 -0.00447
N4 0.00028 0.00341 -0.00572
N5 -0.01615 0.01400 0.00116
N6 0.00748 0.01132 0.00541
F1 -0.00027 -0.00208 0.00384
F2 0.00195 0.00053 0.00295
F3 -0.00104 -0.00007 0.00213
F4 0.00046 0.00032 0.00288
F5 0.00539 -0.00886 0.04048
F6 -0.00279 -0.00241 0.00157
F7 -0.00145 -0.00036 0.00448
F8 -0.00047 0.00475 0.00557
F9 -0.00122 0.00138 -0.00414
F10 0.00021 -0.00195 0.00149
F11 0.00044 0.00017 0.00217
F12 0.00108 0.00006 0.00484
F13 0.00084 0.00201 0.00277
F14 -0.00035 -0.00114 -0.00314
F15 0.00047 -0.00135 0.00095
F16 -0.00054 0.00041 0.00278
F17 0.00009 0.00124 0.00202
F18 0.00023 0.00031 0.00297
F19 -0.00122 -0.00080 0.00124
F20 0.00152 0.01042 0.00139
F21 -0.00059 0.00117 0.00113
F22 0.00452 -0.00418 -0.00450
F23 0.01420 -0.07686 -0.18227
F24 0.00044 -0.00130 -0.00096
Al1 0.00061 0.01158 0.00887
Al2 -0.00765 0.04789 0.08994
Al3 -0.00016 -0.00454 0.00801
Al4 -0.00115 0.00716 0.00306
Dy1 -0.00052 -0.00686 -0.00173
Dy2 0.00104 -0.00715 0.01535
Dy3 -0.00022 0.00042 -0.00823
Dy4 -0.00299 0.00064 -0.01336
Dy5 -0.00076 -0.00114 -0.00929
Dy6 -0.00088 -0.00239 -0.00347
Dy7 -0.00466 0.01016 0.02406
Dy8 -0.00325 -0.00249 -0.00915
Dy9 0.00799 -0.00204 0.01138
Dy10 0.00499 0.00383 -0.00747

F23 moved by -0.00071 -0.00432 -0.01435; energy -103969.031861
N1 0.00038 0.00304 0.01640
N2 0.00130 0.00161 -0.01889
N3 0.00023 -0.00046 0.00570
N4 -0.00078 -0.00225 0.00440
N5 0.01602 -0.01358 -0.00066
N6 -0.00737 -0.01083 -0.00598
F1 0.00013 0.00209 -0.00398
F2 -0.00208 -0.00049 -0.00333
F3 0.00092 0.00011 -0.00178
F4 -0.00036 -0.00051 -0.00273
F5 -0.00544 0.00927 -0.04156
F6 0.00282 0.00255 -0.00119
F7 0.00155 0.00017 -0.00465
F8 0.00033 -0.00480 -0.00551
F9 0.00103 -0.00144 0.00421
F10 -0.00044 0.00191 -0.00151
F11 -0.00039 0.00010 -0.00203
F12 -0.00110 0.00002 -0.00521
F13 -0.00082 -0.00183 -0.00304
F14 0.00036 0.00123 0.00345
F15 -0.00049 0.00129 -0.00072
F16 0.00059 -0.00048 -0.00318
F17 -0.00004 -0.00096 -0.00218
F18 -0.00023 -0.00037 -0.00315
F19 0.00119 0.00049 -0.00150
F20 -0.00157 -0.01094 -0.00121
F21 0.00044 -0.00090 -0.00123
F22 -0.00463 0.00438 0.00458
F23 -0.01318 0.07052 0.17423
F24 0.00013 0.00132 0.00099
Al1 0.00025 -0.01105 -0.00847
Al2 0.00736 -0.04121 -0.07972
Al3 -0.00004 0.00412 -0.00832
Al4 0.00097 -0.00745 -0.00263
Dy1 0.00077 0.00554 0.00130
Dy2 -0.00077 0.00588 -0.01488
Dy3 0.00030 -0.00019 0.00957
Dy4 0.00282 -0.00103 0.01311
Dy5 0.00056 0.00077 0.00964
Dy6 0.00097 0.00268 0.00214
Dy7 0.00480 -0.00970 -0.02466
Dy8 0.00364 0.00260 0.00950
Dy9 -0.00606 0.00196 -0.01261
Dy10 -0.00405 -0.00314 0.00730

Al1 moved by 0.01500 0.00001 -0.00003; energy -103969.030233
N1 0.03243 0.00447 0.00050
N2 -0.01856 -0.00364 -0.00051
N3 -0.00753 0.00150 0.00200
N4 0.00673 -0.00068 -0.00015
N5 0.13826 0.06781 -0.02022
N6 0.13248 -0.06444 -0.03150
F1 -0.00019 -0.00046 0.00045
F2 0.00023 0.00017 0.00024
F3 -0.00033 -0.00009 0.00054
F4 0.00013 -0.00010 0.00064
F5 -0.00093 0.00031 0.00051
F6 0.00085 0.00212 0.00094
F7 -0.00006 -0.00010 0.00061
F8 -0.00019 0.00068 0.00058
F9 -0.00107 -0.00144 -0.00002
F10 0.00007 0.00068 0.00016
F11 0.00020 -0.00002 0.00024
F12 -0.00117 -0.00165 0.00112
F13 0.00411 0.00192 0.00173
F14 -0.00383 -0.00189 0.00206
F15 -0.00024 -0.00096 0.00126
F16 0.00172 -0.00109 -0.00031
F17 -0.00002 0.00035 0.00016
F18 0.00033 0.00095 0.00139
F19 0.00022 -0.00189 -0.00289
F20 -0.00001 0.00208 -0.00276
F21 -0.00580 0.00152 -0.00007
F22 0.00600 -0.00100 -0.00043
F23 -0.00522 0.00218 -0.00020
F24 0.02032 -0.00658 0.00656
Al1 -0.40533 0.00187 0.08209
Al2 0.08805 -0.00014 -0.00069
Al3 -0.00438 -0.00309 -0.00147
Al4 0.00289 0.00006 0.00010
Dy1 0.00109 0.01887 0.01280
Dy2 0.00428 -0.02134 0.01292
Dy3 -0.00089 -0.00088 -0.00020
Dy4 0.00010 -0.00049 -0.00219
Dy5 -0.00061 0.00014 -0.00191
Dy6 0.00079 0.00101 -0.00117
Dy7 0.00561 -0.00160 -0.04189
Dy8 0.00570 0.00346 -0.03037
Dy9 0.00081 0.00214 0.00554
Dy10 0.00299 -0.00069 0.00382

Al1 moved by -0.01500 -0.00001 0.00003; energy -103969.030220
N1 -0.03414 -0.00439 0.00097
N2 0.01686 0.00266 -0.00010
N3 0.00707 -0.00024 -0.00069
N4 -0.00727 0.00178 -0.00111
N5 -0.12860 -0.05998 0.01885
N6 -0.14174 0.07232 0.03397
F1 0.00004 0.00048 -0.00059
F2 -0.00035 -0.00013 -0.00060
F3 0.00021 0.00013 -0.00020
F4 -0.00004 -0.00009 -0.00050
F5 0.00097 -0.00036 -0.00006
F6 -0.00085 -0.00203 -0.00062
F7 0.00014 -0.00009 -0.00076
F8 0.00004 -0.00067 -0.00046
F9 0.00087 0.00135 0.00000
F10 -0.00029 -0.00064 -0.00017
F11 -0.00015 0.00028 -0.00010
F12 0.00114 0.00172 -0.00153
F13 -0.00415 -0.00175 -0.00198
F14 0.00387 0.00206 -0.00186
F15 0.00024 0.00088 -0.00109
F16 -0.00166 0.00101 -0.00003
F17 0.00008 -0.00005 -0.00032
F18 -0.00034 -0.00101 -0.00158
F19 -0.00024 0.00159 0.00267
F20 -0.00002 -0.00238 0.00300
F21 0.00562 -0.00128 0.00005
F22 -0.00612 0.00126 0.00051
F23 0.00579 -0.00215 0.00020
F24 -0.01994 0.00706 -0.00707
Al1 0.40613 -0.01909 -0.08326
Al2 -0.08718 0.00127 0.00050
Al3 0.00415 0.00291 0.00129
Al4 -0.00309 -0.00063 0.00014
Dy1 -0.00076 -0.02027 -0.01339
Dy2 -0.00408 0.01997 -0.01235
Dy3 0.00100 0.00109 0.00150
Dy4 -0.00033 0.00010 0.00189
Dy5 0.00042 -0.00053 0.00226
Dy6 -0.00071 -0.00078 -0.00009
Dy7 -0.00545 0.00192 0.04131
Dy8 -0.00503 -0.00316 0.03079
Dy9 0.00022 -0.00149 -0.00542
Dy10 -0.00234 0.00136 -0.00399

Al1 moved by 0.00233 0.01482 0.00002; energy -103969.030652
N1 0.00288 0.09933 0.06593
N2 -0.00036 0.01124 -0.00304
N3 0.00167 -0.01299 0.00271
N4 -0.00302 -0.01890 0.00073
N5 0.10396 0.09214 -0.00807
N6 -0.06080 0.07173 0.01257
F1 0.00037 -0.00078 0.00016
F2 -0.00050 -0.00016 -0.00128
F3 -0.00002 -0.00044 0.00051
F4 0.00026 -0.00031 0.00002
F5 -0.00271 0.00256 0.00032
F6 0.00311 0.00352 -0.00436
F7 0.00028 0.00007 -0.00110
F8 0.00088 -0.00216 -0.00177
F9 0.00004 -0.00423 -0.00016
F10 0.00015 -0.00048 -0.00063
F11 -0.00025 -0.00033 -0.00016
F12 0.00111 0.00164 -0.00092
F13 0.00075 -0.00162 -0.00461
F14 0.00131 -0.00094 0.00504
F15 -0.00045 0.00009 0.00106
F16 -0.00204 0.00185 0.00359
F17 -0.00013 -0.00023 -0.00064
F18 -0.00026 0.00016 -0.00181
F19 -0.00035 -0.00414 -0.00135
F20 -0.00157 -0.00442 0.00241
F21 -0.00183 0.00080 -0.00399
F22 0.00015 0.00148 0.00593
F23 -0.00471 0.01220 0.00830
F24 -0.00191 0.04314 -0.03049
Al1 -0.05499 -0.34507 -0.04558
Al2 0.01336 -0.03141 -0.00096
Al3 -0.00461 0.04351 0.01028
Al4 0.00326 0.00473 -0.00104
Dy1 0.01124 0.03684 0.01307
Dy2 -0.01263 0.03293 -0.00976
Dy3 0.00005 0.00267 0.00429
Dy4 -0.00054 -0.00119 0.00198
Dy5 0.00091 0.00002 0.00105
Dy6 -0.00086 0.00407 -0.00143
Dy7 -0.00146 -0.02892 -0.02905
Dy8 0.00726 -0.02099 0.01050
Dy9 0.01207 0.00719 0.01017
Dy10 -0.00906 0.00583 -0.00844

Al1 moved by -0.00233 -0.01482 -0.00002; energy -103969.030645
N1 -0.00420 -0.10379 -0.07132
N2 -0.00129 -0.01241 0.00263
N3 -0.00220 0.01417 -0.00142
N4 0.00259 0.02011 -0.00198
N5 -0.09698 -0.08837 0.00757
N6 0.05870 -0.07092 -0.01262
F1 -0.00051 0.00078 -0.00029
F2 0.00038 0.00020 0.00091
F3 -0.00010 0.00048 -0.00015
F4 -0.00017 0.00011 0.00013
F5 0.00275 -0.00260 0.00011
F6 -0.00313 -0.00342 0.00467
F7 -0.00020 -0.00025 0.00095
F8 -0.00102 0.00216 0.00190
F9 -0.00027 0.00411 0.00020
F10 -0.00036 0.00046 0.00059
F11 0.00030 0.00059 0.00030
F12 -0.00114 -0.00157 0.00056
F13 -0.00073 0.00181 0.00434
F14 -0.00126 0.00113 -0.00480
F15 0.00045 -0.00015 -0.00087
F16 0.00210 -0.00193 -0.00393
F17 0.00018 0.00052 0.00048
F18 0.00026 -0.00020 0.00163
F19 0.00031 0.00383 0.00110
F20 0.00155 0.00411 -0.00216
F21 0.00164 -0.00051 0.00392
F22 -0.00030 -0.00120 -0.00577
F23 0.00523 -0.01215 -0.00832
F24 0.00291 -0.04391 0.03292
Al1 0.05012 0.34584 0.05012
Al2 -0.01254 0.03214 0.00061
Al3 0.00466 -0.04457 -0.01115
Al4 -0.00355 -0.00504 0.00144
Dy1 -0.01053 -0.03790 -0.01331
Dy2 0.01239 -0.03405 0.01003
Dy3 0.00005 -0.00244 -0.00297
Dy4 0.00031 0.00080 -0.00228
Dy5 -0.00111 -0.00041 -0.00074
Dy6 0.00094 -0.00382 0.00013
Dy7 0.00166 0.02879 0.02915
Dy8 -0.00663 0.02105 -0.01046
Dy9 -0.01111 -0.00649 -0.01008
Dy10 0.00985 -0.00507 0.00824

Al1 moved by 0.00071 0.00432 0.01435; energy -103969.030332
N1 -0.00369 0.09713 0.13459
N2 -0.00109 0.00593 0.00610
N3 0.00177 -0.00491 0.01148
N4 -0.00481 -0.00869 0.01078
N5 0.01784 0.02181 0.04353
N6 -0.04491 0.03476 0.05368
F1 0.00004 0.00288 -0.00486
F2 -0.00200 -0.00028 -0.00383
F3 0.00170 0.00023 -0.00305
F4 -0.00100 -0.00052 -0.00440
F5 -0.00263 0.00200 -0.00366
F6 0.00341 0.00205 -0.00706
F7 0.00100 0.00044 -0.00468
F8 0.00056 -0.00385 -0.00568
F9 0.00105 -0.00856 -0.00258
F10 -0.00038 0.00171 0.00150
F11 -0.00048 0.00014 -0.00278
F12 -0.00133 -0.00017 -0.00413
F13 0.00006 -0.00579 -0.00278
F14 0.00235 0.00194 0.00422
F15 0.00049 0.00035 -0.00308
F16 0.00140 -0.00039 -0.00903
F17 0.00035 -0.00004 -0.00283
F18 0.00006 -0.00061 -0.00410
F19 0.00085 0.00382 -0.00071
F20 -0.00206 -0.00491 0.00261
F21 0.00227 -0.00414 0.00214
F22 -0.00165 0.00759 0.00095
F23 -0.00160 0.00762 0.00983
F24 0.00432 -0.02287 0.06766
Al1 0.06300 -0.15147 -0.36541
Al2 0.00462 -0.00845 -0.02038
Al3 -0.00359 0.03025 -0.01703
Al4 0.00018 -0.00809 -0.01018
Dy1 0.01104 0.02052 -0.00742
Dy2 0.00547 0.00138 -0.01501
Dy3 -0.00048 0.00099 0.01070
Dy4 -0.00076 -0.00127 0.01288
Dy5 -0.00048 0.00044 0.01446
Dy6 -0.00187 0.00279 0.00738
Dy7 -0.04270 -0.02637 0.03639
Dy8 -0.03537 0.01451 0.03639
Dy9 0.01574 0.01254 0.01996
Dy10 0.01332 -0.01240 0.01744

Al1 moved by -0.00071 -0.00432 -0.01435; energy -103969.030268
N1 0.00242 -0.10876 -0.14587
N2 -0.00065 -0.00706 -0.00631
N3 -0.00229 0.00607 -0.01021
N4 0.00433 0.00987 -0.01210
N5 -0.01918 -0.02234 -0.04300
N6 0.04419 -0.03419 -0.05474
F1 -0.00018 -0.00289 0.00474
F2 0.00187 0.00032 0.00347
F3 -0.00182 -0.00019 0.00339
F4 0.00108 0.00033 0.00455
F5 0.00267 -0.00203 0.00410
F6 -0.00344 -0.00195 0.00742
F7 -0.00092 -0.00063 0.00453
F8 -0.00072 0.00387 0.00579
F9 -0.00125 0.00837 0.00252
F10 0.00017 -0.00175 -0.00148
F11 0.00053 0.00012 0.00292
F12 0.00132 0.00025 0.00378
F13 -0.00004 0.00588 0.00250
F14 -0.00234 -0.00180 -0.00399
F15 -0.00050 -0.00042 0.00326
F16 -0.00135 0.00035 0.00864
F17 -0.00029 0.00033 0.00266
F18 -0.00005 0.00056 0.00391
F19 -0.00090 -0.00413 0.00051
F20 0.00204 0.00461 -0.00240
F21 -0.00241 0.00438 -0.00219
F22 0.00152 -0.00745 -0.00087
F23 0.00218 -0.00763 -0.00994
F24 -0.00330 0.01960 -0.06273
Al1 -0.06135 0.16633 0.37315
Al2 -0.00372 0.00890 0.02013
Al3 0.00340 -0.03052 0.01677
Al4 -0.00035 0.00782 0.01048
Dy1 -0.01057 -0.02159 0.00679
Dy2 -0.00516 -0.00283 0.01563
Dy3 0.00057 -0.00071 -0.00939
Dy4 0.00053 0.00088 -0.01319
Dy5 0.00027 -0.00083 -0.01412
Dy6 0.00195 -0.00253 -0.00863
Dy7 0.04393 0.02684 -0.03749
Dy8 0.03505 -0.01439 -0.03542
Dy9 -0.01481 -0.01205 -0.01990
Dy10 -0.01241 0.01303 -0.01765

Al3 moved by 0.01500 0.00001 -0.00003; energy -103969.030896
N1 0.03270 -0.01924 0.00873
N2 -0.00958 -0.00356 -0.00144
N3 0.12061 -0.04041 0.05529
N4 0.09653 0.02917 -0.03966
N5 0.00414 0.00197 0.00293
N6 -0.00312 -0.00063 0.00013
F1 0.00000 0.00016 -0.00032
F2 -0.00024 0.00003 -0.00041
F3 0.00036 -0.00004 0.00001
F4 -0.00008 -0.00007 -0.00025
F5 -0.00049 0.00001 0.00022
F6 0.00075 0.00013 -0.00117
F7 0.00012 -0.00008 -0.00038
F8 -0.00037 -0.00026 0.00008
F9 0.02187 0.00002 0.00065
F10 -0.00750 0.00044 -0.00112
F11 -0.00006 0.00009 -0.00014
F12 -0.00040 -0.00010 -0.00072
F13 0.00116 -0.00064 -0.00088
F14 -0.00016 0.00174 -0.00018
F15 0.00003 0.00006 -0.00058
F16 0.00021 -0.00016 -0.00028
F17 0.00016 0.00016 -0.00004
F18 -0.00001 0.00000 -0.00037
F19 0.00318 0.00031 -0.00017
F20 -0.00584 -0.00034 0.00116
F21 0.00090 -0.00003 0.00127
F22 -0.00152 -0.00011 0.00146
F23 -0.00038 -0.00110 0.00023
F24 0.00177 0.00016 0.00128
Al1 -0.00380 -0.00382 -0.00202
Al2 0.00345 0.00332 0.00063
Al3 -0.31669 0.04417 -0.05319
Al4 0.04573 -0.00204 -0.00009
Dy1 -0.03207 0.00061 -0.00280
Dy2 0.03713 -0.00269 0.00068
Dy3 0.00048 0.00001 0.00073
Dy4 -0.00041 0.00001 0.00078
Dy5 0.00011 -0.00024 0.00100
Dy6 -0.00210 -0.00091 -0.00255
Dy7 -0.00169 0.00350 -0.00208
Dy8 0.00132 -0.00010 -0.00047
Dy9 0.01412 -0.01288 0.02834
Dy10 -0.00030 0.00342 0.00571

Al3 moved by -0.01500 -0.00001 0.00003; energy -103969.030899
N1 -0.03406 0.01701 -0.00801
N2 0.00785 0.00237 0.00103
N3 -0.11330 0.03656 -0.04850
N4 -0.10497 -0.03255 0.04303
N5 -0.00414 -0.00166 -0.00228
N6 0.00308 0.00084 -0.00077
F1 -0.00015 -0.00015 0.00019
F2 0.00012 0.00001 0.00005
F3 -0.00046 0.00008 0.00033
F4 0.00016 -0.00012 0.00038
F5 0.00054 -0.00007 0.00023
F6 -0.00077 -0.00004 0.00152
F7 -0.00003 -0.00010 0.00023
F8 0.00019 0.00028 0.00000
F9 -0.02204 0.00011 -0.00022
F10 0.00729 -0.00041 0.00121
F11 0.00011 0.00017 0.00028
F12 0.00037 0.00018 0.00033
F13 -0.00114 0.00080 0.00064
F14 0.00020 -0.00159 0.00045
F15 -0.00003 -0.00014 0.00075
F16 -0.00016 0.00008 -0.00012
F17 -0.00010 0.00014 -0.00012
F18 0.00001 -0.00006 0.00019
F19 -0.00321 -0.00060 -0.00008
F20 0.00579 0.00008 -0.00083
F21 -0.00106 0.00028 -0.00137
F22 0.00138 0.00037 -0.00138
F23 0.00092 0.00103 -0.00031
F24 -0.00121 -0.00012 -0.00116
Al1 0.00473 0.00420 0.00235
Al2 -0.00254 -0.00265 -0.00088
Al3 0.31626 -0.03422 0.04217
Al4 -0.04597 0.00133 0.00076
Dy1 0.03237 -0.00135 0.00180
Dy2 -0.03687 0.00113 0.00001
Dy3 -0.00040 0.00022 0.00056
Dy4 0.00018 -0.00039 -0.00108
Dy5 -0.00030 -0.00014 -0.00063
Dy6 0.00203 0.00116 0.00134
Dy7 0.00203 -0.00326 0.00170
Dy8 -0.00085 0.00030 0.00078
Dy9 -0.01298 0.01370 -0.02871
Dy10 0.00116 -0.00276 -0.00586

Al3 moved by 0.00233 0.01482 0.00002; energy -103969.030501
N1 -0.01552 0.16437 -0.04441
N2 -0.00256 0.00770 0.00020
N3 -0.03007 0.05003 -0.01862
N4 0.05407 0.05673 -0.02956
N5 -0.00457 -0.02147 -0.00801
N6 0.00316 -0.01158 -0.00353
F1 -0.00044 -0.00034 0.00175
F2 0.00084 0.00007 0.00133
F3 0.00128 -0.00071 -0.00040
F4 -0.00058 -0.00012 -0.00037
F5 0.00081 -0.00161 0.00262
F6 -0.00208 -0.00053 0.00784
F7 -0.00040 -0.00036 0.00211
F8 -0.00344 0.00397 -0.00084
F9 0.00245 0.03276 0.00857
F10 -0.00047 0.00057 0.00694
F11 0.00026 0.00018 0.00086
F12 0.00040 0.00021 -0.00003
F13 -0.00128 -0.00164 0.00129
F14 -0.00255 -0.00695 -0.00276
F15 -0.00051 -0.00284 0.00139
F16 -0.00025 0.00000 -0.00122
F17 0.00049 0.00208 0.00021
F18 -0.00004 -0.00032 0.00058
F19 0.00017 0.00058 0.00240
F20 0.00246 0.00575 -0.00340
F21 0.00235 -0.00236 0.00161
F22 0.00274 -0.00953 -0.00214
F23 0.00223 -0.00180 -0.00403
F24 0.00056 -0.00261 -0.00820
Al1 -0.00332 0.04451 0.01789
Al2 0.00134 0.00554 0.00970
Al3 -0.00739 -0.37457 0.12916
Al4 0.00537 -0.01147 -0.00393
Dy1 -0.00431 0.04740 -0.04731
Dy2 0.00462 0.02374 0.00766
Dy3 -0.00036 0.00109 -0.00502
Dy4 0.00053 0.00065 -0.00647
Dy5 -0.00030 -0.00063 -0.00049
Dy6 -0.00543 0.00175 0.01045
Dy7 0.01212 0.03022 -0.00840
Dy8 -0.00338 0.00291 0.00287
Dy9 -0.01256 -0.02623 -0.01793
Dy10 0.00356 -0.00510 -0.00034

Al3 moved by -0.00233 -0.01482 -0.00002; energy -103969.030566
N1 0.01116 -0.15243 0.03889
N2 0.00080 -0.00879 -0.00056
N3 0.02971 -0.04839 0.02000
N4 -0.05753 -0.05635 0.02990
N5 0.00453 0.02183 0.00861
N6 -0.00317 0.01178 0.00293
F1 0.00030 0.00036 -0.00189
F2 -0.00096 -0.00002 -0.00170
F3 -0.00137 0.00075 0.00073
F4 0.00065 -0.00008 0.00049
F5 -0.00078 0.00155 -0.00220
F6 0.00208 0.00061 -0.00745
F7 0.00049 0.00017 -0.00226
F8 0.00327 -0.00395 0.00091
F9 -0.00268 -0.03296 -0.00958
F10 0.00026 -0.00057 -0.00687
F11 -0.00021 0.00008 -0.00072
F12 -0.00043 -0.00014 -0.00036
F13 0.00128 0.00179 -0.00154
F14 0.00254 0.00710 0.00307
F15 0.00051 0.00276 -0.00121
F16 0.00031 -0.00008 0.00079
F17 -0.00043 -0.00177 -0.00038
F18 0.00004 0.00026 -0.00077
F19 -0.00020 -0.00087 -0.00263
F20 -0.00247 -0.00605 0.00362
F21 -0.00249 0.00260 -0.00170
F22 -0.00284 0.00986 0.00223
F23 -0.00170 0.00182 0.00401
F24 0.00003 0.00261 0.00814
Al1 0.00392 -0.04323 -0.01761
Al2 -0.00031 -0.00501 -0.00999
Al3 0.01281 0.36137 -0.12564
Al4 -0.00556 0.01094 0.00418
Dy1 0.00462 -0.04913 0.04800
Dy2 -0.00442 -0.02493 -0.00717
Dy3 0.00045 -0.00085 0.00632
Dy4 -0.00076 -0.00104 0.00618
Dy5 0.00010 0.00024 0.00089
Dy6 0.00545 -0.00144 -0.01163
Dy7 -0.01180 -0.03003 0.00789
Dy8 0.00379 -0.00270 -0.00250
Dy9 0.01369 0.02664 0.01839
Dy10 -0.00265 0.00569 0.00020

Al3 moved by 0.00071 0.00432 0.01435; energy -103969.031559
N1 0.00711 -0.00220 0.04936
N2 -0.00218 -0.00459 -0.00366
N3 0.04505 -0.00906 0.05953
N4 -0.02311 -0.00011 0.04808
N5 0.00209 0.00418 0.01234
N6 -0.00056 0.00218 0.00441
F1 0.00004 0.00159 -0.00424
F2 -0.00172 0.00043 -0.00336
F3 0.00455 -0.00197 -0.00389
F4 -0.00191 -0.00096 -0.00569
F5 -0.00298 0.00221 -0.00102
F6 0.00069 0.00377 0.00094
F7 0.00087 0.00049 -0.00331
F8 -0.00467 0.00053 -0.00983
F9 0.00187 0.02614 0.04209
F10 -0.00086 0.00100 -0.00158
F11 -0.00032 -0.00122 -0.00286
F12 -0.00163 -0.00041 -0.00469
F13 0.00125 -0.00044 -0.00330
F14 0.00567 -0.00699 0.00715
F15 -0.00057 -0.00342 -0.00110
F16 0.00114 -0.00072 -0.00570
F17 0.00126 0.00310 -0.00330
F18 -0.00011 0.00068 -0.00386
F19 0.00132 0.00117 -0.00398
F20 0.00407 -0.00045 0.00385
F21 -0.00069 0.00063 -0.00185
F22 -0.00458 -0.00192 0.00636
F23 -0.00073 0.00119 0.00651
F24 0.00149 -0.00797 -0.00166
Al1 -0.00202 0.02382 -0.01487
Al2 0.00069 0.00303 -0.00727
Al3 -0.05001 0.02641 -0.24189
Al4 0.00185 0.00028 0.01104
Dy1 -0.00268 -0.03953 0.01528
Dy2 0.00148 -0.00116 -0.02871
Dy3 -0.00035 -0.00069 0.01138
Dy4 -0.00053 -0.00151 0.00847
Dy5 0.00086 0.00117 0.01457
Dy6 -0.01615 0.01328 0.02914
Dy7 0.00087 0.00232 -0.00891
Dy8 -0.00163 0.00432 0.00696
Dy9 0.03148 -0.03876 0.01760
Dy10 0.00428 0.00018 0.01547

Al3 moved by -0.00071 -0.00432 -0.01435; energy -103969.031510
N1 -0.00863 -0.00025 -0.04862
N2 0.00040 0.00348 0.00343
N3 -0.04451 0.00920 -0.05828
N4 0.02268 0.00102 -0.04980
N5 -0.00212 -0.00390 -0.01168
N6 0.00056 -0.00200 -0.00495
F1 -0.00019 -0.00157 0.00411
F2 0.00160 -0.00039 0.00300
F3 -0.00467 0.00202 0.00424
F4 0.00200 0.00078 0.00584
F5 0.00305 -0.00228 0.00143
F6 -0.00070 -0.00371 -0.00062
F7 -0.00079 -0.00068 0.00317
F8 0.00454 -0.00053 0.00995
F9 -0.00272 -0.02975 -0.05099
F10 0.00064 -0.00099 0.00165
F11 0.00038 0.00149 0.00301
F12 0.00160 0.00048 0.00433
F13 -0.00126 0.00060 0.00310
F14 -0.00570 0.00724 -0.00693
F15 0.00057 0.00337 0.00126
F16 -0.00108 0.00063 0.00528
F17 -0.00121 -0.00282 0.00315
F18 0.00011 -0.00075 0.00369
F19 -0.00135 -0.00142 0.00376
F20 -0.00417 0.00013 -0.00367
F21 0.00057 -0.00041 0.00181
F22 0.00447 0.00223 -0.00632
F23 0.00128 -0.00115 -0.00659
F24 -0.00088 0.00773 0.00169
Al1 0.00284 -0.02297 0.01483
Al2 0.00022 -0.00250 0.00685
Al3 0.04964 -0.02086 0.25134
Al4 -0.00204 -0.00078 -0.01094
Dy1 0.00294 0.03793 -0.01614
Dy2 -0.00124 0.00002 0.02945
Dy3 0.00042 0.00090 -0.01011
Dy4 0.00031 0.00112 -0.00877
Dy5 -0.00108 -0.00157 -0.01424
Dy6 0.01632 -0.01314 -0.03065
Dy7 -0.00048 -0.00228 0.00870
Dy8 0.00195 -0.00402 -0.00666
Dy9 -0.03105 0.03993 -0.01755
Dy10 -0.00324 0.00045 -0.01554

Dy1 moved by 0.01500 0.00001 -0.00003; energy -103969.032125
N1 0.00454 0.00224 0.00075
N2 -0.00727 -0.00136 0.00005
N3 0.03234 0.02187 -0.01758
N4 0.02372 -0.01178 0.00937
N5 0.01160 0.00073 0.00044
N6 -0.02664 -0.00036 0.00025
F1 -0.00078 0.00003 -0.00076
F2 0.00189 -0.00025 0.00081
F3 -0.00016 0.00006 0.00026
F4 0.00026 -0.00005 0.00006
F5 -0.00013 0.00003 0.00051
F6 0.00012 0.00003 0.00033
F7 -0.00083 -0.00041 0.00115
F8 -0.00009 0.00000 0.00025
F9 0.00427 0.00004 -0.00050
F10 -0.01205 0.00022 -0.00270
F11 0.00071 0.00134 0.00078
F12 -0.00096 0.00080 -0.00102
F13 0.01684 0.00812 -0.02096
F14 -0.00061 0.00065 -0.00016
F15 0.00004 0.00001 0.00029
F16 -0.00022 -0.00116 -0.00039
F17 -0.00002 0.00001 0.00001
F18 -0.00352 -0.00137 0.00068
F19 0.00945 0.00132 -0.00259
F20 -0.00177 -0.00042 0.00026
F21 0.01420 -0.01007 0.02826
F22 -0.00078 0.00011 0.00130
F23 -0.00033 -0.00095 -0.00038
F24 0.00017 0.00027 -0.00081
Al1 0.00159 0.01106 0.00812
Al2 0.00434 -0.01306 -0.00966
Al3 -0.03228 0.00036 -0.00163
Al4 0.03686 -0.00119 -0.00015
Dy1 -0.15275 0.00058 0.01356
Dy2 0.04144 -0.00081 -0.00112
Dy3 0.00650 -0.00813 -0.01466
Dy4 -0.00026 -0.00014 0.00001
Dy5 0.00067 -0.00018 0.00002
Dy6 -0.00020 0.00021 -0.00139
Dy7 0.00056 0.00038 -0.00126
Dy8 0.03248 -0.00152 0.00170
Dy9 0.00025 -0.00137 0.00219
Dy10 -0.00317 0.00418 0.00630

Dy1 moved by -0.01500 -0.00001 0.00003; energy -103969.032122
N1 -0.00634 -0.00337 -0.00039
N2 0.00566 0.00019 -0.00035
N3 -0.03104 -0.01891 0.01724
N4 -0.02541 0.01421 -0.01187
N5 -0.01164 -0.00010 0.00033
N6 0.02663 0.00122 -0.00059
F1 0.00066 -0.00001 0.00060
F2 -0.00203 0.00030 -0.00116
F3 0.00005 -0.00002 0.00008
F4 -0.00017 -0.00014 0.00008
F5 0.00020 -0.00010 -0.00009
F6 -0.00015 0.00003 0.00001
F7 0.00092 0.00023 -0.00131
F8 -0.00006 0.00001 -0.00013
F9 -0.00448 -0.00009 0.00053
F10 0.01181 -0.00042 0.00255
F11 -0.00066 -0.00108 -0.00064
F12 0.00094 -0.00073 0.00064
F13 -0.01806 -0.00877 0.02248
F14 0.00067 -0.00047 0.00041
F15 -0.00004 -0.00007 -0.00012
F16 0.00027 0.00107 -0.00001
F17 0.00008 0.00029 -0.00017
F18 0.00353 0.00131 -0.00086
F19 -0.00945 -0.00177 0.00211
F20 0.00175 0.00011 -0.00003
F21 -0.01340 0.00929 -0.02691
F22 0.00059 0.00017 -0.00121
F23 0.00096 0.00099 0.00033
F24 0.00034 -0.00024 0.00086
Al1 -0.00024 -0.01065 -0.00790
Al2 -0.00393 0.01346 0.00926
Al3 0.03216 -0.00101 0.00156
Al4 -0.03714 0.00131 0.00018
Dy1 0.15284 -0.00381 -0.01411
Dy2 -0.04124 -0.00027 0.00080
Dy3 -0.00626 0.00836 0.01611
Dy4 0.00002 -0.00026 -0.00030
Dy5 -0.00087 -0.00022 0.00033
Dy6 0.00028 0.00002 0.00012
Dy7 -0.00010 -0.00015 0.00108
Dy8 -0.03217 0.00150 -0.00107
Dy9 0.00064 0.00205 -0.00202
Dy10 0.00391 -0.00343 -0.00645

Dy1 moved by 0.00233 0.01482 0.00002; energy -103969.031493
N1 -0.00414 -0.01930 0.00077
N2 -0.00157 -0.02555 -0.00077
N3 0.02253 0.04244 -0.01500
N4 -0.00423 0.02566 -0.00259
N5 -0.00184 0.05172 0.02517
N6 -0.00540 -0.00031 -0.01004
F1 -0.00119 0.00063 -0.00313
F2 -0.00038 0.00253 0.00030
F3 -0.00053 0.00006 0.00058
F4 0.00034 -0.00041 0.00086
F5 0.00189 -0.00111 -0.00087
F6 -0.00154 -0.00173 -0.00101
F7 0.00016 0.00040 -0.00101
F8 0.00017 -0.00020 0.00132
F9 0.00012 -0.00149 0.00740
F10 -0.00359 -0.00080 -0.00770
F11 0.00106 -0.00083 -0.00239
F12 -0.00188 -0.00363 0.00031
F13 0.00616 0.01432 -0.00465
F14 0.00400 0.00485 -0.00046
F15 0.00031 0.00110 -0.00101
F16 0.00185 -0.00517 0.00158
F17 -0.00012 -0.00023 0.00074
F18 0.00064 0.00005 0.00431
F19 0.00224 0.00479 -0.00627
F20 -0.00008 -0.00044 0.00344
F21 -0.00611 0.01204 -0.01626
F22 -0.00585 0.00506 0.00076
F23 0.00356 -0.00881 -0.00404
F24 0.00060 -0.01250 0.00279
Al1 0.01978 0.03607 0.01162
Al2 -0.01915 0.03471 0.00635
Al3 -0.00435 0.04834 -0.05552
Al4 0.00386 0.02424 0.00824
Dy1 -0.02215 -0.23576 0.04638
Dy2 0.00632 -0.04045 -0.00757
Dy3 -0.00566 -0.01917 0.00542
Dy4 -0.00040 -0.00181 0.00210
Dy5 -0.00019 0.00323 -0.00263
Dy6 0.00017 -0.00193 -0.00452
Dy7 0.00284 0.00637 0.01916
Dy8 -0.00074 0.02437 -0.00735
Dy9 0.00013 0.00730 -0.00304
Dy10 0.01236 0.03142 0.00823

Dy1 moved by -0.00233 -0.01482 -0.00002; energy -103969.031511
N1 0.00248 0.01822 -0.00037
N2 -0.00025 0.02446 0.00036
N3 -0.02099 -0.03954 0.01441
N4 0.00326 -0.02391 0.00058
N5 0.00201 -0.05469 -0.02779
N6 0.00555 0.00050 0.00940
F1 0.00103 -0.00058 0.00299
F2 0.00028 -0.00247 -0.00061
F3 0.00041 -0.00002 -0.00022
F4 -0.00025 0.00022 -0.00070
F5 -0.00183 0.00104 0.00132
F6 0.00151 0.00180 0.00140
F7 -0.00009 -0.00059 0.00089
F8 -0.00032 0.00021 -0.00118
F9 -0.00031 0.00144 -0.00737
F10 0.00328 0.00087 0.00759
F11 -0.00100 0.00113 0.00255
F12 0.00183 0.00368 -0.00070
F13 -0.00681 -0.01441 0.00499
F14 -0.00398 -0.00469 0.00076
F15 -0.00031 -0.00115 0.00119
F16 -0.00177 0.00505 -0.00201
F17 0.00017 0.00051 -0.00089
F18 -0.00064 -0.00015 -0.00443
F19 -0.00229 -0.00429 0.00670
F20 0.00005 0.00014 -0.00323
F21 0.00653 -0.01200 0.01655
F22 0.00569 -0.00479 -0.00063
F23 -0.00300 0.00884 0.00400
F24 0.00003 0.01251 -0.00272
Al1 -0.01921 -0.03596 -0.01173
Al2 0.02033 -0.03449 -0.00693
Al3 0.00402 -0.04813 0.05402
Al4 -0.00389 -0.02464 -0.00791
Dy1 0.02058 0.23495 -0.04114
Dy2 -0.00603 0.03920 0.00815
Dy3 0.00583 0.01920 -0.00435
Dy4 0.00017 0.00141 -0.00248
Dy5 -0.00002 -0.00359 0.00294
Dy6 -0.00008 0.00218 0.00319
Dy7 -0.00239 -0.00624 -0.01963
Dy8 0.00106 -0.02384 0.00794
Dy9 0.00074 -0.00666 0.00317
Dy10 -0.01137 -0.03069 -0.00806

Dy1 moved by 0.00071 0.00432 0.01435; energy -103969.031398
N1 -0.00614 -0.00519 -0.00659
N2 0.00019 -0.00114 0.02726
N3 -0.00536 0.00387 0.03620
N4 0.00351 0.00294 0.03085
N5 -0.00212 0.04819 0.05921
N6 -0.00310 -0.00925 0.02002
F1 0.00022 -0.00198 -0.00484
F2 -0.00344 -0.00009 -0.00958
F3 0.00288 -0.00007 -0.00499
F4 -0.00158 -0.00038 -0.00533
F5 -0.00006 -0.00027 -0.00695
F6 0.00106 -0.00081 -0.00733
F7 0.00266 0.00067 -0.00818
F8 -0.00072 -0.00201 -0.00635
F9 0.00065 -0.00017 -0.00469
F10 0.00039 -0.00879 0.01323
F11 -0.00067 -0.00431 -0.00632
F12 -0.00166 -0.00020 0.00032
F13 -0.01615 -0.00186 0.03128
F14 0.00068 0.00280 -0.00684
F15 0.00037 -0.00080 -0.00667
F16 0.00089 0.00080 -0.00143
F17 0.00079 0.00213 -0.00477
F18 0.00044 0.00534 -0.00472
F19 -0.00426 -0.00334 0.01068
F20 -0.00125 -0.00010 -0.00329
F21 0.01576 -0.00934 0.04448
F22 -0.00174 0.00034 -0.00436
F23 0.00372 -0.00402 -0.00242
F24 -0.00093 -0.00607 0.01521
Al1 0.01858 0.02147 -0.00745
Al2 -0.01748 0.02193 -0.01059
Al3 -0.00348 -0.03178 0.01368
Al4 0.00059 -0.00012 -0.02892
Dy1 0.00648 -0.02609 -0.25261
Dy2 0.00278 -0.00478 0.01555
Dy3 -0.01727 0.00517 0.03392
Dy4 0.00098 0.00115 0.02229
Dy5 -0.00059 -0.00051 0.01453
Dy6 -0.00090 -0.00143 0.01723
Dy7 -0.00048 0.00782 0.02597
Dy8 0.00417 -0.02568 -0.02833
Dy9 0.00256 0.00142 0.01409
Dy10 0.01901 0.02457 -0.01243

Dy1 moved by -0.00071 -0.00432 -0.01435; energy -103969.031398
N1 0.00439 0.00414 0.00680
N2 -0.00197 0.00012 -0.02736
N3 0.00517 -0.00258 -0.03518
N4 -0.00446 -0.00152 -0.03265
N5 0.00222 -0.05290 -0.06234
N6 0.00312 0.00942 -0.02060
F1 -0.00037 0.00195 0.00468
F2 0.00331 0.00014 0.00911
F3 -0.00298 0.00011 0.00530
F4 0.00165 0.00019 0.00545
F5 0.00009 0.00022 0.00732
F6 -0.00106 0.00090 0.00763
F7 -0.00254 -0.00085 0.00797
F8 0.00058 0.00201 0.00642
F9 -0.00084 0.00007 0.00460
F10 -0.00061 0.00871 -0.01304
F11 0.00072 0.00453 0.00642
F12 0.00162 0.00026 -0.00066
F13 0.01505 0.00144 -0.03076
F14 -0.00070 -0.00264 0.00707
F15 -0.00037 0.00072 0.00679
F16 -0.00083 -0.00089 0.00105
F17 -0.00073 -0.00182 0.00458
F18 -0.00044 -0.00534 0.00454
F19 0.00393 0.00436 -0.00924
F20 0.00120 -0.00021 0.00344
F21 -0.01477 0.00833 -0.04357
F22 0.00164 -0.00010 0.00442
F23 -0.00313 0.00406 0.00231
F24 0.00152 0.00609 -0.01509
Al1 -0.01778 -0.02121 0.00766
Al2 0.01842 -0.02157 0.01020
Al3 0.00332 0.03172 -0.01360
Al4 -0.00078 -0.00043 0.02884
Dy1 -0.00582 0.02975 0.25314
Dy2 -0.00258 0.00388 -0.01492
Dy3 0.01703 -0.00491 -0.03229
Dy4 -0.00119 -0.00152 -0.02240
Dy5 0.00038 0.00013 -0.01412
Dy6 0.00100 0.00169 -0.01839
Dy7 0.00089 -0.00783 -0.02625
Dy8 -0.00372 0.02577 0.02839
Dy9 -0.00167 -0.00077 -0.01373
Dy10 -0.01788 -0.02358 0.01207

Dy3 moved by 0.01500 0.00001 -0.00003; energy -103969.031546
N1 -0.00049 -0.00015 -0.00008
N2 -0.00106 0.00396 -0.00259
N3 -0.00368 -0.00010 -0.00086
N4 0.00235 0.00014 -0.00077
N5 -0.00038 0.00240 0.00133
N6 0.00112 0.00084 -0.00147
F1 0.00664 -0.00430 -0.00018
F2 0.05475 -0.04660 0.02088
F3 0.00121 0.00076 0.00033
F4 -0.00133 0.00153 -0.00065
F5 -0.00205 0.00049 0.00031
F6 0.00031 -0.00030 -0.00158
F7 0.01229 0.00265 -0.01287
F8 0.00085 -0.00020 -0.00063
F9 -0.00012 -0.00006 -0.00065
F10 0.01238 -0.00021 0.00255
F11 0.02725 0.01679 0.01495
F12 0.00131 0.00260 -0.00097
F13 0.01592 -0.00463 -0.00951
F14 -0.00023 0.00013 -0.00016
F15 -0.00129 -0.00063 -0.00133
F16 0.00081 -0.00287 0.00081
F17 -0.00430 0.00022 -0.00020
F18 0.01641 0.00232 -0.00013
F19 0.00901 0.00068 -0.00503
F20 -0.00010 -0.00018 -0.00017
F21 -0.00825 0.00015 -0.00134
F22 0.00014 0.00009 -0.00022
F23 0.00014 0.00016 -0.00033
F24 -0.00012 -0.00114 0.00065
Al1 -0.00051 0.00041 -0.00041
Al2 0.00120 -0.00077 0.00157
Al3 0.00035 -0.00063 -0.00045
Al4 -0.00213 -0.00542 0.01554
Dy1 0.00640 -0.00752 -0.01656
Dy2 -0.00011 -0.00048 0.00133
Dy3 -0.23024 0.00864 -0.01914
Dy4 0.06396 0.01291 0.00231
Dy5 -0.01141 0.01966 -0.00342
Dy6 0.00189 -0.00096 0.00097
Dy7 0.00071 -0.00012 0.00065
Dy8 -0.00530 0.00728 0.00979
Dy9 -0.00112 0.00132 -0.00114
Dy10 0.03682 -0.00881 0.00888

Dy3 moved by -0.01500 -0.00001 0.00003; energy -103969.031553
N1 -0.00121 -0.00096 0.00039
N2 -0.00073 -0.00507 0.00232
N3 0.00317 0.00121 0.00211
N4 -0.00283 0.00099 -0.00053
N5 0.00035 -0.00209 -0.00071
N6 -0.00117 -0.00058 0.00082
F1 -0.00995 0.00558 0.00064
F2 -0.05060 0.04352 -0.01841
F3 -0.00136 -0.00070 0.00002
F4 0.00146 -0.00172 0.00078
F5 0.00205 -0.00055 0.00011
F6 -0.00028 0.00039 0.00189
F7 -0.01261 -0.00280 0.01334
F8 -0.00098 0.00021 0.00076
F9 -0.00008 0.00000 0.00064
F10 -0.01336 0.00070 -0.00362
F11 -0.02664 -0.01520 -0.01394
F12 -0.00143 -0.00255 0.00061
F13 -0.01603 0.00471 0.00895
F14 0.00024 0.00004 0.00040
F15 0.00130 0.00052 0.00147
F16 -0.00073 0.00275 -0.00121
F17 0.00432 0.00011 0.00002
F18 -0.01670 -0.00319 0.00011
F19 -0.00757 -0.00016 0.00352
F20 0.00007 -0.00011 0.00038
F21 0.00809 0.00024 0.00142
F22 -0.00027 0.00016 0.00031
F23 0.00041 -0.00015 0.00025
F24 0.00070 0.00112 -0.00055
Al1 0.00138 0.00012 0.00072
Al2 -0.00031 0.00130 -0.00189
Al3 -0.00053 0.00030 0.00016
Al4 0.00193 0.00504 -0.01517
Dy1 -0.00636 0.00612 0.01596
Dy2 0.00037 -0.00082 -0.00081
Dy3 0.22860 -0.00882 0.01743
Dy4 -0.06399 -0.01331 -0.00165
Dy5 0.01118 -0.02004 0.00369
Dy6 -0.00179 0.00119 -0.00220
Dy7 -0.00029 0.00028 -0.00093
Dy8 0.00601 -0.00703 -0.00945
Dy9 0.00201 -0.00064 0.00132
Dy10 -0.03586 0.00990 -0.00946

Dy3 moved by 0.00233 0.01482 0.00002; energy -103969.031639
N1 -0.00028 -0.00110 0.00058
N2 -0.00512 -0.00985 0.00534
N3 0.00165 0.00347 0.00265
N4 -0.00091 0.00318 0.00134
N5 0.00021 -0.00029 -0.00059
N6 -0.00140 -0.00160 -0.00541
F1 -0.00398 0.01578 -0.00417
F2 -0.02423 0.03547 -0.01036
F3 0.00135 -0.00495 -0.00297
F4 -0.00031 -0.00639 -0.00132
F5 -0.00032 0.00044 0.00157
F6 0.00028 0.00149 0.00125
F7 0.00462 0.01714 -0.01177
F8 0.00028 -0.00264 0.00078
F9 0.00012 -0.00044 0.00042
F10 -0.00270 0.00761 0.00047
F11 0.02583 0.03556 0.01956
F12 0.00079 -0.01950 0.00193
F13 -0.00154 0.03202 0.01731
F14 -0.00003 0.00022 -0.00051
F15 -0.00225 0.00089 -0.00291
F16 0.00303 -0.01573 0.00036
F17 -0.00171 -0.00197 0.00474
F18 0.01675 0.02149 -0.00086
F19 0.00385 0.01574 0.00123
F20 -0.00023 -0.00075 0.00039
F21 -0.00213 -0.00008 -0.00710
F22 -0.00010 0.00040 -0.00064
F23 0.00002 -0.00052 0.00041
F24 0.00191 -0.00413 0.00165
Al1 -0.00067 0.00299 0.00017
Al2 0.00143 0.00392 -0.00147
Al3 -0.00013 0.00073 -0.00128
Al4 -0.00146 0.00074 -0.01059
Dy1 -0.00705 -0.01956 0.00833
Dy2 0.00019 -0.00269 0.00136
Dy3 -0.02787 -0.21552 -0.00846
Dy4 0.00679 -0.03188 -0.00155
Dy5 0.00016 0.06697 -0.00470
Dy6 -0.00074 0.00733 0.00050
Dy7 0.00043 -0.00146 0.00125
Dy8 0.01430 0.04224 0.02230
Dy9 0.00011 0.00046 -0.00277
Dy10 0.00102 0.02478 -0.01646

Dy3 moved by -0.00233 -0.01482 -0.00002; energy -103969.031623
N1 -0.00143 -0.00001 -0.00024
N2 0.00344 0.00883 -0.00555
N3 -0.00216 -0.00235 -0.00142
N4 0.00042 -0.00206 -0.00266
N5 -0.00024 0.00056 0.00122
N6 0.00136 0.00185 0.00486
F1 0.00357 -0.01563 0.00404
F2 0.02471 -0.03519 0.01029
F3 -0.00140 0.00500 0.00322
F4 0.00035 0.00622 0.00139
F5 0.00035 -0.00050 -0.00106
F6 -0.00031 -0.00142 -0.00083
F7 -0.00466 -0.01734 0.01169
F8 -0.00043 0.00260 -0.00074
F9 -0.00033 0.00038 -0.00045
F10 0.00244 -0.00757 -0.00059
F11 -0.02337 -0.03191 -0.01687
F12 -0.00063 0.01940 -0.00219
F13 0.00193 -0.03340 -0.01963
F14 0.00005 -0.00004 0.00076
F15 0.00223 -0.00090 0.00309
F16 -0.00310 0.01572 -0.00066
F17 0.00179 0.00216 -0.00494
F18 -0.01911 -0.02626 0.00144
F19 -0.00314 -0.01568 -0.00208
F20 0.00019 0.00044 -0.00018
F21 0.00208 0.00025 0.00710
F22 -0.00005 -0.00014 0.00072
F23 0.00054 0.00054 -0.00046
F24 -0.00136 0.00415 -0.00152
Al1 0.00157 -0.00248 0.00009
Al2 -0.00056 -0.00337 0.00112
Al3 -0.00005 -0.00108 0.00099
Al4 0.00128 -0.00124 0.01106
Dy1 0.00725 0.01838 -0.00875
Dy2 0.00007 0.00142 -0.00086
Dy3 0.02630 0.21852 0.00895
Dy4 -0.00679 0.03153 0.00102
Dy5 -0.00031 -0.06742 0.00551
Dy6 0.00081 -0.00708 -0.00167
Dy7 0.00001 0.00158 -0.00161
Dy8 -0.01401 -0.04221 -0.02258
Dy9 0.00078 0.00029 0.00290
Dy10 -0.00008 -0.02452 0.01610

Dy3 moved by 0.00071 0.00432 0.01435; energy -103969.031033
N1 -0.00263 -0.00030 -0.01453
N2 -0.00499 0.00370 -0.00288
N3 0.00020 0.00339 -0.01161
N4 0.00079 0.00346 -0.01459
N5 -0.00077 -0.00631 -0.01344
N6 -0.00109 -0.00222 -0.00993
F1 -0.00865 -0.00184 0.03082
F2 0.02341 -0.01025 0.02989
F3 0.00215 -0.00653 -0.00392
F4 -0.00101 -0.00223 0.00097
F5 0.00054 0.00093 -0.01371
F6 0.00077 0.00152 -0.01429
F7 -0.00533 -0.00275 0.07021
F8 -0.00069 0.00108 -0.00570
F9 0.00072 -0.00079 -0.01045
F10 0.00773 0.00288 0.02695
F11 0.02417 0.02551 0.03868
F12 0.00490 -0.00454 0.01451
F13 -0.00945 0.02536 0.03804
F14 -0.00176 0.00101 -0.00902
F15 -0.00073 -0.00487 -0.00973
F16 -0.00327 -0.00473 0.01421
F17 0.00174 0.00791 -0.00352
F18 0.00149 -0.00006 0.02665
F19 0.00362 0.00887 0.01739
F20 -0.00145 0.00096 -0.00771
F21 0.00078 -0.00549 0.00026
F22 0.00164 -0.00167 -0.00746
F23 0.00086 -0.00156 -0.00841
F24 0.00091 -0.00029 -0.00205
Al1 -0.00068 0.00466 0.00917
Al2 0.00127 0.00197 0.00771
Al3 0.00002 -0.00542 0.01191
Al4 0.00139 -0.01082 0.02351
Dy1 -0.01645 0.00081 0.03381
Dy2 0.00089 0.00232 0.01949
Dy3 -0.02655 -0.06764 -0.29075
Dy4 -0.01039 -0.00436 0.02008
Dy5 -0.00137 0.02730 -0.01677
Dy6 -0.00168 0.00142 0.01846
Dy7 -0.00186 0.00240 0.02657
Dy8 0.01422 0.03334 -0.00454
Dy9 0.00279 -0.00453 0.03023
Dy10 0.00382 -0.01159 -0.03449

Dy3 moved by -0.00071 -0.00432 -0.01435; energy -103969.031012
N1 0.00092 -0.00082 0.01486
N2 0.00333 -0.00481 0.00247
N3 -0.00072 -0.00233 0.01289
N4 -0.00130 -0.00239 0.01338
N5 0.00073 0.00664 0.01407
N6 0.00110 0.00257 0.00930
F1 0.00809 0.00194 -0.03091
F2 -0.02277 0.00990 -0.03008
F3 -0.00228 0.00647 0.00429
F4 0.00113 0.00203 -0.00075
F5 -0.00047 -0.00097 0.01418
F6 -0.00085 -0.00140 0.01463
F7 0.00331 0.00167 -0.06475
F8 0.00055 -0.00103 0.00589
F9 -0.00093 0.00074 0.01048
F10 -0.00928 -0.00204 -0.02906
F11 -0.02209 -0.02231 -0.03691
F12 -0.00493 0.00463 -0.01490
F13 0.01047 -0.02879 -0.04242
F14 0.00178 -0.00086 0.00930
F15 0.00070 0.00479 0.00994
F16 0.00333 0.00467 -0.01466
F17 -0.00166 -0.00762 0.00344
F18 -0.00150 -0.00032 -0.02686
F19 -0.00295 -0.00889 -0.01832
F20 0.00143 -0.00126 0.00797
F21 -0.00092 0.00578 -0.00041
F22 -0.00179 0.00192 0.00756
F23 -0.00030 0.00159 0.00834
F24 -0.00036 0.00034 0.00206
Al1 0.00157 -0.00418 -0.00883
Al2 -0.00038 -0.00150 -0.00798
Al3 -0.00017 0.00510 -0.01223
Al4 -0.00165 0.01063 -0.02329
Dy1 0.01701 -0.00206 -0.03453
Dy2 -0.00065 -0.00363 -0.01906
Dy3 0.02616 0.06918 0.29203
Dy4 0.00997 0.00378 -0.02084
Dy5 0.00119 -0.02737 0.01682
Dy6 0.00174 -0.00114 -0.01987
Dy7 0.00231 -0.00223 -0.02691
Dy8 -0.01399 -0.03361 0.00510
Dy9 -0.00190 0.00515 -0.03007
Dy10 -0.00297 0.01207 0.03467

Dy4 moved by 0.01500 0.00001 -0.00003; energy -103969.031480
N1 -0.00250 -0.00140 0.00293
N2 -0.00140 -0.00098 0.00062
N3 0.00017 0.00074 0.00083
N4 -0.00078 0.00047 -0.00042
N5 0.00013 0.00004 0.00144
N6 -0.00034 -0.00008 -0.00007
F1 0.01736 0.00447 -0.00991
F2 0.03465 0.03753 0.03465
F3 -0.00339 -0.00515 0.00019
F4 0.00222 -0.00061 0.00051
F5 0.01996 0.00157 0.01354
F6 0.00847 0.00111 0.00263
F7 0.08348 -0.00875 0.00636
F8 -0.00427 -0.00054 -0.00022
F9 -0.00054 -0.00034 0.00049
F10 -0.00095 0.00008 0.00158
F11 -0.01521 0.01311 -0.00886
F12 -0.00149 -0.00050 0.00007
F13 -0.00172 0.00086 -0.00024
F14 0.00156 -0.00054 -0.00007
F15 0.01573 -0.00817 -0.00475
F16 -0.00031 0.00094 -0.00117
F17 0.01689 -0.00587 -0.00064
F18 -0.00465 0.00736 0.00559
F19 0.00009 0.00037 -0.00168
F20 -0.00056 0.00025 -0.00105
F21 0.00143 -0.00018 -0.00066
F22 -0.00102 0.00082 0.00147
F23 0.00032 0.00012 -0.00307
F24 0.00060 -0.00016 0.00068
Al1 0.00066 -0.00021 -0.00043
Al2 -0.00007 0.00136 0.00057
Al3 -0.00039 0.00055 -0.00081
Al4 0.00011 -0.00040 -0.00091
Dy1 0.00000 -0.00093 0.00090
Dy2 0.00089 -0.00085 0.00073
Dy3 0.06406 -0.00305 -0.01282
Dy4 -0.23981 -0.02095 -0.01565
Dy5 0.01211 -0.01331 -0.00206
Dy6 -0.01126 0.00213 0.00074
Dy7 -0.01531 -0.00257 -0.01196
Dy8 0.00057 -0.00026 -0.00192
Dy9 0.02921 -0.00331 0.00754
Dy10 -0.00468 0.00522 -0.00470

Dy4 moved by -0.01500 -0.00001 0.00003; energy -103969.031518
N1 0.00077 0.00026 -0.00262
N2 -0.00031 -0.00014 -0.00092
N3 -0.00067 0.00037 0.00046
N4 0.00029 0.00064 -0.00084
N5 -0.00016 0.00026 -0.00079
N6 0.00033 0.00035 -0.00052
F1 -0.01715 -0.00414 0.00909
F2 -0.03696 -0.03946 -0.03802
F3 0.00335 0.00503 0.00010
F4 -0.00220 0.00047 -0.00042
F5 -0.01932 -0.00167 -0.01205
F6 -0.00981 -0.00148 -0.00091
F7 -0.07376 0.00768 -0.00722
F8 0.00409 0.00065 0.00029
F9 0.00032 0.00030 -0.00048
F10 0.00078 -0.00013 -0.00158
F11 0.01497 -0.01300 0.00900
F12 0.00151 0.00060 -0.00042
F13 0.00171 -0.00064 0.00007
F14 -0.00150 0.00070 0.00038
F15 -0.01566 0.00851 0.00512
F16 0.00033 -0.00101 0.00080
F17 -0.01684 0.00610 0.00041
F18 0.00467 -0.00723 -0.00562
F19 -0.00020 -0.00069 0.00150
F20 0.00056 -0.00055 0.00131
F21 -0.00157 0.00042 0.00059
F22 0.00084 -0.00058 -0.00138
F23 0.00024 -0.00011 0.00303
F24 -0.00004 0.00017 -0.00060
Al1 0.00023 0.00073 0.00072
Al2 0.00095 -0.00084 -0.00090
Al3 0.00020 -0.00088 0.00050
Al4 -0.00029 0.00006 0.00119
Dy1 0.00027 -0.00038 -0.00146
Dy2 -0.00064 -0.00045 -0.00028
Dy3 -0.06386 0.00335 0.01298
Dy4 0.23262 0.02336 0.01801
Dy5 -0.01230 0.01291 0.00245
Dy6 0.01129 -0.00199 -0.00206
Dy7 0.01591 0.00280 0.01140
Dy8 -0.00018 0.00038 0.00213
Dy9 -0.02842 0.00391 -0.00703
Dy10 0.00564 -0.00462 0.00459

Dy4 moved by 0.00233 0.01482 0.00002; energy -103969.031769
N1 0.00125 0.00201 0.00371
N2 -0.00287 -0.00217 0.00182
N3 0.00026 0.00034 0.00125
N4 -0.00082 0.00031 -0.00004
N5 0.00007 0.00011 -0.00124
N6 -0.00017 -0.00011 -0.00097
F1 0.00681 0.02212 -0.01826
F2 0.03150 0.04972 0.03600
F3 -0.00343 -0.01574 -0.00048
F4 -0.00047 -0.01567 -0.00011
F5 -0.00212 0.01465 -0.00492
F6 0.00257 0.01469 0.00175
F7 -0.00161 0.01577 0.00012
F8 0.00133 -0.00722 0.00089
F9 -0.00013 -0.00133 0.00153
F10 -0.00204 0.00115 0.00218
F11 0.01180 0.00107 0.00865
F12 -0.00126 -0.00561 0.00062
F13 -0.00046 0.00085 -0.00229
F14 -0.00199 -0.00328 -0.00338
F15 -0.01111 0.03550 0.01615
F16 0.00133 -0.00375 -0.00009
F17 -0.00760 0.02907 0.00095
F18 0.00496 -0.00246 -0.00554
F19 0.00160 0.00262 0.00117
F20 0.00041 -0.00395 0.00490
F21 0.00040 -0.00008 -0.00305
F22 0.00190 0.00005 -0.00358
F23 -0.00046 0.00106 0.00009
F24 0.00099 -0.00057 0.00101
Al1 0.00019 -0.00076 -0.00073
Al2 0.00069 0.00059 -0.00067
Al3 0.00006 0.00077 -0.00183
Al4 -0.00011 -0.00064 -0.00158
Dy1 0.00016 -0.00231 0.00185
Dy2 0.00028 0.00271 0.00170
Dy3 0.02292 -0.03413 0.00419
Dy4 -0.05760 -0.19282 -0.02810
Dy5 -0.01117 0.03708 0.00153
Dy6 0.01778 0.06448 -0.00789
Dy7 -0.00638 -0.01666 0.01588
Dy8 0.00016 0.00568 0.00470
Dy9 0.00291 -0.00383 -0.01300
Dy10 -0.00050 0.01070 -0.01486

Dy4 moved by -0.00233 -0.01482 -0.00002; energy -103969.031763
N1 -0.00294 -0.00314 -0.00337
N2 0.00115 0.00105 -0.00211
N3 -0.00076 0.00076 0.00001
N4 0.00032 0.00080 -0.00127
N5 -0.00010 0.00020 0.00187
N6 0.00015 0.00040 0.00035
F1 -0.00644 -0.02168 0.01670
F2 -0.03373 -0.05041 -0.03863
F3 0.00316 0.01571 0.00081
F4 0.00072 0.01539 0.00028
F5 0.00215 -0.01466 0.00538
F6 -0.00272 -0.01463 -0.00119
F7 0.00145 -0.01588 -0.00035
F8 -0.00143 0.00716 -0.00086
F9 -0.00004 0.00123 -0.00161
F10 0.00181 -0.00115 -0.00225
F11 -0.01179 -0.00040 -0.00852
F12 0.00124 0.00572 -0.00089
F13 0.00045 -0.00072 0.00202
F14 0.00200 0.00352 0.00354
F15 0.01016 -0.03216 -0.01346
F16 -0.00128 0.00369 -0.00022
F17 0.00875 -0.03397 -0.00005
F18 -0.00505 0.00224 0.00545
F19 -0.00161 -0.00288 -0.00143
F20 -0.00051 0.00361 -0.00478
F21 -0.00053 0.00031 0.00298
F22 -0.00206 0.00024 0.00365
F23 0.00102 -0.00105 -0.00010
F24 -0.00043 0.00058 -0.00093
Al1 0.00071 0.00127 0.00102
Al2 0.00019 -0.00008 0.00034
Al3 -0.00024 -0.00107 0.00156
Al4 -0.00007 0.00029 0.00190
Dy1 0.00008 0.00101 -0.00233
Dy2 0.00000 -0.00402 -0.00114
Dy3 -0.02295 0.03438 -0.00252
Dy4 0.05952 0.19458 0.02747
Dy5 0.01098 -0.03756 -0.00147
Dy6 -0.01780 -0.06439 0.00718
Dy7 0.00689 0.01655 -0.01632
Dy8 0.00027 -0.00548 -0.00447
Dy9 -0.00209 0.00487 0.01315
Dy10 0.00142 -0.01019 0.01460

Dy4 moved by 0.00071 0.00432 0.01435; energy -103969.030911
N1 -0.00063 0.00167 -0.01595
N2 0.00141 0.00146 -0.01454
N3 -0.00071 0.00060 -0.00910
N4 0.00012 0.00163 -0.01039
N5 -0.00132 -0.00512 -0.01674
N6 0.00114 0.00195 -0.01300
F1 -0.01027 -0.00612 0.03388
F2 0.04139 0.04810 0.06068
F3 -0.00778 -0.00545 0.01079
F4 0.00230 -0.00427 0.01327
F5 0.01598 0.00676 0.04463
F6 -0.00288 0.00246 0.01688
F7 -0.01101 0.00399 0.03007
F8 0.00242 0.00273 0.01079
F9 -0.00103 0.00181 -0.00390
F10 -0.00068 0.00304 -0.01425
F11 -0.00399 0.01585 0.00994
F12 0.00196 0.00275 -0.00184
F13 0.00027 -0.00344 -0.01104
F14 -0.00297 -0.00582 -0.00606
F15 -0.01054 0.02944 0.03494
F16 -0.00066 -0.00072 -0.00069
F17 -0.00312 -0.00017 0.02260
F18 0.00427 -0.01207 -0.00167
F19 0.00050 0.00253 -0.01089
F20 0.00085 0.00409 -0.00109
F21 -0.00023 -0.00188 -0.00998
F22 0.00455 -0.00487 -0.00689
F23 0.00025 -0.00069 -0.01297
F24 -0.00056 0.00198 -0.00856
Al1 -0.00157 0.00229 0.01232
Al2 0.00255 -0.00086 0.01373
Al3 0.00087 -0.00619 0.00981
Al4 -0.00085 0.00046 0.01426
Dy1 0.00031 0.00103 0.02205
Dy2 0.00035 0.00301 0.01580
Dy3 0.00872 -0.01137 0.02266
Dy4 -0.03284 -0.08122 -0.30292
Dy5 -0.00134 0.00911 -0.02982
Dy6 0.00877 0.02379 -0.01833
Dy7 -0.01489 0.01269 0.06045
Dy8 -0.00011 0.00574 0.02040
Dy9 0.01097 -0.02343 0.01475
Dy10 0.00006 -0.01725 0.02593

Dy4 moved by -0.00071 -0.00432 -0.01435; energy -103969.030929
N1 -0.00103 -0.00273 0.01626
N2 -0.00313 -0.00257 0.01418
N3 0.00020 0.00049 0.01038
N4 -0.00061 -0.00052 0.00910
N5 0.00128 0.00541 0.01727
N6 -0.00116 -0.00167 0.01236
F1 0.01125 0.00770 -0.03636
F2 -0.04592 -0.05119 -0.06462
F3 0.00764 0.00543 -0.01039
F4 -0.00223 0.00407 -0.01311
F5 -0.01369 -0.00704 -0.03994
F6 0.00191 -0.00270 -0.01545
F7 0.01122 -0.00421 -0.03034
F8 -0.00254 -0.00273 -0.01059
F9 0.00081 -0.00185 0.00397
F10 0.00045 -0.00307 0.01421
F11 0.00398 -0.01556 -0.00996
F12 -0.00201 -0.00265 0.00141
F13 -0.00025 0.00359 0.01075
F14 0.00298 0.00588 0.00634
F15 0.00969 -0.02627 -0.03284
F16 0.00071 0.00066 0.00024
F17 0.00316 0.00016 -0.02262
F18 -0.00442 0.01208 0.00139
F19 -0.00048 -0.00286 0.01066
F20 -0.00085 -0.00437 0.00140
F21 0.00007 0.00218 0.00995
F22 -0.00465 0.00507 0.00698
F23 0.00029 0.00072 0.01286
F24 0.00113 -0.00195 0.00860
Al1 0.00244 -0.00180 -0.01200
Al2 -0.00164 0.00135 -0.01401
Al3 -0.00105 0.00583 -0.01013
Al4 0.00067 -0.00079 -0.01394
Dy1 -0.00009 -0.00231 -0.02253
Dy2 -0.00009 -0.00427 -0.01533
Dy3 -0.00879 0.01179 -0.02091
Dy4 0.03567 0.07950 0.30041
Dy5 0.00106 -0.00952 0.03032
Dy6 -0.00853 -0.02313 0.01672
Dy7 0.01503 -0.01236 -0.05995
Dy8 0.00059 -0.00565 -0.02001
Dy9 -0.00994 0.02389 -0.01474
Dy10 0.00087 0.01796 -0.02599

Dy7 moved by 0.01500 0.00001 -0.00003; energy -103969.031189
N1 0.01653 0.00416 -0.00535
N2 -0.00095 -0.00055 -0.00282
N3 -0.00055 -0.00062 0.00252
N4 -0.00379 -0.00219 0.00163
N5 0.02781 -0.00017 -0.00076
N6 -0.00456 -0.00058 0.00135
F1 -0.00044 -0.00040 0.00110
F2 0.00167 0.00090 0.00056
F3 -0.00336 -0.00004 0.00093
F4 0.00115 -0.00025 0.00163
F5 0.03103 -0.01059 -0.01896
F6 0.01905 0.00825 0.00438
F7 -0.00276 -0.00001 0.00310
F8 0.00030 -0.00091 -0.00139
F9 0.00308 -0.00523 -0.00441
F10 -0.00011 0.00012 0.00123
F11 0.00040 0.00015 0.00035
F12 -0.00007 -0.00005 0.00021
F13 -0.00013 0.00002 0.00045
F14 0.02597 0.02330 -0.00185
F15 0.01126 -0.00108 0.00481
F16 0.00011 -0.00003 0.00082
F17 0.00063 0.00118 0.00133
F18 -0.00004 0.00020 0.00063
F19 -0.00007 -0.00022 0.00069
F20 -0.00503 0.00093 -0.00058
F21 -0.00013 0.00000 0.00085
F22 0.06755 -0.04870 0.01489
F23 0.00968 -0.00567 -0.00359
F24 0.00076 0.00161 0.00414
Al1 0.00615 -0.00210 -0.04461
Al2 0.00577 0.00638 0.03906
Al3 -0.00199 0.01224 -0.00306
Al4 0.00100 -0.00397 0.00093
Dy1 0.00045 0.00183 -0.00184
Dy2 0.03245 -0.00643 -0.00407
Dy3 0.00055 0.00025 -0.00167
Dy4 -0.01582 -0.00443 -0.01382
Dy5 0.00030 -0.00032 0.00053
Dy6 -0.00574 0.01536 -0.01110
Dy7 -0.27747 0.01106 0.02737
Dy8 0.00052 0.00022 -0.00185
Dy9 0.05945 0.00598 0.00876
Dy10 -0.00059 0.00041 -0.00248

Dy7 moved by -0.01500 -0.00001 0.00003; energy -103969.031176
N1 -0.01945 -0.00653 0.00641
N2 -0.00074 -0.00061 0.00252
N3 0.00010 0.00175 -0.00131
N4 0.00321 0.00326 -0.00294
N5 -0.02763 0.00052 0.00164
N6 0.00455 0.00087 -0.00214
F1 0.00030 0.00040 -0.00123
F2 -0.00179 -0.00085 -0.00092
F3 0.00324 0.00005 -0.00053
F4 -0.00106 0.00009 -0.00148
F5 -0.02869 0.00914 0.01755
F6 -0.01921 -0.00864 -0.00456
F7 0.00285 -0.00017 -0.00322
F8 -0.00046 0.00092 0.00153
F9 -0.00328 0.00517 0.00439
F10 -0.00012 -0.00015 -0.00122
F11 -0.00036 0.00012 -0.00020
F12 0.00005 0.00013 -0.00057
F13 0.00011 0.00015 -0.00068
F14 -0.02447 -0.02099 0.00187
F15 -0.01112 0.00097 -0.00465
F16 -0.00007 -0.00005 -0.00120
F17 -0.00055 -0.00090 -0.00148
F18 0.00004 -0.00026 -0.00080
F19 0.00003 -0.00005 -0.00089
F20 0.00502 -0.00123 0.00081
F21 0.00002 0.00025 -0.00091
F22 -0.07275 0.05363 -0.01523
F23 -0.00778 0.00457 0.00415
F24 -0.00022 -0.00161 -0.00406
Al1 -0.00490 0.00259 0.04527
Al2 -0.00522 -0.00576 -0.03896
Al3 0.00174 -0.01264 0.00280
Al4 -0.00117 0.00364 -0.00062
Dy1 -0.00020 -0.00330 0.00125
Dy2 -0.03219 0.00551 0.00495
Dy3 -0.00044 -0.00002 0.00292
Dy4 0.01540 0.00413 0.01356
Dy5 -0.00046 -0.00007 -0.00024
Dy6 0.00565 -0.01509 0.00970
Dy7 0.27918 -0.01307 -0.02707
Dy8 -0.00011 -0.00007 0.00218
Dy9 -0.05855 -0.00602 -0.00871
Dy10 0.00148 0.00027 0.00227

Dy7 moved by 0.00233 0.01482 0.00002; energy -103969.031596
N1 0.01307 0.02645 -0.00092
N2 -0.00237 0.00152 0.00244
N3 0.00236 -0.01145 -0.00007
N4 -0.00379 -0.01224 -0.00160
N5 0.00585 0.02759 0.00620
N6 -0.00084 0.01080 -0.00144
F1 0.00006 0.00163 -0.00128
F2 -0.00045 -0.00028 -0.00222
F3 -0.00257 -0.00226 0.00508
F4 0.00163 -0.00177 0.00327
F5 -0.01037 0.01597 0.00522
F6 0.01207 0.01978 0.00512
F7 0.00007 0.00078 -0.00373
F8 0.00204 -0.00886 -0.00305
F9 0.00255 -0.01809 -0.00416
F10 -0.00017 0.00026 -0.00024
F11 0.00072 0.00197 0.00164
F12 0.00024 0.00015 0.00083
F13 0.00031 -0.00030 -0.00055
F14 0.03427 0.03414 -0.00265
F15 0.00048 0.02139 0.00163
F16 -0.00011 0.00008 0.00105
F17 -0.00066 -0.00671 -0.00102
F18 0.00005 -0.00116 -0.00027
F19 0.00008 -0.00014 -0.00038
F20 -0.00444 -0.01546 -0.00021
F21 -0.00064 -0.00004 -0.00052
F22 -0.04554 0.04363 -0.01153
F23 -0.00590 0.01557 0.00517
F24 0.00137 0.00323 0.00428
Al1 -0.00041 -0.02850 -0.02565
Al2 0.00439 -0.02019 -0.01562
Al3 0.00286 0.03132 -0.00717
Al4 -0.00012 0.00211 -0.00318
Dy1 0.00043 0.00594 0.00574
Dy2 0.00380 0.02263 0.03364
Dy3 -0.00007 -0.00136 0.00319
Dy4 -0.00514 -0.01696 0.01586
Dy5 -0.00038 0.00542 -0.00403
Dy6 0.00624 0.04374 -0.02423
Dy7 -0.03058 -0.22141 0.00445
Dy8 0.00040 -0.00081 0.00001
Dy9 0.01874 0.03179 0.01228
Dy10 0.00051 0.00012 -0.00138

Dy7 moved by -0.00233 -0.01482 -0.00002; energy -103969.031599
N1 -0.01658 -0.02982 0.00259
N2 0.00065 -0.00271 -0.00273
N3 -0.00287 0.01260 0.00122
N4 0.00328 0.01331 0.00023
N5 -0.00590 -0.02704 -0.00503
N6 0.00083 -0.01052 0.00079
F1 -0.00019 -0.00161 0.00115
F2 0.00032 0.00030 0.00185
F3 0.00242 0.00234 -0.00469
F4 -0.00153 0.00162 -0.00309
F5 0.01065 -0.01617 -0.00498
F6 -0.01283 -0.02051 -0.00592
F7 0.00003 -0.00097 0.00355
F8 -0.00217 0.00887 0.00325
F9 -0.00269 0.01789 0.00409
F10 -0.00006 -0.00028 0.00022
F11 -0.00068 -0.00169 -0.00150
F12 -0.00026 -0.00008 -0.00118
F13 -0.00032 0.00048 0.00031
F14 -0.03097 -0.03089 0.00250
F15 -0.00036 -0.02093 -0.00220
F16 0.00016 -0.00016 -0.00142
F17 0.00069 0.00693 0.00091
F18 -0.00005 0.00109 0.00010
F19 -0.00011 -0.00014 0.00016
F20 0.00434 0.01520 0.00042
F21 0.00052 0.00030 0.00045
F22 0.04333 -0.04274 0.01152
F23 0.00683 -0.01586 -0.00505
F24 -0.00081 -0.00326 -0.00421
Al1 0.00154 0.02940 0.02573
Al2 -0.00369 0.02085 0.01506
Al3 -0.00318 -0.03174 0.00719
Al4 -0.00004 -0.00239 0.00351
Dy1 -0.00020 -0.00743 -0.00622
Dy2 -0.00339 -0.02404 -0.03294
Dy3 0.00016 0.00158 -0.00190
Dy4 0.00498 0.01675 -0.01600
Dy5 0.00018 -0.00584 0.00429
Dy6 -0.00602 -0.04338 0.02240
Dy7 0.03201 0.22016 -0.00368
Dy8 0.00002 0.00098 0.00028
Dy9 -0.01842 -0.03100 -0.01224
Dy10 0.00039 0.00057 0.00119

Dy7 moved by 0.00071 0.00432 0.01435; energy -103969.031179
N1 0.00397 0.00792 0.04631
N2 -0.00270 0.00607 -0.01241
N3 -0.00323 -0.00427 0.00244
N4 0.00204 -0.00560 0.00133
N5 0.00321 0.00650 0.03937
N6 0.00012 0.00180 -0.00685
F1 0.00147 0.00510 -0.01172
F2 -0.00607 -0.00174 -0.01020
F3 0.00172 0.00296 -0.00102
F4 -0.00078 0.00245 -0.00508
F5 -0.01437 0.00732 0.03517
F6 0.00129 0.00511 0.02717
F7 0.00399 -0.00047 -0.01049
F8 -0.00268 -0.00164 0.00154
F9 -0.00058 -0.00005 0.01368
F10 -0.00095 0.00217 -0.00758
F11 -0.00249 0.00086 -0.00726
F12 -0.00165 0.00077 -0.00860
F13 0.00179 -0.00283 -0.00892
F14 0.01801 0.01413 0.01952
F15 0.00568 0.00771 0.01449
F16 0.00081 -0.00018 -0.00829
F17 0.00251 -0.00693 -0.00260
F18 -0.00057 -0.00098 -0.00777
F19 0.00226 -0.00141 -0.00837
F20 0.00162 -0.00509 0.00902
F21 -0.00197 0.00021 -0.00666
F22 -0.01056 0.01034 0.01903
F23 0.00293 0.00363 0.02595
F24 0.00195 0.00574 -0.00654
Al1 -0.03999 -0.03049 0.03843
Al2 0.03126 -0.02086 0.02820
Al3 -0.00105 0.00154 -0.00876
Al4 0.00051 -0.00222 0.00513
Dy1 -0.00088 0.02038 0.02206
Dy2 -0.00023 0.01391 -0.01630
Dy3 0.00082 0.00091 0.02769
Dy4 -0.01256 0.01205 0.05962
Dy5 0.00179 -0.00331 0.01784
Dy6 -0.00733 -0.00737 -0.01874
Dy7 0.01542 -0.06284 -0.27319
Dy8 0.00224 -0.00040 0.02094
Dy9 0.00438 0.02333 -0.04851
Dy10 -0.00114 -0.00419 0.02094

Dy7 moved by -0.00071 -0.00432 -0.01435; energy -103969.031179
N1 -0.00589 -0.00932 -0.04587
N2 0.00092 -0.00712 0.01208
N3 0.00267 0.00530 -0.00106
N4 -0.00249 0.00660 -0.00250
N5 -0.00300 -0.00503 -0.03336
N6 -0.00014 -0.00152 0.00628
F1 -0.00163 -0.00511 0.01162
F2 0.00598 0.00180 0.00987
F3 -0.00181 -0.00293 0.00130
F4 0.00085 -0.00265 0.00517
F5 0.01643 -0.00837 -0.03625
F6 -0.00262 -0.00691 -0.02951
F7 -0.00391 0.00030 0.01033
F8 0.00253 0.00165 -0.00149
F9 0.00038 0.00001 -0.01366
F10 0.00073 -0.00218 0.00760
F11 0.00256 -0.00062 0.00742
F12 0.00162 -0.00070 0.00822
F13 -0.00178 0.00300 0.00868
F14 -0.01797 -0.01394 -0.01968
F15 -0.00561 -0.00710 -0.01620
F16 -0.00076 0.00010 0.00788
F17 -0.00247 0.00732 0.00241
F18 0.00057 0.00094 0.00758
F19 -0.00229 0.00109 0.00814
F20 -0.00166 0.00483 -0.00880
F21 0.00183 0.00004 0.00659
F22 0.01066 -0.01025 -0.01890
F23 -0.00226 -0.00369 -0.02581
F24 -0.00135 -0.00567 0.00659
Al1 0.03991 0.03038 -0.03743
Al2 -0.02972 0.02092 -0.02807
Al3 0.00083 -0.00174 0.00830
Al4 -0.00068 0.00184 -0.00492
Dy1 0.00112 -0.02136 -0.02233
Dy2 0.00055 -0.01522 0.01622
Dy3 -0.00074 -0.00067 -0.02643
Dy4 0.01260 -0.01258 -0.06068
Dy5 -0.00200 0.00292 -0.01740
Dy6 0.00743 0.00745 0.01783
Dy7 -0.01616 0.06529 0.27284
Dy8 -0.00181 0.00056 -0.02058
Dy9 -0.00347 -0.02252 0.04909
Dy10 0.00204 0.00486 -0.02111

Dy9 moved by 0.01500 0.00001 -0.00003; energy -103969.031316
N1 0.03496 0.00061 0.02760
N2 -0.00124 -0.00076 0.00233
N3 -0.00579 0.00198 0.00006
N4 0.00773 0.00412 -0.00190
N5 -0.00731 -0.00127 -0.00119
N6 0.00407 -0.00371 0.00059
F1 -0.00003 0.00030 -0.00088
F2 -0.00224 -0.00100 -0.00010
F3 -0.00008 -0.00021 -0.00162
F4 -0.00122 -0.00001 -0.00071
F5 0.03406 -0.03542 0.01782
F6 0.02114 0.01120 -0.01332
F7 0.00368 0.00098 -0.00558
F8 0.01787 -0.00822 -0.00548
F9 0.00637 -0.00373 0.00318
F10 -0.00018 -0.00013 -0.00118
F11 0.00017 0.00019 0.00010
F12 0.00023 0.00002 -0.00045
F13 0.00026 -0.00004 -0.00079
F14 -0.00603 -0.00005 0.00215
F15 -0.00549 -0.00026 0.00109
F16 0.00002 -0.00015 -0.00108
F17 -0.00858 -0.00203 -0.00689
F18 0.00047 -0.00042 -0.00108
F19 0.00015 -0.00011 -0.00084
F20 0.02638 0.01995 -0.00396
F21 -0.00004 0.00017 -0.00062
F22 0.00144 -0.00388 -0.00044
F23 0.00893 0.00462 0.00591
F24 0.00001 -0.00092 -0.00499
Al1 0.00079 0.01190 0.01260
Al2 0.00305 -0.00967 -0.01645
Al3 0.01338 -0.01567 0.03664
Al4 -0.00081 0.00309 -0.00280
Dy1 -0.00008 -0.00092 0.00203
Dy2 -0.00341 0.01194 -0.01539
Dy3 -0.00152 0.00002 0.00314
Dy4 0.02872 -0.00211 0.00973
Dy5 -0.00518 -0.00028 0.00047
Dy6 0.03624 -0.00517 -0.00426
Dy7 0.05920 0.00995 -0.00158
Dy8 -0.00081 0.00029 0.00190
Dy9 -0.26106 0.01492 -0.03583
Dy10 0.00179 -0.00009 0.00208

Dy9 moved by -0.01500 -0.00001 0.00003; energy -103969.031302
N1 -0.03489 -0.00099 -0.02502
N2 -0.00049 -0.00035 -0.00265
N3 0.00530 -0.00087 0.00116
N4 -0.00822 -0.00304 0.00070
N5 0.00730 0.00162 0.00175
N6 -0.00409 0.00397 -0.00125
F1 -0.00012 -0.00029 0.00076
F2 0.00215 0.00105 -0.00022
F3 -0.00008 0.00026 0.00199
F4 0.00138 -0.00021 0.00083
F5 -0.03679 0.03832 -0.01907
F6 -0.01829 -0.00956 0.01179
F7 -0.00367 -0.00113 0.00543
F8 -0.01788 0.00767 0.00511
F9 -0.00556 0.00261 -0.00277
F10 -0.00005 0.00011 0.00119
F11 -0.00010 0.00004 0.00005
F12 -0.00027 0.00005 0.00007
F13 -0.00026 0.00021 0.00054
F14 0.00603 0.00018 -0.00191
F15 0.00550 0.00015 -0.00090
F16 0.00004 0.00007 0.00068
F17 0.00864 0.00241 0.00692
F18 -0.00048 0.00037 0.00089
F19 -0.00018 -0.00019 0.00062
F20 -0.02872 -0.02284 0.00446
F21 -0.00010 0.00008 0.00054
F22 -0.00152 0.00411 0.00053
F23 -0.00916 -0.00413 -0.00521
F24 0.00055 0.00095 0.00510
Al1 0.00019 -0.01140 -0.01223
Al2 -0.00221 0.01022 0.01623
Al3 -0.01375 0.01526 -0.03659
Al4 0.00069 -0.00344 0.00309
Dy1 0.00030 -0.00037 -0.00253
Dy2 0.00376 -0.01326 0.01593
Dy3 0.00159 0.00021 -0.00185
Dy4 -0.02892 0.00189 -0.01038
Dy5 0.00511 -0.00002 0.00004
Dy6 -0.03639 0.00506 0.00276
Dy7 -0.05876 -0.00907 0.00157
Dy8 0.00125 -0.00015 -0.00156
Dy9 0.26209 -0.01629 0.03566
Dy10 -0.00090 0.00077 -0.00227

Dy9 moved by 0.00233 0.01482 0.00002; energy -103969.031640
N1 0.01262 0.03311 0.01546
N2 -0.00126 0.00187 -0.00340
N3 -0.00151 0.00364 0.00592
N4 0.00170 0.00146 0.01246
N5 -0.00057 -0.00706 -0.00723
N6 0.00078 -0.00787 -0.00327
F1 -0.00040 -0.00215 0.00253
F2 0.00132 0.00275 0.00204
F3 0.00112 -0.00717 -0.00333
F4 0.00080 -0.00354 -0.00592
F5 -0.03461 0.03926 -0.01147
F6 0.01510 0.02108 -0.00621
F7 0.00016 0.00199 0.00784
F8 -0.00458 0.02155 0.01216
F9 -0.00732 0.02434 0.00728
F10 -0.00037 0.00030 0.00176
F11 0.00049 -0.00417 0.00021
F12 -0.00124 -0.00056 -0.00331
F13 -0.00018 -0.00022 -0.00034
F14 -0.00162 -0.01469 0.00326
F15 -0.00143 -0.01232 0.00196
F16 0.00057 -0.00032 -0.00346
F17 -0.00485 0.01092 -0.00558
F18 -0.00003 0.00298 -0.00206
F19 0.00002 -0.00051 0.00049
F20 0.03458 0.04156 -0.00390
F21 0.00039 -0.00040 -0.00026
F22 0.00044 -0.01951 -0.00331
F23 -0.00006 0.00786 -0.00310
F24 0.00028 0.00020 -0.00419
Al1 0.00235 0.00851 0.01272
Al2 -0.00015 0.00421 0.01197
Al3 -0.01113 -0.02666 -0.02708
Al4 0.00284 -0.00550 -0.00187
Dy1 -0.00159 0.00651 -0.00084
Dy2 0.00321 0.03172 -0.01731
Dy3 0.00075 0.00003 -0.00393
Dy4 0.00079 -0.00431 -0.02159
Dy5 0.00400 0.00940 0.02139
Dy6 -0.00357 0.02535 0.01853
Dy7 0.01562 0.03183 0.01380
Dy8 0.00012 -0.00014 0.00497
Dy9 -0.02384 -0.21595 -0.01620
Dy10 0.00024 0.00062 0.00241

Dy9 moved by -0.00233 -0.01482 -0.00002; energy -103969.031611
N1 -0.01364 -0.03393 -0.01405
N2 -0.00046 -0.00301 0.00316
N3 0.00106 -0.00263 -0.00469
N4 -0.00224 -0.00046 -0.01389
N5 0.00053 0.00755 0.00788
N6 -0.00081 0.00829 0.00261
F1 0.00026 0.00218 -0.00267
F2 -0.00145 -0.00273 -0.00241
F3 -0.00124 0.00722 0.00378
F4 -0.00070 0.00335 0.00611
F5 0.03273 -0.03844 0.01118
F6 -0.01371 -0.02050 0.00570
F7 -0.00005 -0.00213 -0.00803
F8 0.00492 -0.02248 -0.01345
F9 0.00816 -0.02548 -0.00709
F10 0.00015 -0.00033 -0.00177
F11 -0.00045 0.00447 -0.00005
F12 0.00122 0.00064 0.00298
F13 0.00018 0.00040 0.00010
F14 0.00173 0.01491 -0.00305
F15 0.00140 0.01240 -0.00176
F16 -0.00053 0.00025 0.00311
F17 0.00495 -0.01076 0.00548
F18 0.00003 -0.00306 0.00190
F19 -0.00006 0.00022 -0.00071
F20 -0.03822 -0.04481 0.00452
F21 -0.00053 0.00065 0.00018
F22 -0.00077 0.01974 0.00322
F23 0.00037 -0.00760 0.00335
F24 0.00028 -0.00016 0.00436
Al1 -0.00138 -0.00822 -0.01249
Al2 0.00099 -0.00383 -0.01247
Al3 0.01089 0.02685 0.02675
Al4 -0.00306 0.00524 0.00214
Dy1 0.00186 -0.00789 0.00033
Dy2 -0.00312 -0.03321 0.01832
Dy3 -0.00067 0.00018 0.00523
Dy4 -0.00099 0.00385 0.02146
Dy5 -0.00418 -0.00979 -0.02129
Dy6 0.00354 -0.02514 -0.02002
Dy7 -0.01464 -0.03204 -0.01393
Dy8 0.00030 0.00028 -0.00470
Dy9 0.02668 0.21992 0.01733
Dy10 0.00066 0.00007 -0.00265

Dy9 moved by 0.00071 0.00432 0.01435; energy -103969.031649
N1 0.03434 0.01825 0.07624
N2 0.00171 -0.00025 -0.01541
N3 -0.00170 0.00579 -0.00203
N4 0.00104 0.01419 -0.01188
N5 -0.00080 -0.00787 -0.00205
N6 0.00113 -0.00605 -0.01118
F1 -0.00079 0.00437 -0.00943
F2 -0.00218 0.00166 -0.00765
F3 -0.00161 -0.00342 -0.00041
F4 0.00291 -0.00471 -0.00602
F5 0.00944 -0.00235 0.02124
F6 -0.01445 0.00223 0.03347
F7 -0.00270 0.00720 -0.01544
F8 -0.00499 0.01598 0.02699
F9 -0.00249 0.01078 0.02694
F10 -0.00063 0.00153 -0.00949
F11 0.00012 -0.00175 -0.00468
F12 -0.00322 -0.00024 -0.01069
F13 0.00122 -0.00210 -0.00939
F14 -0.00044 -0.00782 0.01215
F15 -0.00077 -0.00079 0.00783
F16 0.00190 -0.00087 -0.01017
F17 -0.00838 -0.00192 -0.00450
F18 -0.00069 0.00028 -0.01037
F19 0.00211 0.00006 -0.00757
F20 0.00522 0.00390 0.02090
F21 -0.00129 0.00095 -0.00679
F22 -0.00040 -0.00759 0.00755
F23 -0.00338 0.00022 0.01272
F24 -0.00076 0.00042 -0.00854
Al1 0.00637 0.01174 0.02090
Al2 -0.00352 0.01013 0.02353
Al3 0.02431 -0.03014 0.01494
Al4 -0.00476 -0.00066 0.01518
Dy1 0.00168 -0.00191 0.01438
Dy2 -0.00507 0.00212 -0.01983
Dy3 -0.00085 -0.00250 0.03026
Dy4 0.00717 -0.01510 0.01234
Dy5 0.00559 0.01602 0.03668
Dy6 -0.00981 0.02474 -0.02445
Dy7 0.01309 0.01999 -0.04875
Dy8 0.00250 0.00085 0.02298
Dy9 -0.04448 -0.07357 -0.20238
Dy10 -0.00165 -0.00175 0.02189

Dy9 moved by -0.00071 -0.00432 -0.01435; energy -103969.031660
N1 -0.03223 -0.01781 -0.07157
N2 -0.00341 -0.00088 0.01511
N3 0.00119 -0.00466 0.00340
N4 -0.00152 -0.01283 0.01056
N5 0.00077 0.00824 0.00278
N6 -0.00112 0.00622 0.01055
F1 0.00067 -0.00436 0.00928
F2 0.00201 -0.00166 0.00727
F3 0.00155 0.00350 0.00070
F4 -0.00285 0.00456 0.00612
F5 -0.00946 0.00244 -0.02061
F6 0.01506 -0.00182 -0.03323
F7 0.00291 -0.00755 0.01539
F8 0.00595 -0.01889 -0.02997
F9 0.00213 -0.01058 -0.02692
F10 0.00042 -0.00156 0.00950
F11 -0.00008 0.00203 0.00481
F12 0.00320 0.00032 0.01033
F13 -0.00122 0.00228 0.00915
F14 0.00044 0.00794 -0.01186
F15 0.00075 0.00080 -0.00770
F16 -0.00186 0.00080 0.00979
F17 0.00863 0.00220 0.00429
F18 0.00069 -0.00033 0.01022
F19 -0.00215 -0.00035 0.00735
F20 -0.00541 -0.00448 -0.02051
F21 0.00115 -0.00070 0.00672
F22 0.00024 0.00781 -0.00740
F23 0.00269 0.00064 -0.01119
F24 0.00131 -0.00041 0.00862
Al1 -0.00526 -0.01109 -0.02043
Al2 0.00424 -0.00954 -0.02378
Al3 -0.02398 0.02937 -0.01513
Al4 0.00450 0.00031 -0.01485
Dy1 -0.00139 0.00058 -0.01491
Dy2 0.00529 -0.00322 0.01991
Dy3 0.00097 0.00277 -0.02903
Dy4 -0.00749 0.01486 -0.01223
Dy5 -0.00583 -0.01665 -0.03653
Dy6 0.01010 -0.02457 0.02365
Dy7 -0.01248 -0.01998 0.04796
Dy8 -0.00208 -0.00071 -0.02267
Dy9 0.04042 0.07456 0.19915
Dy10 0.00255 0.00241 -0.02208
```

The force constants are Φ(iα, jβ) = −ΔF(jβ)/Δu(iα), with the forces at rest taken off. In the first cell the force on N1 changes by -0.14653 eV/Å along its shift, so its spring that way is 0.14653/0.015 = 9.769 eV/Å² from this one sense. The two senses are averaged, and symmetry supplies the other atoms.

An exact Φ is symmetric, and each row sums to zero over the atoms, since moving the whole crystal costs nothing. The raw one is asymmetric by 0.00051 eV/Å² in root mean square and 0.011 at most, and its sums miss zero by up to 0.0011. Both faults were taken out. That repair, weighted by the masses and applied to a mode's eigenvector, measures the mode's noise, which is taken as no less than the root-mean-square asymmetry divided by the mode's mean mass, weighted by the squared displacements. For the lowest mode its size is 2.81e-05 eV/Å²/amu, which is worth 521.47 × √2.81e-05 = 2.8 cm⁻¹. A mode whose frequency is under its own noise can't be told from zero.

Each site's own block of Φ gives the springs that hold it when all other atoms stand still, and the frequencies at which it would rattle alone:

| Site | Atoms | Principal springs (eV/Å²) | Lone frequencies (cm⁻¹) |
| --- | --- | --- | --- |
| N1 | 2 | 9.35 20.31 29.61 | 426 628 758 |
| N3 | 2 | 10.01 13.18 29.10 | 441 506 752 |
| N5 | 2 | 12.35 19.84 26.02 | 490 621 711 |
| F1 | 2 | 2.68 6.06 11.87 | 196 295 412 |
| F2 | 2 | 2.00 7.10 13.09 | 169 319 433 |
| F4 | 2 | 3.22 8.07 11.16 | 215 340 400 |
| F5 | 2 | 2.72 10.11 13.50 | 197 380 440 |
| F6 | 2 | 2.37 6.34 9.37 | 184 301 366 |
| F9 | 2 | 3.21 6.72 12.50 | 214 310 423 |
| F11 | 2 | 3.15 3.65 10.62 | 212 229 390 |
| F13 | 2 | 3.05 8.64 11.15 | 209 352 399 |
| F15 | 2 | 4.10 6.84 9.61 | 242 313 371 |
| F19 | 2 | 2.59 5.02 9.18 | 193 268 362 |
| F21 | 2 | 1.15 5.10 13.32 | 129 270 437 |
| F23 | 2 | 3.01 6.44 13.35 | 207 304 437 |
| Al1 | 2 | 18.57 24.07 32.62 | 433 493 573 |
| Al3 | 2 | 12.85 19.90 33.40 | 360 448 580 |
| Dy1 | 2 | 10.05 14.19 20.39 | 130 154 185 |
| Dy3 | 2 | 14.19 15.53 20.46 | 154 161 185 |
| Dy4 | 2 | 12.07 15.78 21.21 | 142 162 188 |
| Dy7 | 2 | 14.81 17.21 20.69 | 157 170 186 |
| Dy9 | 2 | 12.04 15.21 18.72 | 142 160 177 |

### The modes

Dividing Φ by the square roots of the two masses gives the dynamical matrix, whose eigenvalues are the squared frequencies. Three are the crystal's rigid translations, which leaves 129 optical modes. The matrix was first split by the point group's representations, so that each mode has a label however close two frequencies lie. By symmetry the optical modes are 64A′ + 65A″, allowed in both Raman and infrared spectra.

For the highest mode the eigenvalue is 2.7419 eV/Å²/amu, and 521.47 × √2.7419 = 863.5 cm⁻¹. These are transverse frequencies, without the field of a long polar wave. The number of atoms that take part is the inverse of the sum of the squares of their shares of the kinetic energy.

| Mode | cm⁻¹ | THz | Symmetry | Allowed in | Atoms taking part | Kinetic energy and motion |
| --- | --- | --- | --- | --- | --- | --- |
| 1 | 30.2 | 0.91 | A″ | Raman and infrared | 8.1 | Dy 70%, F 30% |
| 2 | 55.4 | 1.66 | A″ | Raman and infrared | 10.1 | Dy 68%, F 32% |
| 3 | 55.7 | 1.67 | A′ | Raman and infrared | 18.0 | Dy 50%, F 38% |
| 4 | 60.5 | 1.81 | A′ | Raman and infrared | 6.4 | Dy 79%, F 17% |
| 5 | 67.0 | 2.01 | A′ | Raman and infrared | 18.4 | Dy 69%, F 15% |
| 6 | 80.2 | 2.40 | A″ | Raman and infrared | 9.7 | Dy 79%, F 19% |
| 7 | 87.5 | 2.62 | A′ | Raman and infrared | 12.3 | Dy 63%, F 36% |
| 8 | 90.9 | 2.72 | A″ | Raman and infrared | 4.9 | F 74%, Dy 24% |
| 9 | 94.2 | 2.82 | A′ | Raman and infrared | 13.4 | Dy 60%, F 37% |
| 10 | 95.6 | 2.87 | A′ | Raman and infrared | 10.6 | Dy 71%, F 28% |
| 11 | 95.6 | 2.87 | A″ | Raman and infrared | 10.3 | Dy 74%, F 24% |
| 12 | 100.0 | 3.00 | A″ | Raman and infrared | 6.0 | Dy 89% |
| 13 | 101.6 | 3.05 | A′ | Raman and infrared | 14.9 | Dy 60%, F 36% |
| 14 | 101.6 | 3.05 | A″ | Raman and infrared | 6.0 | Dy 77%, F 20% |
| 15 | 108.3 | 3.25 | A″ | Raman and infrared | 12.5 | Dy 81% |
| 16 | 110.6 | 3.32 | A″ | Raman and infrared | 8.1 | Dy 75% |
| 17 | 114.9 | 3.44 | A′ | Raman and infrared | 17.4 | Dy 66%, F 30% |
| 18 | 117.0 | 3.51 | A″ | Raman and infrared | 11.3 | Dy 73%, F 24% |
| 19 | 118.9 | 3.57 | A′ | Raman and infrared | 19.2 | F 52%, Dy 42% |
| 20 | 122.5 | 3.67 | A″ | Raman and infrared | 15.8 | Dy 68%, F 30% |
| 21 | 126.4 | 3.79 | A′ | Raman and infrared | 10.9 | Dy 78%, F 20% |
| 22 | 129.8 | 3.89 | A′ | Raman and infrared | 18.9 | F 55%, Dy 36% |
| 23 | 131.0 | 3.93 | A″ | Raman and infrared | 16.0 | F 69%, Dy 30% |
| 24 | 138.0 | 4.14 | A″ | Raman and infrared | 18.7 | Dy 56%, F 43% |
| 25 | 140.5 | 4.21 | A″ | Raman and infrared | 19.0 | F 49%, Dy 49% |
| 26 | 141.8 | 4.25 | A′ | Raman and infrared | 23.2 | F 52%, Dy 46% |
| 27 | 147.2 | 4.41 | A′ | Raman and infrared | 10.4 | Dy 71%, F 22% |
| 28 | 151.2 | 4.53 | A′ | Raman and infrared | 25.4 | F 53%, Dy 37% |
| 29 | 152.2 | 4.56 | A″ | Raman and infrared | 12.2 | Dy 75%, F 24% |
| 30 | 153.2 | 4.59 | A′ | Raman and infrared | 17.4 | F 57%, Dy 38% |
| 31 | 155.8 | 4.67 | A″ | Raman and infrared | 17.0 | F 78%, Dy 18% |
| 32 | 162.5 | 4.87 | A′ | Raman and infrared | 13.0 | Dy 38%, F 34%, Al 20% |
| 33 | 162.9 | 4.89 | A″ | Raman and infrared | 19.4 | F 80%, Dy 18% |
| 34 | 163.6 | 4.91 | A′ | Raman and infrared | 15.6 | F 60%, Dy 37% |
| 35 | 169.3 | 5.07 | A′ | Raman and infrared | 14.5 | Dy 59%, F 31% |
| 36 | 170.1 | 5.10 | A″ | Raman and infrared | 17.2 | F 60%, Dy 38% |
| 37 | 175.0 | 5.25 | A″ | Raman and infrared | 18.5 | Dy 56%, F 42% |
| 38 | 175.7 | 5.27 | A′ | Raman and infrared | 21.1 | F 48%, Dy 43% |
| 39 | 180.6 | 5.41 | A′ | Raman and infrared | 18.3 | F 62%, Dy 36% |
| 40 | 181.4 | 5.44 | A″ | Raman and infrared | 15.3 | F 75%, Dy 23% |
| 41 | 185.1 | 5.55 | A′ | Raman and infrared | 14.9 | F 69%, Dy 27% |
| 42 | 188.0 | 5.64 | A″ | Raman and infrared | 10.5 | F 67%, Dy 29% |
| 43 | 188.3 | 5.64 | A′ | Raman and infrared | 18.8 | F 81% |
| 44 | 195.5 | 5.86 | A″ | Raman and infrared | 14.1 | F 70%, Dy 27% |
| 45 | 205.6 | 6.16 | A″ | Raman and infrared | 10.3 | F 90% |
| 46 | 206.2 | 6.18 | A′ | Raman and infrared | 25.4 | F 53%, Dy 20%, Al 20% |
| 47 | 207.2 | 6.21 | A′ | Raman and infrared | 14.3 | F 56%, Dy 38% |
| 48 | 211.2 | 6.33 | A″ | Raman and infrared | 17.2 | F 66%, Dy 23% |
| 49 | 215.6 | 6.46 | A′ | Raman and infrared | 15.9 | F 79% |
| 50 | 219.4 | 6.58 | A′ | Raman and infrared | 24.2 | F 56%, Al 20%, Dy 15% |
| 51 | 222.9 | 6.68 | A″ | Raman and infrared | 14.1 | F 86% |
| 52 | 231.0 | 6.93 | A″ | Raman and infrared | 20.6 | F 87% |
| 53 | 233.7 | 7.01 | A′ | Raman and infrared | 18.6 | F 90% |
| 54 | 240.9 | 7.22 | A′ | Raman and infrared | 13.8 | F 79% |
| 55 | 241.3 | 7.23 | A″ | Raman and infrared | 17.2 | F 70% |
| 56 | 242.5 | 7.27 | A″ | Raman and infrared | 22.8 | F 51%, Dy 25%, Al 16% |
| 57 | 248.9 | 7.46 | A′ | Raman and infrared | 16.5 | F 77% |
| 58 | 260.3 | 7.80 | A′ | Raman and infrared | 16.3 | F 78% |
| 59 | 267.6 | 8.02 | A″ | Raman and infrared | 22.8 | F 75% |
| 60 | 270.5 | 8.11 | A″ | Raman and infrared | 6.7 | F 84% |
| 61 | 272.6 | 8.17 | A″ | Raman and infrared | 13.4 | F 80% |
| 62 | 274.7 | 8.24 | A′ | Raman and infrared | 16.8 | F 84% |
| 63 | 286.3 | 8.58 | A″ | Raman and infrared | 17.2 | F 87% |
| 64 | 288.8 | 8.66 | A′ | Raman and infrared | 18.8 | F 67%, Al 21% |
| 65 | 291.4 | 8.74 | A″ | Raman and infrared | 23.9 | F 77% |
| 66 | 294.9 | 8.84 | A′ | Raman and infrared | 13.5 | F 83% |
| 67 | 300.4 | 9.01 | A″ | Raman and infrared | 15.6 | F 75%, Al 17% |
| 68 | 300.7 | 9.01 | A′ | Raman and infrared | 17.4 | F 88% |
| 69 | 304.0 | 9.11 | A′ | Raman and infrared | 16.3 | F 89% |
| 70 | 307.8 | 9.23 | A″ | Raman and infrared | 15.4 | F 82% |
| 71 | 314.0 | 9.41 | A″ | Raman and infrared | 14.1 | F 91% |
| 72 | 317.1 | 9.51 | A′ | Raman and infrared | 13.3 | F 77% |
| 73 | 323.1 | 9.69 | A″ | Raman and infrared | 15.1 | F 88% |
| 74 | 324.7 | 9.74 | A′ | Raman and infrared | 27.3 | F 76% |
| 75 | 325.9 | 9.77 | A′ | Raman and infrared | 14.3 | F 94% |
| 76 | 329.2 | 9.87 | A″ | Raman and infrared | 17.8 | F 77% |
| 77 | 335.6 | 10.06 | A′ | Raman and infrared | 22.4 | F 79% |
| 78 | 338.7 | 10.16 | A″ | Raman and infrared | 20.9 | F 61%, N 19% |
| 79 | 342.1 | 10.26 | A′ | Raman and infrared | 17.2 | F 88% |
| 80 | 343.5 | 10.30 | A″ | Raman and infrared | 25.5 | F 47%, N 24%, Al 22% |
| 81 | 348.2 | 10.44 | A′ | Raman and infrared | 13.8 | F 82% |
| 82 | 350.7 | 10.51 | A″ | Raman and infrared | 25.0 | F 70%, Al 15% |
| 83 | 357.0 | 10.70 | A′ | Raman and infrared | 15.1 | N 49%, F 30%, Al 18% |
| 84 | 358.1 | 10.73 | A″ | Raman and infrared | 18.4 | F 82% |
| 85 | 364.6 | 10.93 | A′ | Raman and infrared | 13.8 | F 90% |
| 86 | 365.2 | 10.95 | A″ | Raman and infrared | 13.2 | F 82% |
| 87 | 370.8 | 11.12 | A′ | Raman and infrared | 12.3 | F 92% |
| 88 | 374.2 | 11.22 | A″ | Raman and infrared | 14.9 | F 94% |
| 89 | 375.0 | 11.24 | A″ | Raman and infrared | 13.4 | F 91% |
| 90 | 380.1 | 11.39 | A′ | Raman and infrared | 13.1 | F 90% |
| 91 | 388.2 | 11.64 | A′ | Raman and infrared | 14.1 | N 45%, F 34%, Al 20% |
| 92 | 394.6 | 11.83 | A′ | Raman and infrared | 24.0 | F 70%, Al 17% |
| 93 | 398.7 | 11.95 | A″ | Raman and infrared | 18.3 | F 80% |
| 94 | 402.5 | 12.07 | A′ | Raman and infrared | 15.3 | N 40%, F 35%, Al 20% |
| 95 | 406.0 | 12.17 | A″ | Raman and infrared | 22.8 | F 54%, Al 24%, N 18% |
| 96 | 412.3 | 12.36 | A′ | Raman and infrared | 11.4 | F 92% |
| 97 | 413.3 | 12.39 | A″ | Raman and infrared | 22.3 | F 63%, Al 23% |
| 98 | 417.9 | 12.53 | A′ | Raman and infrared | 17.1 | F 81% |
| 99 | 417.9 | 12.53 | A″ | Raman and infrared | 19.5 | F 85% |
| 100 | 435.6 | 13.06 | A′ | Raman and infrared | 11.6 | F 87% |
| 101 | 436.9 | 13.10 | A″ | Raman and infrared | 18.7 | F 53%, Al 24%, N 21% |
| 102 | 438.3 | 13.14 | A′ | Raman and infrared | 15.0 | F 45%, N 44% |
| 103 | 445.1 | 13.34 | A″ | Raman and infrared | 18.5 | F 74%, Al 15% |
| 104 | 447.5 | 13.41 | A′ | Raman and infrared | 12.1 | F 74%, N 20% |
| 105 | 451.3 | 13.53 | A″ | Raman and infrared | 15.8 | F 76% |
| 106 | 457.1 | 13.70 | A″ | Raman and infrared | 14.9 | F 71% |
| 107 | 467.5 | 14.02 | A′ | Raman and infrared | 19.9 | F 67%, N 19% |
| 108 | 477.3 | 14.31 | A″ | Raman and infrared | 22.7 | F 59%, N 30% |
| 109 | 488.3 | 14.64 | A′ | Raman and infrared | 12.2 | F 81% |
| 110 | 493.5 | 14.80 | A″ | Raman and infrared | 18.6 | F 45%, N 43% |
| 111 | 506.5 | 15.18 | A″ | Raman and infrared | 14.1 | F 79% |
| 112 | 513.8 | 15.40 | A′ | Raman and infrared | 18.6 | F 81% |
| 113 | 519.0 | 15.56 | A′ | Raman and infrared | 13.1 | F 50%, N 36% |
| 114 | 519.3 | 15.57 | A″ | Raman and infrared | 13.6 | F 56%, Al 28%, N 15% |
| 115 | 537.0 | 16.10 | A″ | Raman and infrared | 10.2 | N 44%, Al 30%, F 25% |
| 116 | 543.8 | 16.30 | A′ | Raman and infrared | 13.0 | F 45%, N 32%, Al 23% |
| 117 | 562.6 | 16.87 | A″ | Raman and infrared | 6.8 | N 62%, Al 29% |
| 118 | 592.6 | 17.76 | A′ | Raman and infrared | 6.7 | N 75%, Al 21% |
| 119 | 616.5 | 18.48 | A″ | Raman and infrared | 6.6 | N 76%, Al 18% |
| 120 | 687.2 | 20.60 | A″ | Raman and infrared | 4.7 | N 51%, Al 48%; stretches Al–N |
| 121 | 702.2 | 21.05 | A′ | Raman and infrared | 5.9 | N 84%; stretches Al–N |
| 122 | 733.2 | 21.98 | A″ | Raman and infrared | 7.7 | N 70%, Al 27%; stretches Al–N |
| 123 | 745.8 | 22.36 | A′ | Raman and infrared | 9.0 | N 65%, Al 33%; stretches Al–N |
| 124 | 759.9 | 22.78 | A′ | Raman and infrared | 7.8 | N 71%, Al 28%; stretches Al–N |
| 125 | 780.2 | 23.39 | A′ | Raman and infrared | 8.7 | N 64%, Al 36%; stretches Al–N |
| 126 | 811.1 | 24.32 | A″ | Raman and infrared | 3.0 | N 88%; stretches Al–N |
| 127 | 818.1 | 24.53 | A″ | Raman and infrared | 3.1 | N 82%, Al 16%; stretches Al–N |
| 128 | 845.5 | 25.35 | A′ | Raman and infrared | 3.7 | N 78%, Al 21%; stretches Al–N |
| 129 | 863.5 | 25.89 | A″ | Raman and infrared | 3.2 | N 82%, Al 17%; stretches Al–N |

The eigenvectors of the lowest and highest modes follow, weighted by mass and of unit length, with one partner of any degenerate set:

| Atom | 30 cm⁻¹ (A″) | 55 cm⁻¹ (A″) | 56 cm⁻¹ (A′) | 846 cm⁻¹ (A′) | 863 cm⁻¹ (A″) |
| --- | --- | --- | --- | --- | --- |
| N1 | -0.014 0.010 -0.012 | 0.004 -0.007 0.005 | -0.028 -0.076 -0.002 | 0.042 0.563 0.195 | -0.009 0.007 -0.078 |
| N2 | 0.013 -0.009 -0.012 | -0.004 0.006 0.006 | -0.028 -0.076 0.002 | 0.041 0.564 -0.193 | 0.009 -0.007 -0.079 |
| N3 | -0.007 0.011 0.001 | 0.002 -0.010 -0.003 | -0.043 -0.086 -0.026 | -0.079 -0.001 -0.043 | -0.579 0.015 -0.224 |
| N4 | 0.007 -0.011 0.001 | -0.002 0.010 -0.002 | -0.043 -0.086 0.026 | -0.079 -0.001 0.044 | 0.578 -0.014 -0.227 |
| N5 | -0.003 0.002 0.014 | -0.004 0.003 0.013 | -0.047 -0.076 0.003 | -0.128 -0.071 -0.045 | -0.125 0.041 -0.050 |
| N6 | 0.003 -0.003 0.014 | 0.004 -0.003 0.013 | -0.047 -0.076 -0.003 | -0.127 -0.071 0.045 | 0.125 -0.040 -0.050 |
| F1 | -0.032 -0.055 -0.062 | -0.107 -0.021 -0.025 | 0.051 0.064 0.038 | 0.001 -0.005 0.005 | -0.001 -0.007 0.015 |
| F2 | -0.047 -0.066 0.020 | -0.157 -0.038 0.000 | 0.049 0.088 0.025 | 0.001 -0.001 0.000 | 0.007 -0.001 0.008 |
| F3 | 0.047 0.066 0.020 | 0.157 0.038 0.000 | 0.048 0.089 -0.025 | 0.001 -0.001 0.000 | -0.007 0.001 0.008 |
| F4 | 0.105 -0.034 -0.019 | 0.087 -0.077 -0.016 | 0.071 0.065 -0.018 | -0.001 0.000 0.000 | 0.003 0.001 0.011 |
| F5 | -0.049 0.080 -0.009 | -0.088 -0.164 -0.005 | 0.057 0.123 0.019 | -0.017 0.016 0.006 | 0.005 -0.004 0.011 |
| F6 | -0.102 0.156 -0.014 | -0.108 0.084 -0.013 | 0.062 -0.009 0.011 | 0.009 0.014 -0.003 | -0.006 -0.004 0.015 |
| F7 | -0.105 0.034 -0.018 | -0.088 0.077 -0.015 | 0.071 0.065 0.018 | -0.001 0.000 0.000 | -0.003 -0.001 0.011 |
| F8 | 0.032 0.055 -0.062 | 0.107 0.021 -0.025 | 0.051 0.064 -0.038 | 0.001 -0.005 -0.005 | 0.001 0.007 0.015 |
| F9 | -0.026 0.034 -0.027 | 0.079 -0.010 -0.010 | -0.106 -0.080 -0.015 | 0.008 -0.046 -0.040 | -0.007 0.007 0.028 |
| F10 | 0.025 -0.034 -0.027 | -0.079 0.010 -0.010 | -0.106 -0.080 0.015 | 0.008 -0.046 0.039 | 0.007 -0.007 0.028 |
| F11 | 0.135 -0.154 0.111 | 0.038 0.031 -0.019 | 0.054 0.098 -0.060 | -0.001 0.000 0.002 | 0.001 0.002 0.006 |
| F12 | 0.102 -0.156 -0.015 | 0.108 -0.084 -0.014 | 0.062 -0.009 -0.011 | 0.009 0.014 0.003 | 0.006 0.003 0.015 |
| F13 | 0.014 -0.046 0.026 | -0.074 0.096 -0.001 | -0.085 0.032 -0.017 | -0.009 -0.017 -0.001 | 0.017 0.005 -0.010 |
| F14 | -0.014 0.046 0.026 | 0.074 -0.096 -0.002 | -0.085 0.032 0.017 | -0.009 -0.017 0.001 | -0.017 -0.005 -0.010 |
| F15 | -0.044 0.106 0.041 | 0.073 -0.050 -0.007 | -0.020 0.067 0.003 | -0.001 -0.005 0.010 | 0.000 0.001 0.008 |
| F16 | 0.049 -0.080 -0.009 | 0.088 0.164 -0.005 | 0.057 0.123 -0.018 | -0.017 0.016 -0.005 | -0.005 0.004 0.011 |
| F17 | -0.135 0.153 0.112 | -0.038 -0.031 -0.019 | 0.055 0.098 0.060 | -0.001 0.000 -0.002 | -0.001 -0.002 0.006 |
| F18 | 0.045 -0.106 0.041 | -0.073 0.050 -0.006 | -0.020 0.067 -0.003 | -0.001 -0.005 -0.010 | 0.000 -0.001 0.008 |
| F19 | -0.030 -0.019 0.016 | -0.044 0.070 -0.015 | 0.024 -0.021 0.001 | -0.003 -0.006 0.000 | -0.003 -0.010 -0.006 |
| F20 | 0.030 0.019 0.016 | 0.044 -0.069 -0.015 | 0.024 -0.021 -0.001 | -0.003 -0.006 0.000 | 0.003 0.010 -0.006 |
| F21 | 0.040 -0.010 0.010 | -0.090 -0.076 0.015 | -0.171 -0.225 0.017 | 0.015 -0.022 -0.002 | -0.020 0.016 -0.009 |
| F22 | -0.040 0.010 0.010 | 0.090 0.076 0.015 | -0.171 -0.225 -0.017 | 0.015 -0.022 0.002 | 0.020 -0.016 -0.009 |
| F23 | -0.008 0.026 -0.014 | 0.013 0.000 0.017 | -0.049 -0.075 -0.007 | -0.007 0.020 0.014 | 0.003 -0.008 -0.026 |
| F24 | 0.008 -0.026 -0.014 | -0.013 0.000 0.017 | -0.049 -0.075 0.007 | -0.007 0.020 -0.014 | -0.003 0.008 -0.026 |
| Al1 | -0.003 -0.005 0.000 | 0.004 -0.010 0.015 | -0.064 -0.116 -0.003 | 0.081 -0.147 -0.158 | -0.049 0.067 0.084 |
| Al2 | 0.003 0.005 0.000 | -0.004 0.010 0.015 | -0.064 -0.116 0.003 | 0.082 -0.147 0.157 | 0.049 -0.067 0.084 |
| Al3 | -0.016 0.006 -0.021 | 0.015 -0.014 -0.005 | -0.081 -0.120 -0.012 | 0.068 -0.196 0.085 | 0.051 -0.177 0.189 |
| Al4 | 0.015 -0.006 -0.021 | -0.015 0.014 -0.005 | -0.081 -0.120 0.012 | 0.067 -0.195 -0.086 | -0.051 0.176 0.190 |
| Dy1 | 0.010 0.006 0.044 | -0.044 0.043 0.051 | -0.099 -0.259 0.002 | 0.001 0.031 -0.003 | 0.005 0.010 0.006 |
| Dy2 | -0.010 -0.006 0.044 | 0.044 -0.043 0.051 | -0.099 -0.259 -0.002 | 0.001 0.031 0.003 | -0.005 -0.010 0.006 |
| Dy3 | -0.090 -0.173 0.054 | -0.253 0.306 -0.006 | 0.120 0.156 0.000 | -0.002 0.005 -0.003 | -0.004 0.003 -0.010 |
| Dy4 | -0.367 0.304 -0.025 | -0.309 -0.211 -0.074 | 0.194 0.250 0.077 | 0.000 -0.001 -0.002 | 0.001 0.001 -0.011 |
| Dy5 | 0.367 -0.304 -0.027 | 0.309 0.212 -0.074 | 0.193 0.251 -0.076 | 0.000 -0.001 0.002 | -0.001 -0.001 -0.011 |
| Dy6 | 0.090 0.172 0.054 | 0.253 -0.306 -0.009 | 0.120 0.156 0.000 | -0.002 0.005 0.003 | 0.004 -0.003 -0.010 |
| Dy7 | -0.051 0.140 0.028 | 0.013 -0.095 0.017 | -0.080 -0.074 0.043 | -0.006 -0.007 -0.009 | 0.004 0.007 -0.003 |
| Dy8 | 0.051 -0.140 0.028 | -0.013 0.095 0.017 | -0.080 -0.073 -0.043 | -0.006 -0.007 0.009 | -0.004 -0.007 -0.003 |
| Dy9 | -0.086 0.181 -0.118 | 0.031 -0.137 0.031 | -0.019 0.048 -0.106 | -0.005 -0.015 -0.013 | -0.009 0.002 -0.007 |
| Dy10 | 0.086 -0.181 -0.119 | -0.031 0.137 0.032 | -0.019 0.047 0.106 | -0.005 -0.015 0.013 | 0.009 -0.002 -0.007 |

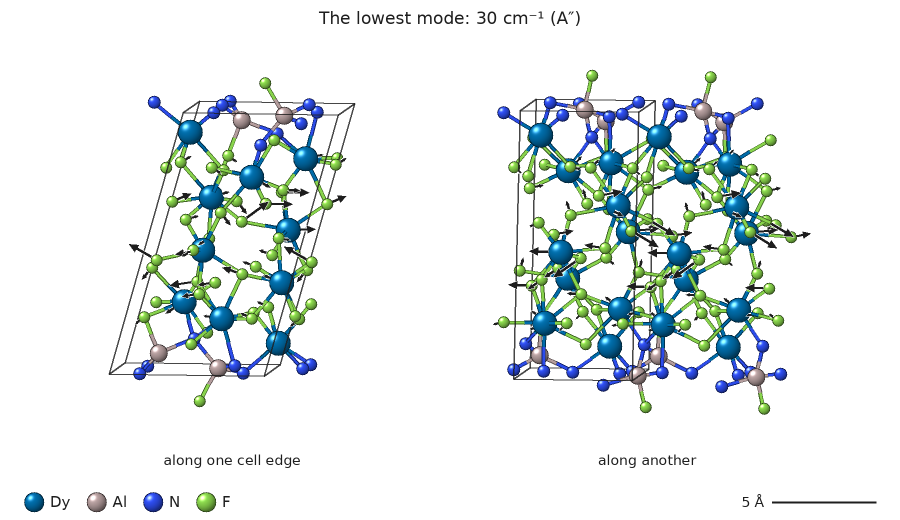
The lowest mode of polymorph S1 of Dy5Al2N3F12, at 30 cm⁻¹ (A″). Its kinetic energy and motion: Dy 70%, F 30%. The arrows give the atoms' displacements, much enlarged and seen along two edges of the cell. Those under 15% of the largest are left out.

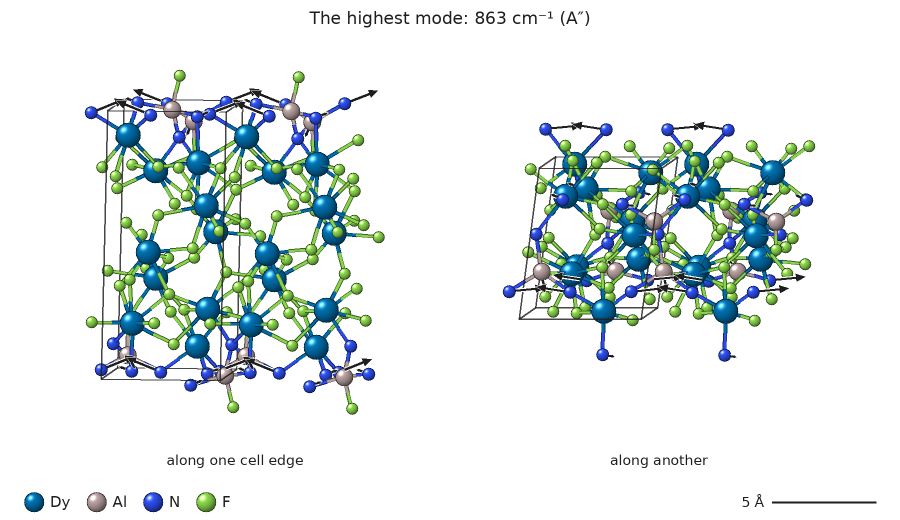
The highest mode of polymorph S1 of Dy5Al2N3F12, at 863 cm⁻¹ (A″). Its kinetic energy and motion: N 82%, Al 17%; stretches Al–N. The arrows give the atoms' displacements, much enlarged and seen along two edges of the cell. Those under 15% of the largest are left out.

### Convergence and error bars

To test the settings, a mode was frozen in, by 0.03 Å for the atom that moves most, in both senses. The table has its normal coordinate Q in Å √amu, and the returned forces projected on it, in eV/(Å √amu). The frequency is 521.47 times the root of (F₋ − F₊)/2Q.

| Mode | k-mesh | Cutoff (eV) | Q | F₊ | F₋ | cm⁻¹ |
| --- | --- | --- | --- | --- | --- | --- |
| 61 cm⁻¹ (A′) | 4×3×2 | 500 | 0.71031 | -0.009567 | 0.009640 | 60.63 |
| 61 cm⁻¹ (A′) | 6×5×3 | 500 | 0.71031 | -0.009569 | 0.009639 | 60.64 |
| 61 cm⁻¹ (A′) | 4×3×2 | 650 | 0.71031 | -0.009531 | 0.009710 | 60.69 |
| 863 cm⁻¹ (A″) | 4×3×2 | 500 | 0.18073 | -0.496801 | 0.496800 | 864.59 |
| 863 cm⁻¹ (A″) | 6×5×3 | 500 | 0.18073 | -0.496791 | 0.496792 | 864.58 |
| 863 cm⁻¹ (A″) | 4×3×2 | 650 | 0.18073 | -0.496538 | 0.496537 | 864.36 |

So the mode at 61 cm⁻¹ (A′) moves by 0.00 for the finer mesh, 0.05 for the higher cutoff, 0.10 for freezing the mode in place of single atoms and 0.09 for the noise in the force constants, which add in quadrature to ±0.2 cm⁻¹.

So the mode at 863 cm⁻¹ (A″) moves by 0.01 for the finer mesh, 0.23 for the higher cutoff, 1.10 for freezing the mode in place of single atoms and 0.06 for the noise in the force constants, which add in quadrature to ±1.2 cm⁻¹.

The error bars are numerical, and rounded up. They leave out the functional's own error, which is usually the larger, and all effects of temperature.

### Against the learned potential

The search for structures calculated the same modes in its learned interatomic potential, which is neither PET-MAD nor PET-OMat, and returned the frequencies in the last column.

| Place | DFT (cm⁻¹) | Potential (cm⁻¹) |
| --- | --- | --- |
| 1 | 30 | 36 |
| 2 | 55 | 55 |
| 3 | 56 | 56 |
| 4 | 61 | 63 |
| 5 | 67 | 72 |
| 6 | 80 | 78 |
| 7 | 87 | 87 |
| 8 | 91 | 91 |
| 9 | 94 | 91 |
| 10 | 96 | 95 |
| 11 | 96 | 96 |
| 12 | 100 | 98 |
| 13 | 102 | 99 |
| 14 | 102 | 100 |
| 15 | 108 | 106 |
| 16 | 111 | 108 |
| 17 | 115 | 112 |
| 18 | 117 | 113 |
| 19 | 119 | 116 |
| 20 | 122 | 120 |
| 21 | 126 | 121 |
| 22 | 130 | 124 |
| 23 | 131 | 126 |
| 24 | 138 | 134 |
| 25 | 141 | 136 |
| 26 | 142 | 137 |
| 27 | 147 | 141 |
| 28 | 151 | 145 |
| 29 | 152 | 146 |
| 30 | 153 | 150 |
| 31 | 156 | 151 |
| 32 | 162 | 155 |
| 33 | 163 | 156 |
| 34 | 164 | 158 |
| 35 | 169 | 164 |
| 36 | 170 | 165 |
| 37 | 175 | 168 |
| 38 | 176 | 171 |
| 39 | 181 | 176 |
| 40 | 181 | 177 |
| 41 | 185 | 178 |
| 42 | 188 | 182 |
| 43 | 188 | 183 |
| 44 | 195 | 186 |
| 45 | 206 | 197 |
| 46 | 206 | 200 |
| 47 | 207 | 201 |
| 48 | 211 | 205 |
| 49 | 216 | 206 |
| 50 | 219 | 215 |
| 51 | 223 | 217 |
| 52 | 231 | 222 |
| 53 | 234 | 224 |
| 54 | 241 | 230 |
| 55 | 241 | 233 |
| 56 | 243 | 236 |
| 57 | 249 | 237 |
| 58 | 260 | 251 |
| 59 | 268 | 257 |
| 60 | 271 | 258 |
| 61 | 273 | 260 |
| 62 | 275 | 264 |
| 63 | 286 | 272 |
| 64 | 289 | 278 |
| 65 | 291 | 279 |
| 66 | 295 | 283 |
| 67 | 300 | 285 |
| 68 | 301 | 289 |
| 69 | 304 | 290 |
| 70 | 308 | 294 |
| 71 | 314 | 297 |
| 72 | 317 | 301 |
| 73 | 323 | 306 |
| 74 | 325 | 308 |
| 75 | 326 | 311 |
| 76 | 329 | 314 |
| 77 | 336 | 321 |
| 78 | 339 | 323 |
| 79 | 342 | 325 |
| 80 | 343 | 331 |
| 81 | 348 | 332 |
| 82 | 351 | 338 |
| 83 | 357 | 341 |
| 84 | 358 | 346 |
| 85 | 365 | 347 |
| 86 | 365 | 350 |
| 87 | 371 | 354 |
| 88 | 374 | 359 |
| 89 | 375 | 361 |
| 90 | 380 | 369 |
| 91 | 388 | 374 |
| 92 | 395 | 385 |
| 93 | 399 | 387 |
| 94 | 403 | 391 |
| 95 | 406 | 392 |
| 96 | 412 | 395 |
| 97 | 413 | 400 |
| 98 | 418 | 402 |
| 99 | 418 | 406 |
| 100 | 436 | 411 |
| 101 | 437 | 420 |
| 102 | 438 | 422 |
| 103 | 445 | 429 |
| 104 | 447 | 431 |
| 105 | 451 | 437 |
| 106 | 457 | 445 |
| 107 | 468 | 450 |
| 108 | 477 | 462 |
| 109 | 488 | 469 |
| 110 | 494 | 482 |
| 111 | 506 | 487 |
| 112 | 514 | 498 |
| 113 | 519 | 505 |
| 114 | 519 | 509 |
| 115 | 537 | 527 |
| 116 | 544 | 540 |
| 117 | 563 | 546 |
| 118 | 593 | 579 |
| 119 | 617 | 601 |
| 120 | 687 | 667 |
| 121 | 702 | 687 |
| 122 | 733 | 708 |
| 123 | 746 | 719 |
| 124 | 760 | 737 |
| 125 | 780 | 761 |
| 126 | 811 | 797 |
| 127 | 818 | 805 |
| 128 | 846 | 831 |
| 129 | 863 | 833 |

Paired in order of frequency, the learned potential's 129 optical modes differ from DFT's by 12 cm⁻¹ in root mean square, and by 31 at most. Above 100 cm⁻¹ the potential is 3.6% lower at the median. Its lowest is 36 cm⁻¹ and its highest 833. Each method is on its own relaxed cell.

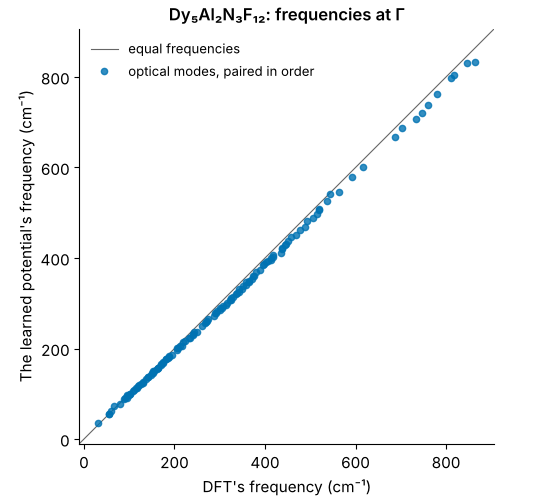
The optical frequencies at Γ of polymorph S1 of Dy5Al2N3F12, in the learned potential against DFT, paired in order of frequency and not by symmetry. An imaginary frequency is drawn as negative.

```
Our DFT code, r²SCAN+rVV10, a relaxation of the cell and the atoms: 44 atoms (Cc at rest), 4×3×2 k-points, 500 eV, 9 s on one NVIDIA H100 GPU
Our DFT code, r²SCAN+rVV10, the forces and stress at rest: 44 atoms (Cc at rest), 4×3×2 k-points, 500 eV, 4 s on one NVIDIA H100 GPU
Our DFT code, r²SCAN+rVV10, the forces of a displaced cell: 44 atoms (Cc at rest), 4×3×2 k-points, 500 eV, 4 s (median of 132 runs) on one NVIDIA H100 GPU
Our DFT code, r²SCAN+rVV10, the forces of a frozen mode: 44 atoms (Cc at rest), 4×3×2 k-points, 500 eV, 4 s (median of 4 runs) on one NVIDIA H100 GPU
Our DFT code, r²SCAN+rVV10, the forces of a frozen mode: 44 atoms (Cc at rest), 6×5×3 k-points, 500 eV, 6 s (median of 4 runs) on one NVIDIA H100 GPU
Our DFT code, r²SCAN+rVV10, the forces of a frozen mode: 44 atoms (Cc at rest), 4×3×2 k-points, 650 eV, 4 s (median of 4 runs) on one NVIDIA H100 GPU
```

### Limits

Only Γ was calculated, so these modes say nothing of distortions that enlarge the cell. They are harmonic, at 0 K.

## Permittivity and Born charges: polymorph S1 of Dy5Al2N3F12

### The electrons' response

A steady field polarises the electrons while the nuclei stay where they are. Density-functional perturbation theory gives that response, local fields included, here in r²SCAN in our DFT code, starting from a mesh of 3×3×2 k-points. The cell is the one that was relaxed for the vibrations, in r²SCAN+rVV10, and the axes are its Cartesian ones. The gap in this run is 4.26 eV.

It printed the following, with the sites numbered from 0 in the order N1, N2, N3, N4, N5, N6, F1, F2, F3, F4, F5, F6, F7, F8, F9, F10, F11, F12, F13, F14, F15, F16, F17, F18, F19, F20, F21, F22, F23, F24, Al1, Al2, Al3, Al4, Dy1, Dy2, Dy3, Dy4, Dy5, Dy6, Dy7, Dy8, Dy9, Dy10.

```
  ε∞ (high-frequency dielectric tensor):
        2.996070     0.054690    -0.000117
        0.054690     2.975427     0.000073
       -0.000117     0.000073     2.880583
  Born effective charges Z* (e; rows j = field, columns β = displacement):
    site 0:
        -2.19966   -0.51786   -0.18910
        -0.55764   -2.87423    0.02375
        -0.25628   -0.13675   -2.13652
    site 1:
        -2.19798   -0.51804    0.18741
        -0.55868   -2.87465   -0.02438
         0.25443    0.13597   -2.13779
    site 2:
        -3.33752   -0.03258    0.19598
        -0.06271   -2.54319   -0.06966
        -0.05966   -0.06607   -1.46319
    site 3:
        -3.33801   -0.03162   -0.18898
        -0.06269   -2.54368    0.06587
         0.06654    0.06216   -1.46221
    site 4:
        -2.60299   -0.07588   -0.19574
        -0.10015   -2.59949   -0.68610
        -0.15984   -0.48168   -1.91382
    site 5:
        -2.60163   -0.07479    0.19808
        -0.09815   -2.60384    0.68391
         0.16208    0.47939   -1.91083
    site 6:
        -1.15214    0.10114    0.22377
         0.16901   -1.12725    0.47734
         0.14373    0.64822   -1.71617
    site 7:
        -1.56973   -0.00736   -0.65101
         0.02214   -0.94119   -0.01185
        -0.76731   -0.02592   -1.37961
    site 8:
        -1.56435   -0.00968    0.65168
         0.01933   -0.94133    0.01342
         0.76809    0.02759   -1.38485
    site 9:
        -1.52538    0.04801   -0.38714
         0.01440   -0.74698   -0.08305
        -0.43094   -0.13493   -1.61347
    site 10:
        -1.49369    0.54156   -0.17289
         0.44313   -0.92859    0.02743
        -0.21299    0.08741   -1.63758
    site 11:
        -1.32743   -0.33851    0.41692
        -0.38384   -0.97707    0.04509
         0.39288   -0.03935   -1.68342
    site 12:
        -1.52228    0.04708    0.38697
         0.01311   -0.74781    0.08623
         0.43065    0.13799   -1.61574
    site 13:
        -1.15354    0.09952   -0.22554
         0.16774   -1.12306   -0.47577
        -0.14524   -0.64639   -1.71896
    site 14:
        -1.02630    0.27868    0.19466
         0.25449   -1.20435   -0.24265
         0.16125   -0.23407   -1.63013
    site 15:
        -1.02766    0.28030   -0.19590
         0.25601   -1.20613    0.24327
        -0.16258    0.23459   -1.62699
    site 16:
        -1.03557   -0.04573   -0.15269
        -0.05683   -1.76233   -0.33593
        -0.21157   -0.30009   -1.12056
    site 17:
        -1.33051   -0.33679   -0.41952
        -0.38254   -0.97706   -0.04101
        -0.39565    0.04326   -1.68034
    site 18:
        -1.31092   -0.43622    0.28742
        -0.43782   -1.40045   -0.17200
         0.23739   -0.35316   -1.48333
    site 19:
        -1.31292   -0.43380   -0.28968
        -0.43627   -1.40241    0.17396
        -0.23966    0.35511   -1.47936
    site 20:
        -0.78951   -0.15100    0.05763
        -0.11978   -1.69874   -0.16152
         0.07959   -0.09773   -1.47868
    site 21:
        -1.49222    0.54058    0.17436
         0.44223   -0.92816   -0.02646
         0.21409   -0.08681   -1.63948
    site 22:
        -1.03419   -0.04516    0.15219
        -0.05635   -1.76469    0.33375
         0.21104    0.29786   -1.11958
    site 23:
        -0.79004   -0.15041   -0.06080
        -0.11887   -1.69970    0.16115
        -0.08264    0.09747   -1.47718
    site 24:
        -1.45460   -0.52527    0.16984
        -0.40672   -1.35467   -0.27616
         0.35034   -0.03512   -1.30972
    site 25:
        -1.45658   -0.52450   -0.17124
        -0.40436   -1.35584    0.27753
        -0.35129    0.03694   -1.30658
    site 26:
        -1.47698    0.59806   -0.30999
         0.59384   -1.35936    0.19834
        -0.21203    0.12299   -1.07974
    site 27:
        -1.47499    0.59642    0.31371
         0.59228   -1.35814   -0.20162
         0.21574   -0.12629   -1.08295
    site 28:
        -1.45724    0.38246    0.11831
         0.33898   -1.20039   -0.30952
         0.09604   -0.21992   -1.33433
    site 29:
        -1.45805    0.38373   -0.11641
         0.34050   -1.20236    0.30872
        -0.09430    0.21896   -1.33155
    site 30:
         2.61358   -0.00082   -0.19952
        -0.01310    2.38620    0.25111
        -0.24084    0.27309    1.73247
    site 31:
         2.61524   -0.00259    0.19616
        -0.01494    2.38814   -0.24861
         0.23743   -0.27063    1.72887
    site 32:
         2.52886   -0.08112   -0.00778
        -0.06676    2.64395   -0.65004
         0.11743   -0.40276    1.83584
    site 33:
         2.52843   -0.07961    0.00486
        -0.06385    2.64001    0.65328
        -0.12029    0.40606    1.84020
    site 34:
         3.61587   -0.06979    0.13128
        -0.11126    3.73955   -0.20266
        -0.07955   -0.02022    2.73422
    site 35:
         3.61565   -0.06920   -0.13488
        -0.11077    3.73871    0.20683
         0.07580    0.02423    2.73527
    site 36:
         3.72140    0.01206   -0.07568
         0.12648    3.60747    0.12851
         0.10037   -0.00614    4.46970
    site 37:
         3.77354    0.12158    0.09506
        -0.07842    3.50892   -0.11421
        -0.11168   -0.04899    4.69025
    site 38:
         3.77361    0.12211   -0.09113
        -0.07841    3.50833    0.11010
         0.11486    0.04412    4.69077
    site 39:
         3.72131    0.01179    0.07857
         0.12636    3.60794   -0.13220
        -0.09706    0.00288    4.46931
    site 40:
         3.46328    0.16678   -0.33998
         0.27645    3.46018   -0.02433
        -0.31878    0.02415    3.66918
    site 41:
         3.46578    0.16541    0.34137
         0.27534    3.46019    0.02251
         0.32058   -0.02555    3.66667
    site 42:
         4.04011    0.03055    0.26965
         0.15430    3.37799    0.15815
         0.29287    0.26204    3.84567
    site 43:
         4.03797    0.03055   -0.27027
         0.15479    3.37957   -0.16048
        -0.29302   -0.26390    3.84623
  Z* charge neutrality: 2.546e-2 e pre-enforcement
  solved inside a basis spanned on kpoints, on 4×4×2 k-points, taken by the longest dipole's decay: ε∞ is read to err by 1.6e-2, Z* by 8.9e-2 e
```

From the change between its meshes, our DFT code puts the error of ε∞ at 0.016 and that of the charges at 0.089 e.

The principal values of the electronic permittivity ε∞ are 2.881, 2.930 and 3.041, with a mean of 2.951. Their square roots, 1.697, 1.712 and 1.744, are the refractive indices well below the gap and above the vibrations.

The log of the vibrations tells of the 4f electrons.

### Born charges

A Born charge Z*(αβ) is the dipole along α that appears for each Å that the atom moves along β, which is also the force along β in a field along α. The charges have to sum to zero over the cell. Our DFT code's raw ones missed that by 0.025 e, which it took off itself. The printed tensors come to the following in e, for one atom of each site:

| Site | Atoms | Mean | Principal values of the symmetric part |
| --- | --- | --- | --- |
| N1 | 2 | -2.403 | -3.20 -2.20 -1.81 |
| N3 | 2 | -2.448 | -3.34 -2.55 -1.46 |
| N5 | 2 | -2.372 | -3.00 -2.55 -1.57 |
| F1 | 2 | -1.332 | -2.07 -1.24 -0.69 |
| F2 | 2 | -1.297 | -2.19 -0.94 -0.76 |
| F4 | 2 | -1.295 | -1.98 -1.18 -0.72 |
| F5 | 2 | -1.353 | -1.92 -1.50 -0.64 |
| F6 | 2 | -1.329 | -1.99 -1.30 -0.70 |
| F9 | 2 | -1.287 | -1.83 -1.19 -0.83 |
| F11 | 2 | -1.306 | -1.91 -1.15 -0.86 |
| F13 | 2 | -1.398 | -1.80 -1.66 -0.73 |
| F15 | 2 | -1.322 | -1.77 -1.44 -0.76 |
| F19 | 2 | -1.373 | -1.89 -1.45 -0.78 |
| F21 | 2 | -1.305 | -2.11 -1.01 -0.80 |
| F23 | 2 | -1.331 | -1.83 -1.27 -0.88 |
| Al1 | 2 | 2.244 | 1.60 2.45 2.68 |
| Al3 | 2 | 2.336 | 1.58 2.51 2.92 |
| Dy1 | 2 | 3.363 | 2.72 3.57 3.80 |
| Dy3 | 2 | 3.933 | 3.57 3.75 4.47 |
| Dy4 | 2 | 3.991 | 3.50 3.78 4.70 |
| Dy7 | 2 | 3.531 | 3.12 3.52 3.95 |
| Dy9 | 2 | 3.755 | 3.30 3.68 4.28 |

The mean Born charges are -2.41 on N (nominally -3), -1.33 on F (nominally -1), +2.29 on Al (nominally +3) and +3.71 on Dy (nominally +3). A Born charge differs from the ion's own charge because electrons shift along the bonds as their lengths change. The nominal charges are only those assumed for the formula, and needn't be the ions' own.

### The lattice's part

In a slow field the ions move too, along the modes that were calculated for the vibrations at Γ. A mode with the mass-weighted eigenvector e has the dipole p(α) = Σ Z*(αβ) e(β)/√m, summed over the atoms, and adds 4π(e²/4πε₀) p(α) p(β)/(V ω²) to the permittivity, where e²/4πε₀ = 14.400 eV Å.

For the mode that adds most, at 61 cm⁻¹ (A′), |p|² is 0.05827 e²/amu, ω² is 0.01347 eV/Å²/amu and V is 579.63 Å³. So it adds 4π × 14.400 × 0.05827/(579.63 × 0.01347) = 1.350 to the trace, or 0.450 to the mean. All the real modes that carry a dipole follow.

| cm⁻¹ | Symmetry | Dipole p (e/√amu) | Δε xx | yy | zz | yz | xz | xy | Mean |
| --- | --- | --- | --- | --- | --- | --- | --- | --- | --- |
| 30.2 | A″ | -0.0002 0.0002 -0.0857 | 0.000 | 0.000 | 0.682 | -0.001 | 0.001 | 0.000 | 0.227 |
| 55.4 | A″ | 0.0000 0.0000 0.0253 | 0.000 | 0.000 | 0.018 | 0.000 | 0.000 | 0.000 | 0.006 |
| 55.7 | A′ | 0.0999 0.1006 0.0000 | 0.273 | 0.277 | 0.000 | 0.000 | 0.000 | 0.275 | 0.183 |
| 60.5 | A′ | 0.2122 0.1151 -0.0002 | 1.043 | 0.307 | 0.000 | -0.001 | -0.001 | 0.566 | 0.450 |
| 67.0 | A′ | -0.1865 0.0838 0.0005 | 0.659 | 0.133 | 0.000 | 0.001 | -0.002 | -0.296 | 0.264 |
| 80.2 | A″ | 0.0000 0.0000 0.0126 | 0.000 | 0.000 | 0.002 | 0.000 | 0.000 | 0.000 | 0.001 |
| 87.5 | A′ | 0.0171 -0.2380 -0.0005 | 0.003 | 0.628 | 0.000 | 0.001 | 0.000 | -0.045 | 0.210 |
| 90.9 | A″ | 0.0001 -0.0001 0.0619 | 0.000 | 0.000 | 0.039 | 0.000 | 0.000 | 0.000 | 0.013 |
| 94.2 | A′ | 0.1330 0.0404 -0.0002 | 0.169 | 0.016 | 0.000 | 0.000 | 0.000 | 0.051 | 0.062 |
| 95.6 | A′ | 0.0307 -0.1523 -0.0003 | 0.009 | 0.215 | 0.000 | 0.000 | 0.000 | -0.043 | 0.075 |
| 95.6 | A″ | -0.0003 0.0002 -0.1339 | 0.000 | 0.000 | 0.167 | 0.000 | 0.000 | 0.000 | 0.056 |
| 100.0 | A″ | 0.0004 -0.0004 0.2031 | 0.000 | 0.000 | 0.351 | -0.001 | 0.001 | 0.000 | 0.117 |
| 101.6 | A′ | 0.1027 0.2302 0.0002 | 0.087 | 0.436 | 0.000 | 0.000 | 0.000 | 0.194 | 0.174 |
| 101.6 | A″ | 0.0000 0.0000 -0.0244 | 0.000 | 0.000 | 0.005 | 0.000 | 0.000 | 0.000 | 0.002 |
| 108.3 | A″ | -0.0001 0.0001 -0.0736 | 0.000 | 0.000 | 0.039 | 0.000 | 0.000 | 0.000 | 0.013 |
| 110.6 | A″ | -0.0003 0.0003 -0.1709 | 0.000 | 0.000 | 0.203 | 0.000 | 0.000 | 0.000 | 0.068 |
| 114.9 | A′ | 0.1018 0.1115 0.0000 | 0.067 | 0.080 | 0.000 | 0.000 | 0.000 | 0.073 | 0.049 |
| 117.0 | A″ | 0.0001 -0.0001 0.0498 | 0.000 | 0.000 | 0.015 | 0.000 | 0.000 | 0.000 | 0.005 |
| 118.9 | A′ | -0.0563 0.1683 0.0004 | 0.019 | 0.170 | 0.000 | 0.000 | 0.000 | -0.057 | 0.063 |
| 122.5 | A″ | 0.0003 -0.0003 0.1354 | 0.000 | 0.000 | 0.104 | 0.000 | 0.000 | 0.000 | 0.035 |
| 126.4 | A′ | 0.0465 0.1591 0.0002 | 0.011 | 0.134 | 0.000 | 0.000 | 0.000 | 0.039 | 0.049 |
| 129.8 | A′ | 0.1182 0.0089 -0.0002 | 0.070 | 0.000 | 0.000 | 0.000 | 0.000 | 0.005 | 0.024 |
| 131.0 | A″ | 0.0001 -0.0001 0.0553 | 0.000 | 0.000 | 0.015 | 0.000 | 0.000 | 0.000 | 0.005 |
| 138.0 | A″ | -0.0001 0.0001 -0.0495 | 0.000 | 0.000 | 0.011 | 0.000 | 0.000 | 0.000 | 0.004 |
| 140.5 | A″ | -0.0001 0.0001 -0.0480 | 0.000 | 0.000 | 0.010 | 0.000 | 0.000 | 0.000 | 0.003 |
| 141.8 | A′ | 0.0557 0.0057 -0.0001 | 0.013 | 0.000 | 0.000 | 0.000 | 0.000 | 0.001 | 0.004 |
| 147.2 | A′ | 0.0673 -0.0668 -0.0003 | 0.018 | 0.017 | 0.000 | 0.000 | 0.000 | -0.018 | 0.012 |
| 151.2 | A′ | 0.0577 -0.1737 -0.0004 | 0.012 | 0.112 | 0.000 | 0.000 | 0.000 | -0.037 | 0.041 |
| 152.2 | A″ | 0.0000 0.0000 0.0000 | 0.000 | 0.000 | 0.000 | 0.000 | 0.000 | 0.000 | 0.000 |
| 153.2 | A′ | -0.2002 -0.1970 0.0000 | 0.145 | 0.140 | 0.000 | 0.000 | 0.000 | 0.143 | 0.095 |
| 155.8 | A″ | 0.0004 -0.0004 0.1906 | 0.000 | 0.000 | 0.127 | 0.000 | 0.000 | 0.000 | 0.042 |
| 162.5 | A′ | 0.2271 0.0759 -0.0003 | 0.166 | 0.019 | 0.000 | 0.000 | 0.000 | 0.055 | 0.061 |
| 162.9 | A″ | 0.0003 -0.0003 0.1615 | 0.000 | 0.000 | 0.083 | 0.000 | 0.000 | 0.000 | 0.028 |
| 163.6 | A′ | -0.3475 -0.1666 0.0003 | 0.383 | 0.088 | 0.000 | 0.000 | 0.000 | 0.184 | 0.157 |
| 169.3 | A′ | 0.1446 -0.3747 -0.0010 | 0.062 | 0.416 | 0.000 | 0.001 | 0.000 | -0.161 | 0.159 |
| 170.1 | A″ | 0.0000 0.0000 -0.0153 | 0.000 | 0.000 | 0.001 | 0.000 | 0.000 | 0.000 | 0.000 |
| 175.0 | A″ | 0.0006 -0.0006 0.3059 | 0.000 | 0.000 | 0.259 | 0.000 | 0.000 | 0.000 | 0.086 |
| 175.7 | A′ | -0.1150 0.2571 0.0007 | 0.036 | 0.182 | 0.000 | 0.000 | 0.000 | -0.081 | 0.073 |
| 180.6 | A′ | -0.1602 0.3929 0.0010 | 0.067 | 0.402 | 0.000 | 0.001 | 0.000 | -0.164 | 0.156 |
| 181.4 | A″ | -0.0005 0.0005 -0.2691 | 0.000 | 0.000 | 0.187 | 0.000 | 0.000 | 0.000 | 0.062 |
| 185.1 | A′ | 0.0042 0.3964 0.0007 | 0.000 | 0.390 | 0.000 | 0.001 | 0.000 | 0.004 | 0.130 |
| 188.0 | A″ | 0.0000 0.0000 -0.0011 | 0.000 | 0.000 | 0.000 | 0.000 | 0.000 | 0.000 | 0.000 |
| 188.3 | A′ | -0.3130 -0.0887 0.0004 | 0.235 | 0.019 | 0.000 | 0.000 | 0.000 | 0.067 | 0.085 |
| 195.5 | A″ | 0.0004 -0.0004 0.1911 | 0.000 | 0.000 | 0.081 | 0.000 | 0.000 | 0.000 | 0.027 |
| 205.6 | A″ | 0.0008 -0.0008 0.4189 | 0.000 | 0.000 | 0.352 | -0.001 | 0.001 | 0.000 | 0.117 |
| 206.2 | A′ | -0.1667 0.0787 0.0005 | 0.055 | 0.012 | 0.000 | 0.000 | 0.000 | -0.026 | 0.023 |
| 207.2 | A′ | -0.5413 0.0142 0.0011 | 0.580 | 0.000 | 0.000 | 0.000 | -0.001 | -0.015 | 0.193 |
| 211.2 | A″ | 0.0007 -0.0007 0.3549 | 0.000 | 0.000 | 0.240 | 0.000 | 0.000 | 0.000 | 0.080 |
| 215.6 | A′ | -0.1954 0.3962 0.0011 | 0.070 | 0.287 | 0.000 | 0.001 | 0.000 | -0.141 | 0.119 |
| 219.4 | A′ | 0.4789 -0.3703 -0.0016 | 0.405 | 0.242 | 0.000 | 0.001 | -0.001 | -0.313 | 0.215 |
| 222.9 | A″ | 0.0001 -0.0001 0.0609 | 0.000 | 0.000 | 0.006 | 0.000 | 0.000 | 0.000 | 0.002 |
| 231.0 | A″ | 0.0005 -0.0005 0.2484 | 0.000 | 0.000 | 0.098 | 0.000 | 0.000 | 0.000 | 0.033 |
| 233.7 | A′ | -0.0306 -0.1424 -0.0002 | 0.001 | 0.032 | 0.000 | 0.000 | 0.000 | 0.007 | 0.011 |
| 240.9 | A′ | -0.5833 -0.1098 0.0009 | 0.498 | 0.018 | 0.000 | 0.000 | -0.001 | 0.094 | 0.172 |
| 241.3 | A″ | -0.0003 0.0003 -0.1764 | 0.000 | 0.000 | 0.045 | 0.000 | 0.000 | 0.000 | 0.015 |
| 242.5 | A″ | 0.0014 -0.0013 0.7164 | 0.000 | 0.000 | 0.741 | -0.001 | 0.001 | 0.000 | 0.247 |
| 248.9 | A′ | -0.2856 -0.2474 0.0001 | 0.112 | 0.084 | 0.000 | 0.000 | 0.000 | 0.097 | 0.065 |
| 260.3 | A′ | 0.2160 0.1111 -0.0002 | 0.058 | 0.015 | 0.000 | 0.000 | 0.000 | 0.030 | 0.025 |
| 267.6 | A″ | -0.0020 0.0020 -1.0473 | 0.000 | 0.000 | 1.300 | -0.002 | 0.002 | 0.000 | 0.433 |
| 270.5 | A″ | -0.0012 0.0012 -0.6390 | 0.000 | 0.000 | 0.474 | -0.001 | 0.001 | 0.000 | 0.158 |
| 272.6 | A″ | 0.0001 -0.0001 0.0508 | 0.000 | 0.000 | 0.003 | 0.000 | 0.000 | 0.000 | 0.001 |
| 274.7 | A′ | -0.2456 -0.0824 0.0003 | 0.068 | 0.008 | 0.000 | 0.000 | 0.000 | 0.023 | 0.025 |
| 286.3 | A″ | -0.0006 0.0006 -0.3174 | 0.000 | 0.000 | 0.104 | 0.000 | 0.000 | 0.000 | 0.035 |
| 288.8 | A′ | 0.1016 0.0015 -0.0002 | 0.010 | 0.000 | 0.000 | 0.000 | 0.000 | 0.000 | 0.004 |
| 291.4 | A″ | 0.0006 -0.0006 0.3356 | 0.000 | 0.000 | 0.113 | 0.000 | 0.000 | 0.000 | 0.038 |
| 294.9 | A′ | 0.1716 -0.1730 -0.0006 | 0.029 | 0.029 | 0.000 | 0.000 | 0.000 | -0.029 | 0.019 |
| 300.4 | A″ | -0.0003 0.0003 -0.1813 | 0.000 | 0.000 | 0.031 | 0.000 | 0.000 | 0.000 | 0.010 |
| 300.7 | A′ | 0.0322 0.4191 0.0007 | 0.001 | 0.165 | 0.000 | 0.000 | 0.000 | 0.013 | 0.055 |
| 304.0 | A′ | 0.4273 0.3784 -0.0001 | 0.168 | 0.132 | 0.000 | 0.000 | 0.000 | 0.149 | 0.100 |
| 307.8 | A″ | 0.0001 -0.0001 0.0278 | 0.000 | 0.000 | 0.001 | 0.000 | 0.000 | 0.000 | 0.000 |
| 314.0 | A″ | 0.0005 -0.0005 0.2579 | 0.000 | 0.000 | 0.057 | 0.000 | 0.000 | 0.000 | 0.019 |
| 317.1 | A′ | -0.0526 -0.4821 -0.0008 | 0.002 | 0.196 | 0.000 | 0.000 | 0.000 | 0.021 | 0.066 |
| 323.1 | A″ | -0.0001 0.0001 -0.0482 | 0.000 | 0.000 | 0.002 | 0.000 | 0.000 | 0.000 | 0.001 |
| 324.7 | A′ | -0.4466 -0.1475 0.0006 | 0.161 | 0.018 | 0.000 | 0.000 | 0.000 | 0.053 | 0.059 |
| 325.9 | A′ | -0.5157 -0.3304 0.0004 | 0.213 | 0.087 | 0.000 | 0.000 | 0.000 | 0.136 | 0.100 |
| 329.2 | A″ | 0.0002 -0.0002 0.0875 | 0.000 | 0.000 | 0.006 | 0.000 | 0.000 | 0.000 | 0.002 |
| 335.6 | A′ | -0.2873 -0.0884 0.0004 | 0.062 | 0.006 | 0.000 | 0.000 | 0.000 | 0.019 | 0.023 |
| 338.7 | A″ | 0.0008 -0.0008 0.4026 | 0.000 | 0.000 | 0.120 | 0.000 | 0.000 | 0.000 | 0.040 |
| 342.1 | A′ | 0.1405 -0.7458 -0.0017 | 0.014 | 0.404 | 0.000 | 0.001 | 0.000 | -0.076 | 0.139 |
| 343.5 | A″ | 0.0002 -0.0002 0.0806 | 0.000 | 0.000 | 0.005 | 0.000 | 0.000 | 0.000 | 0.002 |
| 348.2 | A′ | 0.1240 0.1453 0.0000 | 0.011 | 0.015 | 0.000 | 0.000 | 0.000 | 0.013 | 0.009 |
| 350.7 | A″ | -0.0002 0.0002 -0.1265 | 0.000 | 0.000 | 0.011 | 0.000 | 0.000 | 0.000 | 0.004 |
| 357.0 | A′ | 0.1773 -0.4840 -0.0012 | 0.021 | 0.156 | 0.000 | 0.000 | 0.000 | -0.057 | 0.059 |
| 358.1 | A″ | -0.0007 0.0007 -0.3717 | 0.000 | 0.000 | 0.091 | 0.000 | 0.000 | 0.000 | 0.030 |
| 364.6 | A′ | -0.6219 -0.1013 0.0010 | 0.247 | 0.007 | 0.000 | 0.000 | 0.000 | 0.040 | 0.085 |
| 365.2 | A″ | -0.0005 0.0005 -0.2570 | 0.000 | 0.000 | 0.042 | 0.000 | 0.000 | 0.000 | 0.014 |
| 370.8 | A′ | 0.1842 -0.0495 -0.0004 | 0.021 | 0.002 | 0.000 | 0.000 | 0.000 | -0.006 | 0.007 |
| 374.2 | A″ | -0.0003 0.0003 -0.1641 | 0.000 | 0.000 | 0.016 | 0.000 | 0.000 | 0.000 | 0.005 |
| 375.0 | A″ | 0.0001 -0.0001 0.0350 | 0.000 | 0.000 | 0.001 | 0.000 | 0.000 | 0.000 | 0.000 |
| 380.1 | A′ | -0.1052 0.5310 0.0012 | 0.007 | 0.166 | 0.000 | 0.000 | 0.000 | -0.033 | 0.057 |
| 388.2 | A′ | 0.0265 -0.0051 -0.0001 | 0.000 | 0.000 | 0.000 | 0.000 | 0.000 | 0.000 | 0.000 |
| 394.6 | A′ | -0.2940 0.1028 0.0007 | 0.047 | 0.006 | 0.000 | 0.000 | 0.000 | -0.016 | 0.018 |
| 398.7 | A″ | -0.0005 0.0005 -0.2619 | 0.000 | 0.000 | 0.037 | 0.000 | 0.000 | 0.000 | 0.012 |
| 402.5 | A′ | -0.3809 -0.1163 0.0005 | 0.076 | 0.007 | 0.000 | 0.000 | 0.000 | 0.023 | 0.028 |
| 406.0 | A″ | 0.0001 -0.0001 0.0389 | 0.000 | 0.000 | 0.001 | 0.000 | 0.000 | 0.000 | 0.000 |
| 412.3 | A′ | -0.1591 0.0785 0.0004 | 0.013 | 0.003 | 0.000 | 0.000 | 0.000 | -0.006 | 0.005 |
| 413.3 | A″ | 0.0009 -0.0008 0.4496 | 0.000 | 0.000 | 0.100 | 0.000 | 0.000 | 0.000 | 0.033 |
| 417.9 | A′ | 0.4981 -0.1877 -0.0013 | 0.121 | 0.017 | 0.000 | 0.000 | 0.000 | -0.045 | 0.046 |
| 417.9 | A″ | -0.0011 0.0011 -0.6023 | 0.000 | 0.000 | 0.176 | 0.000 | 0.000 | 0.000 | 0.059 |
| 435.6 | A′ | 0.5787 -0.2601 -0.0016 | 0.150 | 0.030 | 0.000 | 0.000 | 0.000 | -0.067 | 0.060 |
| 436.9 | A″ | -0.0003 0.0003 -0.1692 | 0.000 | 0.000 | 0.013 | 0.000 | 0.000 | 0.000 | 0.004 |
| 438.3 | A′ | 0.6666 0.3135 -0.0007 | 0.196 | 0.043 | 0.000 | 0.000 | 0.000 | 0.092 | 0.080 |
| 445.1 | A″ | 0.0007 -0.0007 0.3600 | 0.000 | 0.000 | 0.056 | 0.000 | 0.000 | 0.000 | 0.019 |
| 447.5 | A′ | -0.3565 -0.2206 0.0003 | 0.054 | 0.021 | 0.000 | 0.000 | 0.000 | 0.033 | 0.025 |
| 451.3 | A″ | -0.0006 0.0006 -0.3112 | 0.000 | 0.000 | 0.040 | 0.000 | 0.000 | 0.000 | 0.013 |
| 457.1 | A″ | -0.0008 0.0008 -0.4070 | 0.000 | 0.000 | 0.067 | 0.000 | 0.000 | 0.000 | 0.022 |
| 467.5 | A′ | 0.1730 0.2374 0.0001 | 0.012 | 0.022 | 0.000 | 0.000 | 0.000 | 0.016 | 0.011 |
| 477.3 | A″ | 0.0000 0.0000 -0.0118 | 0.000 | 0.000 | 0.000 | 0.000 | 0.000 | 0.000 | 0.000 |
| 488.3 | A′ | 0.0016 0.2743 0.0005 | 0.000 | 0.027 | 0.000 | 0.000 | 0.000 | 0.000 | 0.009 |
| 493.5 | A″ | 0.0002 -0.0002 0.0978 | 0.000 | 0.000 | 0.003 | 0.000 | 0.000 | 0.000 | 0.001 |
| 506.5 | A″ | 0.0005 -0.0005 0.2469 | 0.000 | 0.000 | 0.020 | 0.000 | 0.000 | 0.000 | 0.007 |
| 513.8 | A′ | -0.1784 0.1039 0.0005 | 0.010 | 0.003 | 0.000 | 0.000 | 0.000 | -0.006 | 0.005 |
| 519.0 | A′ | -0.3605 0.3561 0.0013 | 0.041 | 0.040 | 0.000 | 0.000 | 0.000 | -0.040 | 0.027 |
| 519.3 | A″ | 0.0001 -0.0001 0.0557 | 0.000 | 0.000 | 0.001 | 0.000 | 0.000 | 0.000 | 0.000 |
| 537.0 | A″ | 0.0000 0.0000 0.0133 | 0.000 | 0.000 | 0.000 | 0.000 | 0.000 | 0.000 | 0.000 |
| 543.8 | A′ | 0.0274 0.3611 0.0006 | 0.000 | 0.037 | 0.000 | 0.000 | 0.000 | 0.003 | 0.013 |
| 562.6 | A″ | 0.0001 -0.0001 0.0318 | 0.000 | 0.000 | 0.000 | 0.000 | 0.000 | 0.000 | 0.000 |
| 592.6 | A′ | -0.0578 -1.1696 -0.0021 | 0.001 | 0.331 | 0.000 | 0.001 | 0.000 | 0.016 | 0.111 |
| 616.5 | A″ | -0.0004 0.0004 -0.2280 | 0.000 | 0.000 | 0.012 | 0.000 | 0.000 | 0.000 | 0.004 |
| 687.2 | A″ | -0.0004 0.0004 -0.2149 | 0.000 | 0.000 | 0.008 | 0.000 | 0.000 | 0.000 | 0.003 |
| 702.2 | A′ | 0.0330 0.8145 0.0015 | 0.000 | 0.114 | 0.000 | 0.000 | 0.000 | 0.005 | 0.038 |
| 733.2 | A″ | -0.0016 0.0016 -0.8580 | 0.000 | 0.000 | 0.116 | 0.000 | 0.000 | 0.000 | 0.039 |
| 745.8 | A′ | 0.3850 -0.2752 -0.0012 | 0.023 | 0.012 | 0.000 | 0.000 | 0.000 | -0.016 | 0.011 |
| 759.9 | A′ | 1.6932 0.3218 -0.0026 | 0.421 | 0.015 | 0.000 | 0.000 | -0.001 | 0.080 | 0.146 |
| 780.2 | A′ | -0.1415 0.0656 0.0004 | 0.003 | 0.001 | 0.000 | 0.000 | 0.000 | -0.001 | 0.001 |
| 811.1 | A″ | 0.0004 -0.0004 0.2186 | 0.000 | 0.000 | 0.006 | 0.000 | 0.000 | 0.000 | 0.002 |
| 818.1 | A″ | -0.0006 0.0006 -0.3340 | 0.000 | 0.000 | 0.014 | 0.000 | 0.000 | 0.000 | 0.005 |
| 845.5 | A′ | 0.2565 -1.0723 -0.0025 | 0.008 | 0.137 | 0.000 | 0.000 | 0.000 | -0.033 | 0.048 |
| 863.5 | A″ | 0.0010 -0.0009 0.5010 | 0.000 | 0.000 | 0.029 | 0.000 | 0.000 | 0.000 | 0.010 |

With ε∞, the static permittivity is:

```
10.531   0.846   0.000
 0.846  10.100  -0.001
 0.000  -0.001   9.839
```

Its principal values are 9.44, 9.84 and 11.19, with a mean of 10.16, of which the lattice gives 71%. It is the value at fixed cell shape, harmonic and at 0 K.

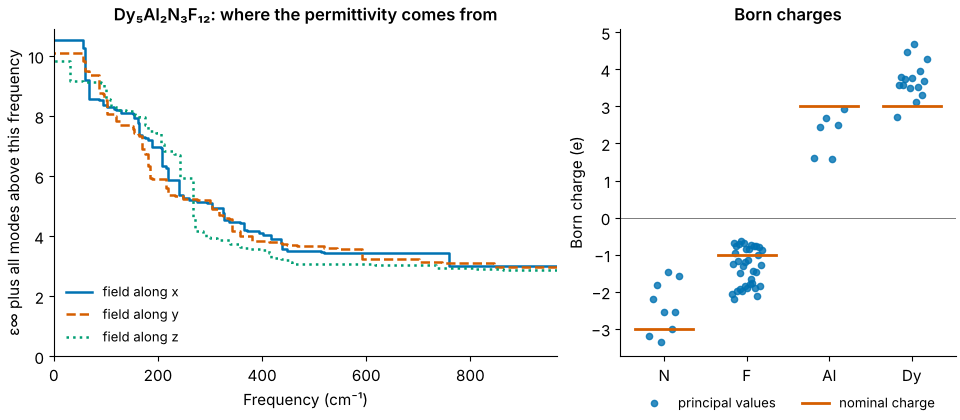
Left: the diagonal entries of the permittivity of polymorph S1 of Dy5Al2N3F12, as ε∞ plus what each real polar mode adds, summed from the highest mode down, so that they reach the static values at zero frequency. Right: the three principal values of the Born charge of each site, by element.

### Longitudinal modes

A long longitudinal wave of polarisation carries its own field, which stiffens it. For a wave along the unit vector q, the dynamical matrix gains 4π(e²/4πε₀) (q·p)(q·p)′/(V q·ε∞·q) between any two polar modes. The table has the polar modes' frequencies in cm⁻¹, in order, without that field and for waves along each axis. A row needn't be one mode throughout, since the field mixes them.

| No field | q along x | q along y | q along z |
| --- | --- | --- | --- |
| 30.2 | 30.2 | 30.2 | 31.3 |
| 55.4 | 55.4 | 55.4 | 55.5 |
| 55.7 | 56.1 | 56.3 | 55.7 |
| 60.5 | 62.8 | 61.4 | 60.5 |
| 67.0 | 70.5 | 67.4 | 67.0 |
| 80.2 | 80.2 | 80.2 | 80.2 |
| 87.5 | 87.5 | 89.6 | 87.5 |
| 90.9 | 90.9 | 90.9 | 91.0 |
| 94.2 | 95.0 | 94.2 | 94.2 |
| 95.6 | 95.6 | 95.6 | 95.6 |
| 95.6 | 95.7 | 96.5 | 96.1 |
| 100.0 | 100.0 | 100.0 | 101.5 |
| 101.6 | 101.6 | 101.6 | 101.6 |
| 101.6 | 102.2 | 104.4 | 101.9 |
| 108.3 | 108.3 | 108.3 | 108.5 |
| 110.6 | 110.6 | 110.6 | 112.0 |
| 114.9 | 115.3 | 115.3 | 114.9 |
| 117.0 | 117.0 | 117.0 | 117.2 |
| 118.9 | 119.1 | 120.2 | 118.9 |
| 122.5 | 122.5 | 122.5 | 123.2 |
| 126.4 | 126.5 | 127.6 | 126.4 |
| 129.8 | 130.2 | 129.8 | 129.8 |
| 131.0 | 131.0 | 131.0 | 131.1 |
| 138.0 | 138.0 | 138.0 | 138.1 |
| 140.5 | 140.5 | 140.5 | 140.6 |
| 141.8 | 141.8 | 141.8 | 141.8 |
| 147.2 | 147.3 | 147.3 | 147.2 |
| 151.2 | 151.2 | 151.6 | 151.2 |
| 152.2 | 152.2 | 152.2 | 152.2 |
| 153.2 | 154.0 | 154.3 | 153.2 |
| 155.8 | 155.8 | 155.8 | 156.6 |
| 162.5 | 162.8 | 162.6 | 162.5 |
| 162.9 | 162.9 | 162.9 | 163.5 |
| 163.6 | 166.9 | 164.1 | 163.6 |
| 169.3 | 170.1 | 170.1 | 169.3 |
| 170.1 | 170.3 | 171.6 | 170.1 |
| 175.0 | 175.0 | 175.0 | 175.7 |
| 175.7 | 176.1 | 176.8 | 176.6 |
| 180.6 | 181.2 | 181.4 | 180.6 |
| 181.4 | 181.4 | 182.7 | 183.2 |
| 185.1 | 185.1 | 188.0 | 185.1 |
| 188.0 | 188.0 | 188.1 | 188.0 |
| 188.3 | 190.4 | 195.4 | 188.3 |
| 195.5 | 195.5 | 195.5 | 196.0 |
| 205.6 | 205.6 | 205.6 | 206.2 |
| 206.2 | 206.3 | 206.4 | 207.2 |
| 207.2 | 211.2 | 207.2 | 207.7 |
| 211.2 | 211.7 | 211.2 | 214.3 |
| 215.6 | 216.2 | 217.4 | 215.6 |
| 219.4 | 222.9 | 222.9 | 219.4 |
| 222.9 | 226.5 | 228.5 | 222.9 |
| 231.0 | 231.0 | 231.0 | 231.7 |
| 233.7 | 233.7 | 235.2 | 233.7 |
| 240.9 | 241.3 | 241.3 | 240.9 |
| 241.3 | 242.5 | 241.5 | 241.4 |
| 242.5 | 246.8 | 242.5 | 248.7 |
| 248.9 | 255.9 | 251.7 | 248.9 |
| 260.3 | 264.1 | 260.8 | 260.3 |
| 267.6 | 267.6 | 267.6 | 269.7 |
| 270.5 | 270.5 | 270.5 | 272.6 |
| 272.6 | 272.6 | 272.6 | 274.7 |
| 274.7 | 277.3 | 274.9 | 284.7 |
| 286.3 | 286.3 | 286.3 | 288.8 |
| 288.8 | 289.1 | 288.8 | 290.0 |
| 291.4 | 291.4 | 291.4 | 294.9 |
| 294.9 | 295.4 | 295.2 | 299.7 |
| 300.4 | 300.4 | 300.4 | 300.7 |
| 300.7 | 300.7 | 302.1 | 304.0 |
| 304.0 | 307.8 | 307.4 | 307.8 |
| 307.8 | 307.8 | 307.8 | 311.4 |
| 314.0 | 314.0 | 314.0 | 317.1 |
| 317.1 | 317.1 | 320.7 | 322.8 |
| 323.1 | 323.1 | 323.1 | 324.7 |
| 324.7 | 325.2 | 324.9 | 325.9 |
| 325.9 | 329.2 | 328.7 | 326.5 |
| 329.2 | 332.8 | 329.2 | 330.1 |
| 335.6 | 338.7 | 335.7 | 335.6 |
| 338.7 | 340.0 | 338.7 | 342.1 |
| 342.1 | 343.5 | 343.5 | 343.2 |
| 343.5 | 343.7 | 347.8 | 347.6 |
| 348.2 | 348.8 | 350.7 | 348.2 |
| 350.7 | 350.7 | 351.9 | 351.8 |
| 357.0 | 357.5 | 358.1 | 357.0 |
| 358.1 | 358.1 | 364.2 | 362.8 |
| 364.6 | 365.2 | 365.2 | 364.6 |
| 365.2 | 370.1 | 369.2 | 370.8 |
| 370.8 | 374.2 | 371.0 | 371.8 |
| 374.2 | 375.0 | 374.2 | 375.0 |
| 375.0 | 377.1 | 375.0 | 379.5 |
| 380.1 | 381.0 | 388.2 | 380.1 |
| 388.2 | 388.3 | 393.6 | 388.2 |
| 394.6 | 396.3 | 398.7 | 394.6 |
| 398.7 | 398.7 | 399.2 | 400.5 |
| 402.5 | 405.7 | 404.9 | 402.5 |
| 406.0 | 406.0 | 406.0 | 406.0 |
| 412.3 | 412.7 | 412.7 | 412.3 |
| 413.3 | 413.3 | 413.3 | 414.9 |
| 417.9 | 417.9 | 417.9 | 417.9 |
| 417.9 | 422.5 | 419.9 | 433.4 |
| 435.6 | 436.7 | 436.5 | 435.6 |
| 436.9 | 436.9 | 436.9 | 438.3 |
| 438.3 | 445.1 | 443.0 | 438.7 |
| 445.1 | 446.0 | 445.1 | 447.5 |
| 447.5 | 451.3 | 451.2 | 448.4 |
| 451.3 | 457.1 | 451.3 | 454.2 |
| 457.1 | 466.1 | 457.1 | 467.5 |
| 467.5 | 477.3 | 469.8 | 477.3 |
| 477.3 | 485.7 | 477.3 | 488.3 |
| 488.3 | 488.4 | 490.8 | 488.6 |
| 493.5 | 493.5 | 493.5 | 495.7 |
| 506.5 | 506.5 | 506.5 | 513.8 |
| 513.8 | 514.6 | 514.0 | 515.5 |
| 519.0 | 519.3 | 519.3 | 519.0 |
| 519.3 | 528.3 | 522.1 | 520.3 |
| 537.0 | 537.0 | 537.0 | 537.1 |
| 543.8 | 543.8 | 546.5 | 543.8 |
| 562.6 | 562.6 | 562.6 | 562.7 |
| 592.6 | 592.7 | 616.5 | 592.6 |
| 616.5 | 616.5 | 627.9 | 618.4 |
| 687.2 | 687.2 | 687.2 | 688.2 |
| 702.2 | 702.2 | 719.6 | 702.2 |
| 733.2 | 733.2 | 733.2 | 745.8 |
| 745.8 | 746.4 | 748.0 | 752.3 |
| 759.9 | 780.0 | 763.4 | 759.9 |
| 780.2 | 811.1 | 780.3 | 780.2 |
| 811.1 | 818.1 | 811.1 | 812.0 |
| 818.1 | 825.4 | 818.1 | 821.4 |
| 845.5 | 851.0 | 863.5 | 845.5 |
| 863.5 | 863.5 | 875.2 | 870.3 |

The Lyddane–Sachs–Teller relation checks the bookkeeping: the product of the squared frequencies with the field, over that without it, has to equal ε(0)/ε∞ along q. Along x the product is 3.515, and 10.531/2.996 = 3.515. Along y the product is 3.395, and 10.100/2.975 = 3.395. Along z the product is 3.415, and 9.839/2.881 = 3.415.

Over all directions the highest polar vibration reaches 876 cm⁻¹, against 863 without the field.

### Error bars

The response was calculated again on the same structure in HSE06, from a mesh of 3×2×2, to see how much rests on the functional. That run printed:

```
  ε∞ (high-frequency dielectric tensor):
        2.882755     0.045830    -0.000118
        0.045830     2.858787     0.000068
       -0.000118     0.000068     2.775449
  Born effective charges Z* (e; rows j = field, columns β = displacement):
    site 0:
        -2.20041   -0.51490   -0.19042
        -0.54429   -2.86177    0.01555
        -0.25542   -0.13334   -2.14207
    site 1:
        -2.19873   -0.51510    0.18872
        -0.54530   -2.86221   -0.01616
         0.25361    0.13261   -2.14332
    site 2:
        -3.33674   -0.03492    0.17902
        -0.06280   -2.54252   -0.06942
        -0.05279   -0.06505   -1.47034
    site 3:
        -3.33719   -0.03402   -0.17207
        -0.06276   -2.54301    0.06566
         0.05964    0.06118   -1.46940
    site 4:
        -2.61163   -0.07367   -0.19187
        -0.09846   -2.59601   -0.66586
        -0.15710   -0.46953   -1.90635
    site 5:
        -2.61030   -0.07261    0.19428
        -0.09653   -2.60024    0.66364
         0.15941    0.46722   -1.90345
    site 6:
        -1.15346    0.10412    0.21885
         0.16705   -1.12292    0.47068
         0.14570    0.63258   -1.70506
    site 7:
        -1.55142   -0.00480   -0.63082
         0.02349   -0.94241   -0.01249
        -0.74660   -0.02611   -1.37168
    site 8:
        -1.54619   -0.00705    0.63146
         0.02075   -0.94256    0.01402
         0.74734    0.02774   -1.37676
    site 9:
        -1.51296    0.04730   -0.37447
         0.01491   -0.75234   -0.08350
        -0.42142   -0.13087   -1.60113
    site 10:
        -1.47945    0.52808   -0.17122
         0.43588   -0.93007    0.02779
        -0.20808    0.08260   -1.62611
    site 11:
        -1.32396   -0.33530    0.40534
        -0.37630   -0.97652    0.04572
         0.38870   -0.03504   -1.67335
    site 12:
        -1.50994    0.04641    0.37430
         0.01367   -0.75315    0.08662
         0.42113    0.13386   -1.60334
    site 13:
        -1.15485    0.10255   -0.22056
         0.16581   -1.11881   -0.46913
        -0.14717   -0.63079   -1.70778
    site 14:
        -1.02318    0.27537    0.18830
         0.25858   -1.20097   -0.25062
         0.15769   -0.23715   -1.63076
    site 15:
        -1.02450    0.27697   -0.18956
         0.26012   -1.20280    0.25123
        -0.15902    0.23770   -1.62762
    site 16:
        -1.03445   -0.04307   -0.15116
        -0.05384   -1.74840   -0.32669
        -0.20924   -0.29472   -1.12057
    site 17:
        -1.32699   -0.33364   -0.40790
        -0.37501   -0.97649   -0.04170
        -0.39142    0.03891   -1.67035
    site 18:
        -1.29609   -0.42516    0.28071
        -0.42611   -1.39377   -0.17305
         0.23752   -0.34229   -1.46960
    site 19:
        -1.29807   -0.42281   -0.28293
        -0.42456   -1.39570    0.17493
        -0.23976    0.34417   -1.46570
    site 20:
        -0.79124   -0.14743    0.05492
        -0.11783   -1.68862   -0.15687
         0.07672   -0.09902   -1.47287
    site 21:
        -1.47800    0.52713    0.17263
         0.43500   -0.92966   -0.02684
         0.20914   -0.08200   -1.62796
    site 22:
        -1.03308   -0.04251    0.15067
        -0.05338   -1.75071    0.32455
         0.20871    0.29253   -1.11963
    site 23:
        -0.79175   -0.14685   -0.05805
        -0.11694   -1.68957    0.15651
        -0.07974    0.09877   -1.47140
    site 24:
        -1.44182   -0.51150    0.17078
        -0.40399   -1.34472   -0.25920
         0.33768   -0.03938   -1.30152
    site 25:
        -1.44376   -0.51071   -0.17215
        -0.40175   -1.34584    0.26056
        -0.33864    0.04115   -1.29847
    site 26:
        -1.46490    0.58400   -0.29851
         0.58346   -1.35042    0.18852
        -0.20791    0.11979   -1.07855
    site 27:
        -1.46297    0.58242    0.30214
         0.58195   -1.34925   -0.19174
         0.21154   -0.12301   -1.08165
    site 28:
        -1.44651    0.38164    0.11879
         0.33546   -1.18941   -0.31133
         0.09406   -0.22158   -1.33365
    site 29:
        -1.44731    0.38292   -0.11693
         0.33699   -1.19140    0.31058
        -0.09237    0.22066   -1.33087
    site 30:
         2.62386   -0.00011   -0.20514
        -0.01074    2.37500    0.24872
        -0.23302    0.26377    1.72841
    site 31:
         2.62551   -0.00186    0.20173
        -0.01255    2.37690   -0.24625
         0.22957   -0.26135    1.72486
    site 32:
         2.53300   -0.07706   -0.00478
        -0.06782    2.63457   -0.63318
         0.11418   -0.39191    1.83343
    site 33:
         2.53257   -0.07558    0.00185
        -0.06498    2.63073    0.63640
        -0.11708    0.39518    1.83769
    site 34:
         3.58932   -0.06624    0.11963
        -0.10797    3.73580   -0.19712
        -0.07811   -0.02130    2.72754
    site 35:
         3.58915   -0.06570   -0.12314
        -0.10749    3.73497    0.20128
         0.07444    0.02531    2.72854
    site 36:
         3.70506    0.00978   -0.07400
         0.11759    3.59659    0.11573
         0.09628   -0.00442    4.44649
    site 37:
         3.75246    0.11438    0.08936
        -0.07661    3.49717   -0.11409
        -0.10948   -0.04723    4.66043
    site 38:
         3.75255    0.11488   -0.08548
        -0.07660    3.49659    0.11004
         0.11263    0.04245    4.66093
    site 39:
         3.70498    0.00951    0.07685
         0.11750    3.59702   -0.11934
        -0.09303    0.00122    4.44614
    site 40:
         3.44244    0.16368   -0.32435
         0.26627    3.44200   -0.03465
        -0.31142    0.01537    3.66607
    site 41:
         3.44486    0.16241    0.32580
         0.26523    3.44194    0.03281
         0.31325   -0.01682    3.66372
    site 42:
         4.01909    0.02451    0.26678
         0.14220    3.36569    0.16414
         0.29027    0.25617    3.83827
    site 43:
         4.01697    0.02453   -0.26737
         0.14266    3.36727   -0.16644
        -0.29042   -0.25803    3.83881
  Z* charge neutrality: 1.586e-5 e pre-enforcement
```

Its mean ε∞ is 2.8390, and its Born charges differ from the first run's by at most 0.030 e.

The mean of ε∞ is 2.95 ± 0.02. Worked out again, it changes by 0.016 with ε∞ raised by the program's estimate of its error. With the field's response in HSE06 instead it is 2.84, which the error bar leaves out.

The mean static permittivity is 10.16 ± 0.28. Worked out again, it changes by 0.035 with every frequency raised by 0.19%, as the tests moved the first frozen mode, with its noise added in quadrature; by 0.276 with the Born charges raised by the program's estimate of their error; by 0.016 with ε∞ raised by the program's estimate of its error. In quadrature those give 0.279. With the field's response in HSE06 instead it is 10.00, which the error bar leaves out.

The error bars are numerical, and rounded up. They leave out the functional's own error, which is usually the larger, and all effects of temperature.

```
Our DFT code, r²SCAN, ε∞ and the Born charges: 44 atoms (Cc at rest), 3×3×2 k-points, 500 eV, 101 s on one NVIDIA H100 GPU
Our DFT code, HSE06, ε∞ and the Born charges: 44 atoms (Cc at rest), 3×2×2 k-points, 500 eV, 99 s on one NVIDIA H100 GPU
```

### Limits

The static value is harmonic, at 0 K and fixed cell shape, and leaves out any conduction by ions or electrons.

Further known sources of error: the PAW files or their frozen cores.

## Optical properties of Dy5Al2N3F12 in polymorph S1

It is one ordered structure, in space group P1.

#### Set-up

The cell has 44 atoms, and these vectors in Å, which fix the axes x, y and z and all fractional coordinates: a₁ = (5.9236, 0.0138, -0.0051); a₂ = (1.1930, 7.7246, 0.0092); a₃ = (0.6558, 3.7981, 12.7270). The 4f electrons of Dy are kept in the core, so their levels, moments and transitions are left out. The ground state is that of r²SCAN+rVV10 in VASP, at 600 eV on a 3×3×2 mesh, with 300 valence electrons.

```
       N       E                     dE             d eps       ncg     rms          rms(c)
DAV:   1    -0.626550895378E+03   -0.62655E+03   -0.93284E+00  5224   0.173E+01    0.578E+00
DAV:   2    -0.626536175275E+03    0.14720E-01   -0.11627E+00  5640   0.530E+00    0.408E+00
DAV:   3    -0.626528593424E+03    0.75819E-02   -0.32958E-01  5896   0.305E+00    0.206E+00
DAV:   4    -0.626519066804E+03    0.95266E-02   -0.10100E-01  5720   0.169E+00    0.805E-01
DAV:   5    -0.626518061792E+03    0.10050E-02   -0.66222E-03  5664   0.390E-01    0.226E-01
DAV:   6    -0.626518112683E+03   -0.50891E-04   -0.18639E-03  5792   0.209E-01    0.127E-01
DAV:   7    -0.626518062841E+03    0.49842E-04   -0.20223E-04  4904   0.724E-02    0.739E-02
DAV:   8    -0.626518006835E+03    0.56006E-04   -0.11209E-04  4944   0.765E-02    0.220E-02
DAV:   9    -0.626518003038E+03    0.37975E-05   -0.86951E-05  4640   0.458E-02
   1 F= -.62651800E+03 E0= -.62651800E+03  d E =-.263478E-24
```

Its density was then held while many empty bands were found on other meshes. ε₂ is the sum of the squared dipoles of all the vertical transitions at each energy, integrated by tetrahedra, and ε₁ follows from it by the Kramers–Kronig relation. This treats electrons and holes as independent, so it has no excitons, no local fields and no transitions that need a phonon. These are the optical run's main settings.

```
ENCUT = 600
NBANDS = 321
ISMEAR = -5
SIGMA = 0.03
METAGGA = R2SCAN
LUSE_VDW = True
BPARAM = 11.95
CPARAM = 0.0093
ICHARG = 11
LOPTICS = True
OMEGAMAX = 120
NEDOS = 12001
CSHIFT = 1e-06
```

#### Convergence

On the 3×3×1 mesh VASP's real part begins with the static tensor:

```
  frequency dependent      REAL DIELECTRIC FUNCTION (independent particle, no local field effects) density-density
     E(ev)        X           Y           Z          XY          YZ          ZX
    0.000000    2.972056    2.960141    3.031686    0.043293   -0.002099    0.002320
```

On the 4×4×2 mesh VASP's real part begins with the static tensor:

```
  frequency dependent      REAL DIELECTRIC FUNCTION (independent particle, no local field effects) density-density
     E(ev)        X           Y           Z          XY          YZ          ZX
    0.000000    2.940802    2.932525    3.011266    0.045219   -0.000350   -0.000122
```

| Mesh | Distinct points | Bands | Complete to (eV) | Least direct gap (eV) | ε₁(0) along x | Along y | Along z | Mean |
| --- | --- | --- | --- | --- | --- | --- | --- | --- |
| 3×3×1 | 5 | 328 | 23.3 | 4.193 | 2.972 | 2.960 | 3.032 | 2.988 |
| 4×4×2 | 20 | 336 | 23.82 | 4.193 | 2.941 | 2.933 | 3.011 | 2.962 |

A run is complete up to its top band's lowest level, measured from the valence top. VASP rounds the number of bands up to suit its processors, so two meshes can have unlike numbers. The finer mesh is the one used from here on. As a check, the static limit was also summed directly from the dipoles at the mesh's points, as ε = 1 + (8π e²/V) Σ w r²/ΔE, where r² is the squared dipole as a mean over x, y and z, with e² = 14.400 eV Å, V = 581.94 Å³ and w each point's weight with its spins. That gives 2.962, against 2.962 from VASP. Up to 21 eV, where both runs are complete, this sum is 2.666 on the coarser mesh and 2.664 on the finer. The table shows how this sum and the oscillator strengths build up with the transitions' energy.

| Up to (eV) | ε₁(0) so far | Electrons' worth of strength |
| --- | --- | --- |
| 5 | 1.014 | 0.14 |
| 6 | 1.131 | 1.67 |
| 7 | 1.315 | 5.00 |
| 8 | 1.485 | 9.03 |
| 9 | 1.644 | 13.87 |
| 10 | 1.808 | 20.13 |
| 11 | 1.987 | 28.48 |
| 12 | 2.164 | 38.35 |
| 14 | 2.413 | 55.82 |
| 16 | 2.519 | 65.73 |
| 18 | 2.586 | 73.90 |
| 20 | 2.640 | 82.13 |
| 22 | 2.686 | 90.67 |
| 24 | 2.726 | 99.46 |
| 26 | 2.757 | 107.71 |
| 28 | 2.810 | 124.31 |
| 30 | 2.873 | 146.49 |
| all | 2.962 | 192.26 |

A complete set of bands would give about the cell's 300 electrons, so 108 are missing, all in transitions above 23.82 eV. One electron's strength at the energy ΔE adds (4π e² ħ²/mV)/ΔE² = 2.37 eV²/ΔE² to the static permittivity. So the permittivity here is too low, by at most 108 × 2.37/23.82² = 0.45, and by less as far as those transitions lie higher.

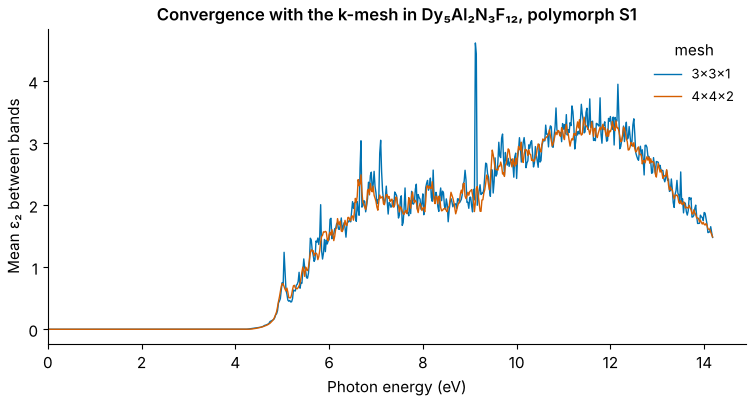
The mean ε₂ of transitions between bands on each k-mesh, as calculated, with no shift and no further smoothing.

#### The gap

The band edges were sought on the finer mesh and in a further run at the held density, at Γ and at the band edges' own points. These are VASP's levels in eV round the gap, where the edges and the least direct gap lie.

```
 k-point     2 :       0.0000    0.0000    0.5000
  band No.  band energies     occupation
    149       2.7401      2.00000
    150       2.8001      2.00000
    151       7.1879      0.00000
    152       7.5364      0.00000
 k-point     1 :       0.0000    0.0000    0.0000
  band No.  band energies     occupation
    149       2.7411      2.00000
    150       2.8000      2.00000
    151       6.9930      0.00000
    152       7.5582      0.00000
```

So r²SCAN+rVV10 has the valence top at (0, 0, 0.5) and the conduction bottom at Γ, and its gap is 6.9930 − 2.8001 = 4.193 eV. The least direct gap is 4.193 eV, at Γ.

A semilocal functional tends to make gaps too narrow, so the levels were calculated again in the hybrid HSE06. A gap needs fewer k-points than a spectrum does. It was run at 500 eV on a 3×2×1 mesh, with the band edges' own points added at no weight where the mesh lacks them. r²SCAN was run first with the same settings and no rVV10, to give the starting orbitals and a gap to compare with.

```
 k-point     5 :       0.0000    0.0000    0.5000
  band No.  band energies     occupation
    149       2.7583      2.00000
    150       2.8192      2.00000
    151       7.2713      0.00000
    152       7.6163      0.00000
 k-point     1 :       0.0000    0.0000    0.0000
  band No.  band energies     occupation
    149       2.7593      2.00000
    150       2.8191      2.00000
    151       7.0912      0.00000
    152       7.5951      0.00000
```

Its gap is 7.0912 − 2.8192 = 4.272 eV, and its least direct gap among these few points 4.272 eV. The hybrid then took these settings and cycles.

```
ENCUT = 500
NBANDS = 192
GGA = PE
LHFCALC = True
HFSCREEN = 0.20787
PRECFOCK = Fast
```

```
       N       E                     dE             d eps       ncg     rms          rms(c)
DAV:   1    -0.359517376775E+03   -0.35952E+03   -0.49035E+00  2256   0.853E+00    0.100E+01
DAV:   2    -0.359557601151E+03   -0.40224E-01   -0.31235E-01  2752   0.182E+00    0.113E+01
DAV:   3    -0.359548162762E+03    0.94384E-02   -0.19901E-02  2816   0.575E-01    0.935E+00
DAV:   4    -0.359543496865E+03    0.46659E-02   -0.54013E-03  2048   0.258E-01    0.712E+00
DAV:   5    -0.359541444539E+03    0.20523E-02   -0.34122E-03  2208   0.176E-01    0.535E+00
DAV:   6    -0.359540445737E+03    0.99880E-03   -0.56350E-04  1536   0.123E-01    0.401E+00
DAV:   7    -0.359539954763E+03    0.49097E-03   -0.58551E-04  1296   0.915E-02    0.299E+00
DAV:   8    -0.359539731971E+03    0.22279E-03   -0.35938E-04  1376   0.926E-02
   1 F= -.35953973E+03 E0= -.35953973E+03  d E =-.118674E-12
```

These are its levels at every point that was run.

```
 k-point     1 :       0.0000    0.0000    0.0000
  band No.  band energies     occupation
    149       2.1524      2.00000
    150       2.2065      2.00000
    151       7.3291      0.00000
    152       7.8739      0.00000
 k-point     2 :       0.3333    0.0000    0.0000
  band No.  band energies     occupation
    149       1.9352      2.00000
    150       1.9827      2.00000
    151       7.9084      0.00000
    152       7.9710      0.00000
 k-point     3 :       0.0000    0.5000    0.0000
  band No.  band energies     occupation
    149       2.0276      2.00000
    150       2.1996      2.00000
    151       7.9008      0.00000
    152       7.9863      0.00000
 k-point     4 :       0.3333    0.5000    0.0000
  band No.  band energies     occupation
    149       2.0065      2.00000
    150       2.1151      2.00000
    151       7.9616      0.00000
    152       8.0484      0.00000
 k-point     5 :       0.0000    0.0000    0.5000
  band No.  band energies     occupation
    149       2.1517      2.00000
    150       2.2069      2.00000
    151       7.5099      0.00000
    152       7.9000      0.00000
```

The valence top lies at (0, 0, 0.5) and the conduction bottom at Γ, so the gap is 7.3291 − 2.2069 = 5.122 eV. Among these points the least direct gap is 5.123 eV, at Γ. At the same settings the hybrid thus changes the gap by +0.850 eV. Those settings, with no rVV10, a lower cutoff and fewer points, take the gap from r²SCAN+rVV10's 4.193 to 4.272 eV, which no error bar here covers. Against the gap of the spectrum's own bands, HSE06's lies 5.1222 − 4.1929 = 0.9293 eV higher. Moving all their empty levels up by that puts their least direct gap at 4.193 + 0.929 = 5.12 eV.

For an error bar both were run again on a 2×2×1 mesh. First r²SCAN, then HSE06:

```
 k-point     5 :       0.0000    0.0000    0.5000
  band No.  band energies     occupation
    149       2.7603      2.00000
    150       2.8210      2.00000
    151       7.2716      0.00000
    152       7.6167      0.00000
 k-point     1 :       0.0000    0.0000    0.0000
  band No.  band energies     occupation
    149       2.7613      2.00000
    150       2.8209      2.00000
    151       7.0915      0.00000
    152       7.5954      0.00000
```

```
 k-point     1 :       0.0000    0.0000    0.0000
  band No.  band energies     occupation
    149       2.1520      2.00000
    150       2.2074      2.00000
    151       7.3303      0.00000
    152       7.8744      0.00000
```

Here the gaps are 7.0915 − 2.8210 = 4.271 eV and 7.3303 − 2.2074 = 5.123 eV, so the hybrid's change is +0.852 eV. HSE06's gaps on the two meshes differ by |5.1222 − 5.1229| = 0.0007 eV.

Heavy atoms' orbitals make up part of the band edges, so r²SCAN was also run with spinors and spin–orbit coupling, self-consistently on a 2×2×1 mesh with the band edges' own points added. Without the coupling it gave edges that are already printed above. These are the edges with it, where each level holds one electron.

```
 k-point     5 :       0.0000    0.0000    0.5000
  band No.  band energies     occupation
    297       2.7564      1.00000
    298       2.7564      1.00000
    299       2.8189      1.00000
    300       2.8189      1.00000
    301       7.2624      0.00000
    302       7.2624      0.00000
    303       7.5753      0.00000
    304       7.5753      0.00000
 k-point     1 :       0.0000    0.0000    0.0000
  band No.  band energies     occupation
    297       2.7573      1.00000
    298       2.7573      1.00000
    299       2.8188      1.00000
    300       2.8188      1.00000
    301       7.0854      0.00000
    302       7.0854      0.00000
    303       7.5623      0.00000
    304       7.5623      0.00000
```

The gap goes from 7.0915 − 2.8210 = 4.271 eV to 7.0854 − 2.8189 = 4.266 eV, a change of -0.004 eV. Added to HSE06's gap, that gives 5.12 eV. The spectrum below leaves the coupling out.

#### Which transitions are allowed

A transition's oscillator strength along an axis is f = ΔE |r|² / (ħ²/2m), with r the dipole between its two states, read from VASP's file WAVEDER. It is added up over degenerate levels, for one spin. ħ²/2m is 3.810 eV Å². Here and below, physical constants are CODATA's. V1 is the highest filled band and C1 the lowest empty one. Here a transition counts as allowed if f reaches 0.05 along some axis, as forbidden if it stays under 0.001, and as weak in between. These are the lowest at the points of the further run, among those from at most the 11 highest filled bands to at most the 7 lowest empty ones, with r²SCAN+rVV10's own energies.

At Γ:

| ΔE (eV) | From | To | r² along x, y, z (Å²) | f along x | f along y | f along z | Kind |
| --- | --- | --- | --- | --- | --- | --- | --- |
| 4.193 | V1 (N p 71% and Dy d 13%) | C1 (Dy s 33%, Dy d 31%, F s 14% and N s 10%) | 0.0000, 0.0000, 0.0089 | 0.0000 | 0.0000 | 0.0098 | weak |
| 4.252 | V2 (N p 72% and Dy d 15%) | C1 (Dy s 33%, Dy d 31%, F s 14% and N s 10%) | 0.0953, 0.0142, 0.0001 | 0.1064 | 0.0158 | 0.0001 | allowed |
| 4.531 | V3 (N p 71% and Dy d 18%) | C1 (Dy s 33%, Dy d 31%, F s 14% and N s 10%) | 0.1601, 0.0175, 0.0000 | 0.1904 | 0.0208 | 0.0000 | allowed |
| 4.667 | V4 (N p 76%) | C1 (Dy s 33%, Dy d 31%, F s 14% and N s 10%) | 0.0218, 0.2597, 0.0000 | 0.0267 | 0.3182 | 0.0000 | allowed |
| 4.758 | V1 (N p 71% and Dy d 13%) | C2 (Dy d 84%) | 0.0002, 0.0000, 0.0083 | 0.0003 | 0.0000 | 0.0104 | weak |
| 4.817 | V2 (N p 72% and Dy d 15%) | C2 (Dy d 84%) | 0.0071, 0.0643, 0.0002 | 0.0090 | 0.0813 | 0.0003 | allowed |
| 4.903 | V5 (N p 65%, Dy p 14% and Dy d 14%) | C1 (Dy s 33%, Dy d 31%, F s 14% and N s 10%) | 0.0001, 0.0001, 0.0044 | 0.0001 | 0.0001 | 0.0056 | weak |
| 4.908 | V1 (N p 71% and Dy d 13%) | C3 (Dy d 84%) | 0.0179, 0.0014, 0.0001 | 0.0230 | 0.0018 | 0.0001 | weak |
| 4.927 | V1 (N p 71% and Dy d 13%) | C4 (Dy d 77%) | 0.0039, 0.0511, 0.0002 | 0.0051 | 0.0661 | 0.0002 | allowed |
| 4.967 | V2 (N p 72% and Dy d 15%) | C3 (Dy d 84%) | 0.0003, 0.0003, 0.0016 | 0.0004 | 0.0003 | 0.0021 | weak |
| 4.986 | V2 (N p 72% and Dy d 15%) | C4 (Dy d 77%) | 0.0033, 0.0014, 0.0105 | 0.0043 | 0.0018 | 0.0138 | weak |
| 4.993 | V6 (N p 72% and Dy d 11%) | C1 (Dy s 33%, Dy d 31%, F s 14% and N s 10%) | 0.0424, 0.1938, 0.0000 | 0.0556 | 0.2540 | 0.0000 | allowed |

At (0, 0, 0.5):

| ΔE (eV) | From | To | r² along x, y, z (Å²) | f along x | f along y | f along z | Kind |
| --- | --- | --- | --- | --- | --- | --- | --- |
| 4.388 | V1 (N p 71% and Dy d 13%) | C1 (Dy d 44%, Dy s 19% and N s 10%) | 0.0001, 0.0000, 0.0097 | 0.0001 | 0.0001 | 0.0111 | weak |
| 4.448 | V2 (N p 72% and Dy d 15%) | C1 (Dy d 44%, Dy s 19% and N s 10%) | 0.0966, 0.0062, 0.0002 | 0.1127 | 0.0072 | 0.0002 | allowed |
| 4.725 | V3 (N p 71% and Dy d 18%) | C1 (Dy d 44%, Dy s 19% and N s 10%) | 0.1353, 0.0173, 0.0000 | 0.1679 | 0.0215 | 0.0000 | allowed |
| 4.736 | V1 (N p 71% and Dy d 13%) | C2 (Dy d 53% and Dy s 22%) | 0.0309, 0.0212, 0.0008 | 0.0384 | 0.0264 | 0.0010 | weak |
| 4.794 | V1 (N p 71% and Dy d 13%) | C3 (Dy d 83%) | 0.0006, 0.0022, 0.0075 | 0.0007 | 0.0028 | 0.0095 | weak |
| 4.796 | V2 (N p 72% and Dy d 15%) | C2 (Dy d 53% and Dy s 22%) | 0.0008, 0.0018, 0.0106 | 0.0010 | 0.0023 | 0.0134 | weak |
| 4.854 | V2 (N p 72% and Dy d 15%) | C3 (Dy d 83%) | 0.0090, 0.0545, 0.0001 | 0.0115 | 0.0695 | 0.0001 | allowed |
| 4.861 | V4 (N p 76%) | C1 (Dy d 44%, Dy s 19% and N s 10%) | 0.0176, 0.3210, 0.0001 | 0.0225 | 0.4095 | 0.0001 | allowed |
| 4.863 | V1 (N p 71% and Dy d 13%) | C4 (Dy d 83%) | 0.0211, 0.0094, 0.0003 | 0.0270 | 0.0120 | 0.0004 | weak |
| 4.923 | V2 (N p 72% and Dy d 15%) | C4 (Dy d 83%) | 0.0002, 0.0005, 0.0013 | 0.0002 | 0.0006 | 0.0017 | weak |
| 5.051 | V1 (N p 71% and Dy d 13%) | C5 (Dy d 75% and F p 11%) | 0.0018, 0.0064, 0.0000 | 0.0024 | 0.0084 | 0.0000 | weak |
| 5.074 | V3 (N p 71% and Dy d 18%) | C2 (Dy d 53% and Dy s 22%) | 0.0012, 0.0004, 0.0013 | 0.0016 | 0.0006 | 0.0018 | weak |

The lowest transition, at Γ, goes from N p 71% and Dy d 13% to Dy s 33%, Dy d 31%, F s 14% and N s 10%. It is weak, with f = 0.010 along z. The lowest allowed one at the points listed lies 0.059 eV higher, at Γ.

#### The spectrum

These are rows of VASP's imaginary part, every 0.1 eV and then every 0.5, on the 4×4×2 mesh, from just under the gap, before any shift.

```
  frequency dependent IMAGINARY DIELECTRIC FUNCTION (independent particle, no local field effects) density-density
     E(ev)      X         Y         Z        XY        YZ        ZX
    3.900000    0.000000    0.000000    0.000000    0.000000    0.000000    0.000000
    4.000000    0.000000    0.000000    0.000000    0.000000    0.000000    0.000000
    4.100000    0.000000    0.000000    0.000000    0.000000    0.000000    0.000000
    4.200000    0.000000    0.000000    0.000009    0.000000    0.000000   -0.000000
    4.300000    0.001465    0.000622    0.002207    0.000330    0.000067   -0.000078
    4.400000    0.013771    0.005851    0.008310    0.003128    0.000219   -0.000669
    4.500000    0.036995    0.016050    0.019175    0.008103    0.000362   -0.001830
    4.600000    0.066576    0.032317    0.035604    0.012141   -0.000423   -0.002960
    4.700000    0.108743    0.066791    0.054616    0.014952   -0.001555   -0.003584
    4.800000    0.182643    0.167776    0.083430    0.004142   -0.007498   -0.000912
    4.900000    0.289190    0.642598    0.128716    0.119500   -0.033352   -0.005814
    5.000000    0.395528    1.654322    0.158849    0.330078   -0.064469   -0.019137
    5.100000    0.384796    1.301064    0.339569    0.261196    0.008361    0.035714
    5.200000    0.435347    0.869924    0.343767    0.073808    0.003917    0.028296
    5.300000    0.539602    0.780901    0.654239   -0.010312    0.004932    0.043410
    5.400000    0.847379    0.868020    0.766701    0.143649   -0.033779    0.051574
    5.500000    1.161398    1.206401    0.770155    0.174111    0.016222    0.037435
    5.600000    1.488550    1.342234    0.864086    0.275139   -0.007086   -0.004849
    5.700000    1.503840    1.217026    1.046962   -0.023127   -0.015003   -0.068061
    5.800000    1.530985    1.474902    0.780953   -0.202444   -0.017011   -0.002572
    5.900000    1.979789    1.509206    1.195557   -0.078651    0.039199    0.034514
    6.000000    1.556812    1.724732    1.312042   -0.197904   -0.032199   -0.028476
    6.100000    1.193332    1.564036    1.498926   -0.058630   -0.041401    0.018709
    6.200000    1.630096    1.687547    1.730724   -0.168050   -0.002352   -0.040200
    6.300000    1.309023    1.253641    2.255503    0.020038   -0.014191   -0.009463
    6.400000    1.508311    1.585451    2.376554    0.263546    0.040636   -0.040567
    6.500000    1.487703    1.686691    2.393960    0.228109    0.041959   -0.036051
    6.600000    1.768378    2.072403    2.560800    0.341849    0.000193    0.014704
    6.700000    2.101504    1.883491    2.557486    0.212340    0.007406    0.020145
    6.800000    2.111471    1.570189    2.336825    0.049766    0.037508   -0.003343
    6.900000    2.469567    1.916586    2.109467    0.385760    0.003796   -0.030713
    7.000000    2.182424    1.933291    2.056001    0.540328   -0.016406    0.038889
    7.100000    2.409339    1.761688    2.119178    0.591467   -0.033451   -0.022794
    7.200000    2.242105    1.910109    2.160154    0.338374   -0.015135    0.028423
    7.300000    1.756654    1.930800    2.454244    0.121250    0.040552    0.005631
    7.400000    1.629308    1.737396    2.617191    0.184224    0.035847    0.006543
    7.500000    1.592725    1.591745    2.433975    0.218098   -0.012198   -0.020121
    7.600000    1.621948    1.810121    2.178182    0.238228    0.065280   -0.004058
    7.700000    1.688998    2.240714    2.400229    0.179631   -0.016753   -0.014592
    7.800000    1.665029    2.122607    2.479886    0.107655    0.077838    0.076137
    7.900000    1.779197    1.838988    1.977397    0.161447   -0.041361   -0.042518
    8.000000    1.788051    1.797540    2.176708    0.284095    0.011121   -0.026226
    8.100000    2.139951    2.175593    2.671164    0.414028    0.008064   -0.018981
    8.200000    2.059052    2.213277    2.867768    0.342563   -0.014329    0.005913
    8.300000    1.748694    1.684321    2.901590    0.209600    0.026526    0.047766
    8.400000    1.641379    1.465340    2.581853    0.059920   -0.037360   -0.049822
    8.500000    1.759896    1.407254    2.585518    0.003146   -0.010495    0.026633
    8.600000    1.878840    1.656999    3.116903    0.193644   -0.020972    0.003659
    8.700000    1.514006    1.520159    2.481294    0.232516   -0.042418   -0.022587
    8.800000    1.745506    1.910975    2.897652    0.151849    0.007105    0.022679
    8.900000    1.906835    1.797568    2.690651    0.104415   -0.014492   -0.044783
    9.000000    2.090580    2.160396    2.491693    0.279720    0.070008    0.019853
    9.100000    1.732232    1.832848    2.087110    0.140236    0.045580   -0.003021
    9.200000    2.020132    1.938539    2.252195    0.196051    0.036248    0.091331
    9.300000    2.239747    2.153448    2.242827    0.124395    0.023852   -0.036870
    9.400000    2.100122    2.323396    2.587274   -0.058760    0.050482   -0.062700
    9.500000    2.738842    2.923634    2.797329   -0.107162    0.022250   -0.014351
    9.600000    2.705652    2.615095    2.345080   -0.102349   -0.071677    0.019115
    9.700000    2.535968    2.667229    2.249058    0.087020   -0.006505    0.048704
    9.800000    2.826131    2.858952    2.634790    0.143867   -0.034254    0.022802
    9.900000    2.656593    2.639057    2.400792   -0.051112   -0.007564   -0.018850
   10.000000    2.724859    2.697353    2.448147   -0.124127    0.011395   -0.007192
   10.100000    3.265287    3.009180    3.096397    0.056895    0.002663    0.014534
   10.200000    2.957195    2.878934    2.846688   -0.008508    0.047169    0.095409
   10.300000    2.899981    2.926426    2.674977   -0.054575    0.040499   -0.021648
   10.400000    2.726004    2.743632    2.834833   -0.039135   -0.000618    0.046303
   10.500000    2.836099    3.011589    2.846773   -0.112910   -0.014755    0.062325
   10.600000    2.987907    3.207817    2.989404   -0.211253    0.052147    0.069965
   10.700000    3.257517    3.294862    3.196094   -0.090183    0.012613   -0.078301
   10.800000    2.995185    3.158768    2.966390   -0.105382   -0.078716    0.012402
   10.900000    3.462085    3.321351    2.963508   -0.150406    0.028148   -0.038257
   11.000000    3.150130    3.190026    3.095710   -0.080301    0.016575    0.058169
   11.100000    3.671850    3.066108    2.882291    0.005736    0.007731   -0.009493
   11.200000    3.202354    2.957954    2.938665   -0.006334   -0.076257   -0.026609
   11.300000    3.669862    3.436049    3.079382    0.037897   -0.092988   -0.037323
   11.400000    3.170337    3.355701    2.859571   -0.231880    0.014826   -0.118443
   11.500000    3.436939    3.316080    2.973874   -0.068606    0.011735    0.000353
   11.600000    3.589038    3.378776    3.088045    0.024211   -0.073707   -0.080058
   11.700000    3.262401    3.007591    3.019133   -0.101128   -0.065759    0.023146
   11.800000    3.338260    3.188660    3.046363    0.045217    0.008325    0.025873
   11.900000    2.947401    3.256285    3.211603    0.168904   -0.009896   -0.054138
   12.000000    3.063053    3.180409    3.335338   -0.071805    0.045683    0.083742
   12.100000    2.922450    3.113729    3.461852    0.048144   -0.009242   -0.067467
   12.200000    3.030197    2.907131    3.386997   -0.068444   -0.008137   -0.021357
   12.300000    3.151148    3.080954    3.530721    0.043539   -0.042375   -0.000106
   12.400000    3.021187    2.567173    3.087947   -0.002865    0.030110   -0.017307
   12.500000    3.012580    2.818542    3.258340   -0.115580   -0.045560   -0.057714
   12.600000    2.916725    2.556466    3.376875   -0.225053    0.077660   -0.020140
   12.700000    2.737609    2.383636    3.007519   -0.143742   -0.036289    0.011775
   12.800000    2.973979    2.357266    2.755430   -0.229398    0.025733    0.032145
   12.900000    2.838252    2.439285    2.833621   -0.048408    0.007504    0.037388
   13.000000    2.750208    2.258607    2.716218   -0.122185    0.046716   -0.022507
   13.100000    2.664291    2.394614    2.632282   -0.248899   -0.026417    0.026580
   13.200000    2.745856    2.359923    2.619624   -0.116650    0.009259    0.016132
   13.300000    2.476144    1.985272    2.255448   -0.222016   -0.058074    0.002709
   13.400000    2.355515    1.972862    2.145893   -0.267296   -0.059483   -0.006836
   13.500000    2.322106    1.816502    2.107988   -0.175278    0.012033    0.046921
   13.600000    2.143282    1.897456    1.800616   -0.118268   -0.002637    0.070674
   13.700000    2.066455    1.918597    1.842974   -0.134585    0.030203   -0.003033
   13.800000    2.018745    1.900115    1.706286   -0.093580    0.051538   -0.029247
   13.900000    1.875580    1.682038    1.613131   -0.097416   -0.031822    0.031282
   14.000000    1.883639    1.579099    1.554938   -0.071432    0.012167   -0.025960
   14.100000    1.756501    1.648767    1.472299   -0.060083   -0.028970    0.045126
   14.500000    1.387049    1.421908    1.452448   -0.089698    0.005825    0.010458
   15.000000    1.230069    1.296872    1.253009   -0.079342    0.017285    0.001416
   15.500000    1.048420    1.069880    1.082059   -0.006245   -0.006679   -0.006437
   16.000000    0.998788    0.858811    1.062082   -0.011860    0.004719    0.008483
   16.500000    1.047742    0.882270    0.922045   -0.004195   -0.019947    0.016630
   17.000000    0.953241    0.821001    0.871553   -0.012749   -0.016722    0.005047
   17.500000    0.933258    0.850544    0.822056   -0.005399   -0.001600    0.016636
   18.000000    0.855983    0.918359    0.835909    0.014596   -0.003683   -0.012871
   18.500000    0.818101    0.863377    0.780652   -0.009578    0.000106   -0.019764
   19.000000    0.772338    0.776070    0.743876    0.013444    0.011271    0.006789
   19.500000    0.785102    0.785153    0.821056    0.018286   -0.000474    0.005363
   20.000000    0.781531    0.750173    0.839988    0.022374    0.011232    0.004817
   20.500000    0.721043    0.736680    0.741574   -0.043295   -0.006440    0.010642
   21.000000    0.747387    0.743640    0.731518   -0.045642    0.004148   -0.006948
   21.500000    0.764561    0.720551    0.688267   -0.022026    0.001003   -0.004198
   22.000000    0.704594    0.734575    0.690278   -0.006328   -0.002387    0.001686
   22.500000    0.769782    0.754984    0.763008   -0.010852    0.005968   -0.009250
   23.000000    0.736491    0.673374    0.716843   -0.007889   -0.000135   -0.002283
   23.500000    0.705623    0.667778    0.691696   -0.008628   -0.010956   -0.004010
```

Every transition under 30 eV was moved up by the 0.929 eV that brings the gap to HSE06's, with its dipole kept, and ε₁ was found again. That takes the mean static permittivity from 2.96 to 2.81, with principal values from 2.74 to 2.85.

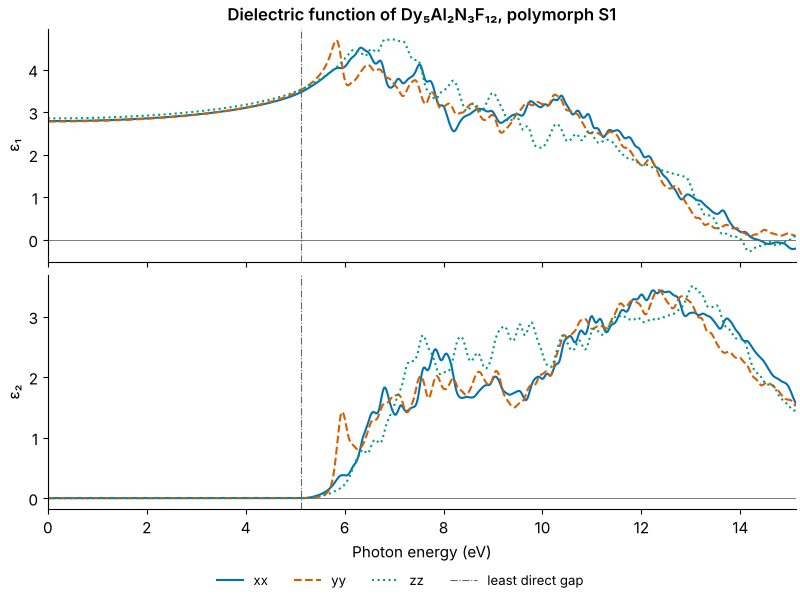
The real (top) and imaginary (bottom) diagonal parts of the dielectric tensor from independent transitions in r²SCAN+rVV10, moved up by 0.93 eV to HSE06's gap, smoothed by 0.05 eV.

The table gives the tensor that results, in the axes above, each value as a mean over 0.02 eV. The complex index is n + ik = √ε, the absorption coefficient is α = 4πk/λ, and the reflectance face on is |(√ε − 1)/(√ε + 1)|². In the table n, k and α are those of the mean of the tensor's diagonal, and R is the mean over its three principal polarisations.

| Energy (eV) | ε₁ xx | ε₁ yy | ε₁ zz | ε₁ xy | ε₁ xz | ε₁ yz | ε₂ xx | ε₂ yy | ε₂ zz | ε₂ xy | ε₂ xz | ε₂ yz | n | k | α (1/µm) | R (%) |
| --- | --- | --- | --- | --- | --- | --- | --- | --- | --- | --- | --- | --- | --- | --- | --- | --- |
| 0.0 | 2.79 | 2.78 | 2.85 | 0.04 | 0.00 | 0.00 | 0.00 | 0.00 | 0.00 | 0.00 | 0.00 | 0.00 | 1.675 | 0.000 | 0.00 | 6.4 |
| 0.5 | 2.79 | 2.78 | 2.85 | 0.04 | 0.00 | 0.00 | 0.00 | 0.00 | 0.00 | 0.00 | 0.00 | 0.00 | 1.676 | 0.000 | 0.00 | 6.4 |
| 1.0 | 2.80 | 2.79 | 2.87 | 0.04 | 0.00 | 0.00 | 0.00 | 0.00 | 0.00 | 0.00 | 0.00 | 0.00 | 1.680 | 0.000 | 0.00 | 6.4 |
| 1.5 | 2.82 | 2.81 | 2.89 | 0.04 | 0.00 | 0.00 | 0.00 | 0.00 | 0.00 | 0.00 | 0.00 | 0.00 | 1.685 | 0.000 | 0.00 | 6.5 |
| 2.0 | 2.85 | 2.84 | 2.92 | 0.04 | 0.00 | 0.00 | 0.00 | 0.00 | 0.00 | 0.00 | 0.00 | 0.00 | 1.694 | 0.000 | 0.00 | 6.6 |
| 2.5 | 2.89 | 2.88 | 2.96 | 0.05 | 0.00 | 0.00 | 0.00 | 0.00 | 0.00 | 0.00 | 0.00 | 0.00 | 1.706 | 0.000 | 0.00 | 6.8 |
| 3.0 | 2.94 | 2.94 | 3.01 | 0.05 | 0.00 | 0.00 | 0.00 | 0.00 | 0.00 | 0.00 | 0.00 | 0.00 | 1.721 | 0.000 | 0.00 | 7.0 |
| 3.5 | 3.01 | 3.01 | 3.08 | 0.05 | 0.00 | 0.00 | 0.00 | 0.00 | 0.00 | 0.00 | 0.00 | 0.00 | 1.742 | 0.000 | 0.00 | 7.3 |
| 4.0 | 3.10 | 3.11 | 3.17 | 0.06 | 0.00 | 0.00 | 0.00 | 0.00 | 0.00 | 0.00 | 0.00 | 0.00 | 1.768 | 0.000 | 0.00 | 7.7 |
| 4.2 | 3.14 | 3.15 | 3.22 | 0.06 | 0.00 | 0.00 | 0.00 | 0.00 | 0.00 | 0.00 | 0.00 | 0.00 | 1.781 | 0.000 | 0.00 | 7.9 |
| 4.3 | 3.17 | 3.18 | 3.24 | 0.07 | 0.00 | 0.00 | 0.00 | 0.00 | 0.00 | 0.00 | 0.00 | 0.00 | 1.788 | 0.000 | 0.00 | 8.0 |
| 4.4 | 3.19 | 3.21 | 3.27 | 0.07 | 0.00 | 0.00 | 0.00 | 0.00 | 0.00 | 0.00 | 0.00 | 0.00 | 1.795 | 0.000 | 0.00 | 8.1 |
| 4.5 | 3.22 | 3.24 | 3.30 | 0.07 | 0.00 | 0.00 | 0.00 | 0.00 | 0.00 | 0.00 | 0.00 | 0.00 | 1.803 | 0.000 | 0.00 | 8.2 |
| 4.6 | 3.25 | 3.27 | 3.33 | 0.07 | 0.00 | 0.00 | 0.00 | 0.00 | 0.00 | 0.00 | 0.00 | 0.00 | 1.812 | 0.000 | 0.00 | 8.3 |
| 4.7 | 3.29 | 3.31 | 3.36 | 0.08 | 0.00 | 0.00 | 0.00 | 0.00 | 0.00 | 0.00 | 0.00 | 0.00 | 1.821 | 0.000 | 0.00 | 8.5 |
| 4.8 | 3.32 | 3.35 | 3.39 | 0.08 | 0.00 | 0.00 | 0.00 | 0.00 | 0.00 | 0.00 | 0.00 | 0.00 | 1.832 | 0.000 | 0.00 | 8.6 |
| 4.9 | 3.36 | 3.40 | 3.43 | 0.08 | 0.00 | 0.00 | 0.00 | 0.00 | 0.00 | 0.00 | 0.00 | 0.00 | 1.843 | 0.000 | 0.00 | 8.8 |
| 5.0 | 3.40 | 3.45 | 3.47 | 0.09 | 0.00 | 0.00 | 0.00 | 0.00 | 0.00 | 0.00 | 0.00 | 0.00 | 1.855 | 0.000 | 0.00 | 9.0 |
| 5.1 | 3.45 | 3.50 | 3.52 | 0.09 | 0.00 | 0.00 | 0.00 | 0.00 | 0.00 | 0.00 | 0.00 | 0.00 | 1.869 | 0.000 | 0.00 | 9.2 |
| 5.2 | 3.51 | 3.57 | 3.57 | 0.10 | 0.00 | 0.00 | 0.00 | 0.00 | 0.00 | 0.00 | 0.00 | 0.00 | 1.885 | 0.000 | 0.01 | 9.4 |
| 5.3 | 3.58 | 3.65 | 3.63 | 0.11 | 0.00 | -0.01 | 0.01 | 0.00 | 0.01 | 0.00 | 0.00 | 0.00 | 1.903 | 0.002 | 0.09 | 9.7 |
| 5.4 | 3.66 | 3.75 | 3.70 | 0.12 | 0.00 | -0.01 | 0.03 | 0.01 | 0.02 | 0.01 | 0.00 | 0.00 | 1.924 | 0.005 | 0.27 | 10.0 |
| 5.5 | 3.74 | 3.87 | 3.77 | 0.13 | 0.00 | -0.01 | 0.06 | 0.03 | 0.03 | 0.01 | 0.00 | 0.00 | 1.948 | 0.010 | 0.54 | 10.3 |
| 5.6 | 3.83 | 4.04 | 3.84 | 0.15 | 0.00 | -0.01 | 0.09 | 0.05 | 0.05 | 0.01 | 0.00 | 0.00 | 1.976 | 0.017 | 0.95 | 10.7 |
| 5.7 | 3.93 | 4.29 | 3.93 | 0.17 | 0.01 | -0.02 | 0.16 | 0.13 | 0.07 | 0.01 | 0.00 | 0.00 | 2.012 | 0.030 | 1.73 | 11.3 |
| 5.8 | 4.02 | 4.69 | 4.02 | 0.28 | 0.00 | -0.03 | 0.24 | 0.43 | 0.11 | 0.06 | 0.00 | -0.02 | 2.061 | 0.064 | 3.74 | 12.0 |
| 5.9 | 4.04 | 4.63 | 4.11 | 0.24 | 0.02 | 0.00 | 0.38 | 1.42 | 0.15 | 0.28 | -0.02 | -0.07 | 2.070 | 0.157 | 9.41 | 12.5 |
| 6.0 | 4.05 | 3.68 | 4.29 | -0.02 | 0.04 | 0.05 | 0.37 | 1.32 | 0.20 | 0.28 | 0.02 | -0.01 | 2.007 | 0.157 | 9.54 | 11.7 |
| 6.1 | 4.23 | 3.66 | 4.39 | -0.04 | 0.02 | 0.02 | 0.37 | 0.85 | 0.30 | 0.07 | 0.02 | 0.00 | 2.027 | 0.125 | 7.74 | 11.7 |
| 6.2 | 4.26 | 3.68 | 4.45 | -0.03 | 0.01 | 0.00 | 0.56 | 0.86 | 0.64 | 0.04 | 0.05 | 0.01 | 2.039 | 0.168 | 10.57 | 12.0 |
| 6.3 | 4.55 | 3.92 | 4.45 | 0.14 | 0.00 | -0.01 | 0.70 | 0.79 | 0.69 | 0.08 | 0.04 | -0.02 | 2.082 | 0.174 | 11.10 | 12.6 |
| 6.4 | 4.40 | 4.10 | 4.20 | 0.03 | -0.07 | 0.05 | 1.04 | 0.83 | 0.81 | 0.19 | 0.07 | -0.05 | 2.068 | 0.216 | 14.00 | 12.6 |
| 6.5 | 4.46 | 4.18 | 4.52 | 0.04 | -0.04 | 0.03 | 1.32 | 1.16 | 0.71 | 0.20 | -0.02 | -0.01 | 2.109 | 0.252 | 16.58 | 13.3 |
| 6.6 | 4.11 | 3.86 | 4.44 | -0.26 | -0.05 | -0.03 | 1.42 | 1.26 | 1.00 | 0.12 | -0.05 | 0.04 | 2.056 | 0.297 | 19.90 | 12.8 |
| 6.7 | 4.27 | 4.05 | 4.38 | -0.14 | 0.02 | -0.01 | 1.27 | 1.34 | 0.84 | -0.17 | -0.01 | -0.02 | 2.076 | 0.277 | 18.78 | 13.0 |
| 6.8 | 3.96 | 3.83 | 4.77 | 0.13 | 0.03 | 0.02 | 1.93 | 1.60 | 1.11 | -0.21 | 0.02 | 0.02 | 2.079 | 0.372 | 25.61 | 13.7 |
| 6.9 | 3.54 | 3.82 | 4.64 | 0.15 | -0.04 | -0.04 | 1.52 | 1.50 | 1.30 | -0.13 | -0.03 | 0.01 | 2.031 | 0.354 | 24.76 | 12.8 |
| 7.0 | 3.54 | 3.62 | 4.66 | 0.17 | 0.02 | 0.00 | 1.38 | 1.79 | 1.54 | -0.08 | 0.00 | -0.02 | 2.023 | 0.388 | 27.52 | 12.9 |
| 7.1 | 3.92 | 3.57 | 4.61 | 0.13 | -0.04 | 0.03 | 1.56 | 1.79 | 1.80 | -0.11 | -0.03 | -0.01 | 2.051 | 0.418 | 30.09 | 13.5 |
| 7.2 | 3.58 | 3.24 | 4.76 | 0.38 | 0.01 | 0.02 | 1.35 | 1.42 | 1.96 | -0.03 | -0.01 | -0.04 | 2.004 | 0.394 | 28.74 | 12.6 |
| 7.3 | 3.78 | 3.65 | 4.37 | 0.46 | -0.03 | 0.05 | 1.43 | 1.36 | 2.24 | 0.15 | -0.02 | 0.00 | 2.026 | 0.414 | 30.62 | 13.1 |
| 7.4 | 3.85 | 3.74 | 4.23 | 0.31 | 0.00 | -0.01 | 1.54 | 1.59 | 2.23 | 0.21 | -0.03 | 0.02 | 2.033 | 0.440 | 32.97 | 13.4 |
| 7.5 | 4.18 | 3.55 | 4.28 | 0.24 | 0.02 | 0.02 | 1.64 | 2.14 | 2.43 | 0.40 | -0.02 | -0.04 | 2.064 | 0.503 | 38.20 | 14.3 |
| 7.6 | 3.79 | 3.32 | 3.65 | 0.09 | 0.03 | 0.00 | 2.36 | 2.10 | 2.81 | 0.40 | 0.00 | 0.02 | 1.989 | 0.609 | 46.92 | 14.5 |
| 7.7 | 3.73 | 3.38 | 3.45 | 0.08 | -0.01 | 0.04 | 1.95 | 1.45 | 2.45 | 0.15 | 0.01 | 0.00 | 1.942 | 0.502 | 39.15 | 12.8 |
| 7.8 | 3.65 | 3.45 | 3.31 | 0.41 | 0.00 | -0.03 | 2.48 | 1.92 | 2.40 | 0.29 | -0.02 | 0.05 | 1.951 | 0.580 | 45.88 | 13.7 |
| 7.9 | 3.03 | 3.05 | 3.40 | 0.22 | 0.03 | 0.01 | 2.37 | 2.04 | 1.99 | 0.54 | 0.04 | -0.04 | 1.868 | 0.571 | 45.75 | 12.6 |
| 8.0 | 3.29 | 3.15 | 3.58 | 0.02 | -0.04 | -0.03 | 2.39 | 1.83 | 2.12 | 0.64 | 0.01 | 0.00 | 1.909 | 0.554 | 44.88 | 13.0 |
| 8.1 | 2.74 | 3.23 | 3.62 | -0.23 | 0.03 | 0.03 | 2.28 | 1.80 | 1.96 | 0.42 | -0.04 | -0.04 | 1.868 | 0.539 | 44.28 | 12.5 |
| 8.2 | 2.42 | 3.04 | 3.82 | -0.26 | 0.03 | 0.07 | 2.02 | 2.12 | 2.25 | 0.23 | -0.01 | -0.03 | 1.850 | 0.575 | 47.79 | 12.6 |
| 8.3 | 2.72 | 2.96 | 3.47 | -0.06 | -0.02 | 0.00 | 1.63 | 1.69 | 2.60 | 0.17 | 0.04 | 0.04 | 1.828 | 0.540 | 45.40 | 11.7 |
| 8.4 | 2.89 | 2.90 | 3.05 | -0.05 | -0.02 | 0.01 | 1.62 | 1.73 | 2.66 | 0.22 | -0.02 | -0.02 | 1.804 | 0.556 | 47.31 | 11.7 |
| 8.5 | 2.89 | 3.17 | 2.95 | -0.08 | 0.03 | 0.04 | 1.65 | 1.76 | 2.23 | 0.26 | -0.01 | 0.05 | 1.810 | 0.520 | 44.80 | 11.4 |
| 8.6 | 3.00 | 3.31 | 3.29 | -0.15 | -0.02 | -0.05 | 1.65 | 1.84 | 2.25 | 0.25 | 0.00 | 0.03 | 1.861 | 0.514 | 44.80 | 11.9 |
| 8.7 | 3.08 | 3.06 | 3.16 | -0.15 | 0.05 | 0.02 | 1.86 | 2.17 | 2.51 | 0.16 | 0.02 | 0.03 | 1.856 | 0.588 | 51.84 | 12.7 |
| 8.8 | 3.03 | 2.73 | 2.96 | -0.03 | -0.04 | -0.06 | 1.86 | 1.98 | 2.13 | 0.15 | -0.03 | -0.03 | 1.793 | 0.555 | 49.48 | 11.6 |
| 8.9 | 2.94 | 2.80 | 3.27 | 0.03 | 0.00 | 0.04 | 1.86 | 1.82 | 2.16 | 0.24 | -0.02 | -0.02 | 1.815 | 0.536 | 48.39 | 11.6 |
| 9.0 | 3.12 | 3.09 | 3.61 | -0.02 | 0.05 | -0.02 | 2.05 | 2.02 | 2.49 | 0.38 | -0.02 | 0.03 | 1.899 | 0.576 | 52.51 | 13.1 |
| 9.1 | 2.83 | 2.64 | 3.29 | -0.26 | 0.04 | 0.01 | 1.98 | 2.10 | 2.74 | 0.35 | 0.01 | -0.02 | 1.820 | 0.624 | 57.57 | 12.8 |
| 9.2 | 2.78 | 2.54 | 3.15 | -0.31 | 0.00 | 0.04 | 1.73 | 1.67 | 2.87 | 0.24 | 0.03 | -0.01 | 1.780 | 0.587 | 54.73 | 11.9 |
| 9.3 | 2.79 | 2.59 | 2.65 | -0.35 | 0.00 | -0.03 | 1.72 | 1.62 | 2.79 | 0.13 | -0.10 | -0.02 | 1.738 | 0.587 | 55.36 | 11.5 |
| 9.4 | 2.94 | 2.76 | 2.86 | -0.17 | 0.05 | 0.00 | 1.75 | 1.51 | 2.59 | -0.01 | 0.01 | -0.01 | 1.776 | 0.548 | 52.24 | 11.3 |
| 9.5 | 2.99 | 3.03 | 3.08 | -0.01 | -0.04 | 0.01 | 1.73 | 1.56 | 2.82 | 0.09 | 0.09 | -0.02 | 1.829 | 0.557 | 53.67 | 12.1 |
| 9.6 | 2.82 | 3.09 | 2.42 | -0.12 | -0.01 | 0.03 | 1.74 | 1.56 | 2.69 | 0.20 | -0.01 | -0.08 | 1.760 | 0.568 | 55.25 | 11.7 |
| 9.7 | 3.21 | 3.22 | 2.78 | -0.19 | 0.02 | 0.06 | 1.56 | 1.81 | 2.76 | 0.19 | 0.01 | 0.03 | 1.838 | 0.555 | 54.57 | 12.4 |
| 9.8 | 3.25 | 3.12 | 2.28 | -0.17 | 0.01 | 0.01 | 2.02 | 1.96 | 3.07 | 0.11 | -0.02 | 0.02 | 1.817 | 0.647 | 64.23 | 13.4 |
| 9.9 | 3.15 | 3.34 | 2.14 | -0.13 | 0.03 | 0.10 | 1.98 | 1.96 | 2.61 | 0.21 | -0.02 | 0.02 | 1.801 | 0.606 | 60.81 | 12.7 |
| 10.0 | 3.03 | 3.08 | 2.05 | -0.28 | 0.04 | 0.03 | 1.82 | 1.99 | 2.55 | 0.09 | -0.03 | 0.07 | 1.756 | 0.603 | 61.13 | 12.2 |
| 10.1 | 3.05 | 2.97 | 2.35 | -0.14 | 0.01 | 0.02 | 2.21 | 2.24 | 2.26 | 0.12 | 0.10 | 0.02 | 1.784 | 0.627 | 64.16 | 12.5 |
| 10.2 | 3.38 | 3.41 | 2.63 | -0.28 | -0.06 | 0.03 | 2.02 | 2.10 | 2.14 | 0.12 | -0.03 | 0.02 | 1.859 | 0.561 | 58.00 | 12.5 |
| 10.3 | 3.15 | 3.28 | 2.75 | -0.34 | 0.01 | 0.00 | 2.28 | 2.59 | 2.52 | 0.09 | -0.07 | 0.08 | 1.869 | 0.658 | 68.74 | 13.8 |
| 10.4 | 3.62 | 3.38 | 2.62 | -0.25 | 0.02 | -0.04 | 2.67 | 2.88 | 2.79 | -0.14 | 0.04 | 0.04 | 1.930 | 0.720 | 75.85 | 15.3 |
| 10.5 | 3.19 | 3.05 | 2.21 | -0.20 | 0.04 | -0.06 | 2.55 | 2.57 | 2.60 | -0.04 | -0.02 | -0.04 | 1.821 | 0.707 | 75.20 | 14.0 |
| 10.6 | 2.84 | 3.02 | 2.31 | -0.06 | 0.01 | 0.03 | 2.75 | 2.79 | 2.45 | 0.06 | 0.00 | -0.02 | 1.808 | 0.737 | 79.20 | 14.2 |
| 10.7 | 3.17 | 3.03 | 2.53 | -0.11 | 0.00 | -0.03 | 2.56 | 2.81 | 2.61 | 0.11 | 0.03 | 0.04 | 1.852 | 0.719 | 77.94 | 14.4 |
| 10.8 | 2.82 | 2.62 | 2.25 | -0.33 | 0.00 | 0.02 | 2.82 | 2.88 | 2.49 | 0.09 | -0.02 | 0.01 | 1.776 | 0.769 | 84.12 | 14.5 |
| 10.9 | 3.03 | 2.44 | 2.59 | -0.25 | 0.00 | -0.01 | 2.62 | 3.01 | 2.46 | -0.09 | 0.04 | 0.03 | 1.802 | 0.748 | 82.62 | 14.4 |
| 11.0 | 2.68 | 2.55 | 2.52 | -0.07 | 0.02 | 0.05 | 3.16 | 2.73 | 2.79 | -0.09 | 0.04 | 0.00 | 1.798 | 0.806 | 89.81 | 15.1 |
| 11.1 | 2.75 | 2.56 | 2.35 | -0.20 | 0.04 | 0.02 | 2.80 | 2.92 | 2.86 | 0.07 | 0.03 | 0.04 | 1.788 | 0.801 | 90.12 | 15.1 |
| 11.2 | 2.35 | 2.48 | 2.31 | -0.21 | -0.02 | -0.04 | 2.99 | 2.86 | 2.72 | 0.02 | 0.00 | 0.08 | 1.746 | 0.818 | 92.86 | 15.0 |
| 11.3 | 2.56 | 2.43 | 2.37 | -0.21 | 0.01 | -0.01 | 2.64 | 2.71 | 2.79 | -0.04 | 0.03 | -0.03 | 1.749 | 0.776 | 88.88 | 14.3 |
| 11.4 | 2.52 | 2.52 | 2.26 | -0.23 | -0.02 | -0.05 | 2.98 | 3.04 | 2.91 | -0.17 | 0.07 | 0.02 | 1.771 | 0.840 | 97.07 | 15.5 |
| 11.5 | 2.59 | 2.51 | 2.12 | -0.22 | -0.02 | 0.01 | 2.93 | 3.07 | 3.17 | -0.16 | 0.02 | 0.04 | 1.774 | 0.861 | 100.39 | 15.9 |
| 11.6 | 2.51 | 2.21 | 2.13 | -0.04 | -0.07 | -0.06 | 3.17 | 3.21 | 3.03 | -0.11 | -0.07 | 0.04 | 1.755 | 0.893 | 105.00 | 16.3 |
| 11.7 | 2.35 | 2.22 | 1.93 | -0.09 | 0.03 | -0.09 | 2.99 | 3.07 | 2.87 | 0.00 | -0.01 | 0.01 | 1.710 | 0.870 | 103.20 | 15.6 |
| 11.8 | 2.41 | 2.03 | 1.86 | -0.13 | -0.03 | 0.01 | 3.32 | 3.27 | 2.93 | -0.11 | -0.03 | -0.04 | 1.719 | 0.923 | 110.42 | 16.6 |
| 11.9 | 2.13 | 1.83 | 1.89 | -0.11 | 0.01 | -0.01 | 3.31 | 3.27 | 3.10 | -0.07 | 0.05 | -0.01 | 1.691 | 0.954 | 115.00 | 17.0 |
| 12.0 | 2.09 | 1.63 | 1.69 | 0.05 | 0.02 | -0.06 | 3.48 | 3.25 | 2.97 | -0.12 | -0.03 | 0.04 | 1.659 | 0.974 | 118.45 | 17.3 |
| 12.1 | 1.96 | 1.86 | 1.81 | -0.11 | -0.04 | -0.07 | 3.18 | 3.01 | 2.97 | 0.01 | 0.03 | -0.03 | 1.653 | 0.924 | 113.32 | 16.2 |
| 12.2 | 2.00 | 1.91 | 1.79 | -0.16 | -0.03 | -0.03 | 3.42 | 3.19 | 2.97 | -0.02 | 0.01 | -0.03 | 1.675 | 0.953 | 117.85 | 16.9 |
| 12.3 | 1.58 | 1.63 | 1.64 | -0.20 | -0.06 | -0.04 | 3.22 | 3.41 | 2.82 | -0.20 | -0.04 | 0.01 | 1.606 | 0.981 | 122.25 | 17.1 |
| 12.4 | 1.53 | 1.35 | 1.61 | 0.06 | 0.00 | 0.04 | 3.46 | 3.42 | 3.00 | -0.22 | 0.02 | -0.08 | 1.600 | 1.029 | 129.36 | 18.1 |
| 12.5 | 1.52 | 1.28 | 1.66 | 0.08 | -0.01 | -0.04 | 3.32 | 3.20 | 3.01 | -0.09 | -0.07 | -0.07 | 1.580 | 1.005 | 127.28 | 17.6 |
| 12.6 | 1.26 | 1.19 | 1.57 | -0.05 | 0.08 | 0.00 | 3.46 | 3.19 | 3.06 | -0.07 | 0.01 | -0.01 | 1.557 | 1.040 | 132.80 | 18.3 |
| 12.7 | 1.18 | 1.31 | 1.55 | 0.10 | -0.01 | 0.04 | 3.34 | 3.21 | 3.15 | 0.00 | 0.04 | -0.07 | 1.557 | 1.038 | 133.60 | 18.3 |
| 12.8 | 0.84 | 1.06 | 1.52 | 0.00 | -0.04 | 0.02 | 3.19 | 3.36 | 3.16 | 0.13 | -0.01 | -0.03 | 1.512 | 1.070 | 138.82 | 19.0 |
| 12.9 | 1.10 | 0.81 | 1.52 | -0.24 | 0.07 | 0.04 | 2.93 | 3.29 | 3.25 | -0.04 | 0.05 | 0.01 | 1.500 | 1.052 | 137.61 | 18.6 |
| 13.0 | 0.97 | 0.65 | 1.24 | -0.07 | -0.10 | 0.01 | 3.04 | 3.23 | 3.48 | -0.01 | 0.06 | 0.00 | 1.474 | 1.103 | 145.35 | 19.7 |
| 13.1 | 0.92 | 0.44 | 0.89 | -0.17 | -0.02 | 0.01 | 3.12 | 3.08 | 3.47 | -0.03 | -0.06 | -0.02 | 1.424 | 1.131 | 150.18 | 20.5 |
| 13.2 | 1.00 | 0.57 | 0.87 | -0.03 | -0.01 | 0.01 | 3.08 | 3.04 | 3.48 | 0.05 | -0.08 | -0.02 | 1.435 | 1.115 | 149.13 | 20.0 |
| 13.3 | 0.76 | 0.23 | 0.53 | -0.18 | 0.02 | 0.00 | 3.00 | 2.70 | 3.17 | 0.02 | -0.03 | 0.05 | 1.323 | 1.116 | 150.39 | 20.5 |
| 13.4 | 0.68 | 0.37 | 0.57 | -0.25 | -0.03 | -0.01 | 3.01 | 2.77 | 3.13 | -0.06 | -0.06 | -0.01 | 1.334 | 1.113 | 151.20 | 20.4 |
| 13.5 | 0.64 | 0.27 | 0.53 | -0.25 | 0.05 | 0.05 | 2.91 | 2.58 | 3.19 | -0.11 | -0.02 | 0.03 | 1.307 | 1.108 | 151.56 | 20.4 |
| 13.6 | 0.63 | 0.25 | 0.10 | -0.13 | 0.09 | -0.03 | 2.64 | 2.49 | 3.07 | -0.15 | -0.03 | -0.03 | 1.241 | 1.101 | 151.81 | 20.5 |
| 13.7 | 0.62 | 0.39 | 0.18 | -0.13 | 0.06 | 0.06 | 3.05 | 2.41 | 2.84 | -0.20 | 0.03 | 0.02 | 1.263 | 1.094 | 151.91 | 20.2 |
| 13.8 | 0.40 | 0.29 | 0.12 | -0.04 | 0.00 | -0.01 | 2.92 | 2.44 | 2.80 | -0.07 | 0.05 | 0.01 | 1.225 | 1.109 | 155.18 | 20.7 |
| 13.9 | 0.23 | 0.25 | 0.11 | -0.12 | -0.01 | -0.02 | 2.67 | 2.22 | 2.54 | -0.08 | -0.01 | 0.04 | 1.157 | 1.069 | 150.59 | 20.1 |
| 14.0 | 0.14 | 0.23 | 0.03 | -0.14 | 0.01 | 0.00 | 2.71 | 2.34 | 2.61 | -0.20 | 0.04 | -0.01 | 1.159 | 1.102 | 156.30 | 21.1 |
| 14.1 | 0.28 | 0.22 | -0.19 | -0.05 | 0.02 | -0.01 | 2.57 | 2.17 | 2.67 | -0.13 | 0.05 | 0.05 | 1.135 | 1.088 | 155.51 | 21.0 |
| 14.2 | 0.07 | 0.04 | -0.22 | -0.08 | -0.03 | -0.04 | 2.52 | 2.05 | 2.25 | -0.20 | 0.00 | -0.03 | 1.058 | 1.074 | 154.54 | 21.6 |
| 14.3 | 0.02 | 0.17 | -0.13 | -0.06 | 0.03 | -0.02 | 2.38 | 1.99 | 2.03 | -0.20 | -0.05 | 0.01 | 1.037 | 1.029 | 149.14 | 20.4 |
| 14.4 | -0.02 | 0.11 | -0.12 | 0.05 | 0.01 | 0.05 | 2.28 | 1.81 | 2.02 | -0.20 | 0.05 | 0.01 | 1.006 | 1.011 | 147.52 | 20.2 |
| 14.5 | -0.11 | 0.24 | -0.13 | 0.08 | -0.01 | -0.04 | 2.26 | 1.96 | 1.90 | -0.13 | 0.06 | 0.05 | 1.010 | 1.009 | 148.24 | 20.1 |
| 14.6 | -0.09 | 0.20 | -0.03 | 0.01 | -0.03 | 0.02 | 2.11 | 1.90 | 1.92 | -0.12 | 0.01 | -0.01 | 1.001 | 0.988 | 146.15 | 19.6 |
| 14.7 | 0.00 | 0.19 | -0.15 | 0.04 | 0.00 | -0.01 | 2.00 | 1.80 | 1.88 | -0.13 | -0.01 | 0.05 | 0.976 | 0.970 | 144.48 | 19.4 |
| 14.8 | -0.08 | 0.08 | -0.10 | 0.07 | 0.03 | -0.03 | 1.98 | 1.73 | 1.65 | -0.11 | 0.00 | -0.03 | 0.938 | 0.954 | 143.18 | 19.6 |
| 14.9 | -0.07 | 0.13 | -0.04 | 0.04 | -0.02 | 0.01 | 1.94 | 1.63 | 1.56 | -0.09 | -0.01 | 0.00 | 0.926 | 0.924 | 139.57 | 18.8 |
| 15.0 | -0.22 | 0.15 | -0.03 | 0.04 | 0.03 | -0.02 | 1.83 | 1.64 | 1.47 | -0.08 | 0.01 | -0.02 | 0.897 | 0.917 | 139.43 | 19.2 |
| 15.1 | -0.23 | 0.09 | 0.09 | 0.01 | 0.00 | 0.04 | 1.57 | 1.52 | 1.43 | -0.07 | -0.01 | 0.02 | 0.862 | 0.873 | 133.62 | 18.5 |
| 15.5 | 0.04 | 0.19 | 0.13 | 0.10 | 0.00 | 0.01 | 1.31 | 1.35 | 1.37 | -0.04 | 0.01 | -0.01 | 0.858 | 0.783 | 123.04 | 15.6 |
| 16.0 | 0.17 | 0.26 | 0.32 | 0.08 | 0.00 | -0.01 | 1.17 | 1.22 | 1.26 | -0.06 | 0.02 | 0.01 | 0.862 | 0.704 | 114.19 | 13.0 |
| 16.5 | 0.37 | 0.28 | 0.41 | 0.02 | 0.01 | 0.00 | 1.02 | 0.94 | 1.11 | 0.00 | 0.00 | 0.00 | 0.847 | 0.603 | 100.90 | 10.3 |
| 17.0 | 0.47 | 0.48 | 0.34 | 0.04 | 0.00 | 0.01 | 0.97 | 0.89 | 1.02 | -0.01 | -0.01 | -0.01 | 0.861 | 0.557 | 95.97 | 8.8 |
| 17.5 | 0.53 | 0.60 | 0.48 | 0.03 | -0.02 | 0.00 | 1.03 | 0.91 | 0.93 | 0.00 | 0.01 | 0.01 | 0.904 | 0.530 | 93.94 | 7.4 |
| 18.0 | 0.59 | 0.69 | 0.57 | 0.02 | -0.01 | 0.01 | 0.96 | 0.83 | 0.91 | 0.00 | 0.00 | 0.00 | 0.925 | 0.487 | 88.85 | 6.2 |
| 18.5 | 0.62 | 0.73 | 0.56 | 0.04 | -0.02 | 0.00 | 0.94 | 0.85 | 0.78 | 0.00 | 0.00 | 0.00 | 0.922 | 0.464 | 87.00 | 5.7 |
| 19.0 | 0.67 | 0.74 | 0.66 | -0.01 | 0.01 | -0.01 | 0.86 | 0.88 | 0.81 | -0.01 | 0.00 | 0.00 | 0.944 | 0.450 | 86.64 | 5.2 |
| 19.5 | 0.67 | 0.72 | 0.74 | -0.01 | 0.01 | -0.01 | 0.77 | 0.82 | 0.77 | 0.00 | 0.00 | -0.01 | 0.940 | 0.418 | 82.65 | 4.5 |
| 20.0 | 0.71 | 0.76 | 0.79 | -0.02 | 0.00 | -0.01 | 0.83 | 0.79 | 0.77 | 0.00 | 0.00 | -0.01 | 0.962 | 0.414 | 84.02 | 4.3 |
| 20.5 | 0.73 | 0.79 | 0.76 | 0.00 | -0.01 | 0.01 | 0.78 | 0.76 | 0.80 | 0.01 | -0.03 | -0.01 | 0.963 | 0.406 | 84.28 | 4.1 |
| 21.0 | 0.72 | 0.81 | 0.72 | -0.04 | 0.00 | -0.01 | 0.77 | 0.73 | 0.80 | 0.01 | 0.00 | -0.01 | 0.955 | 0.401 | 85.30 | 4.1 |
| 21.5 | 0.77 | 0.84 | 0.77 | -0.01 | -0.01 | -0.01 | 0.76 | 0.76 | 0.77 | -0.04 | 0.00 | 0.01 | 0.974 | 0.392 | 85.37 | 3.8 |
| 22.0 | 0.78 | 0.86 | 0.74 | 0.01 | 0.01 | -0.01 | 0.75 | 0.80 | 0.77 | -0.03 | 0.01 | -0.01 | 0.975 | 0.395 | 88.08 | 3.9 |
| 22.5 | 0.80 | 0.87 | 0.77 | 0.01 | 0.01 | -0.01 | 0.77 | 0.74 | 0.73 | -0.02 | -0.01 | 0.01 | 0.978 | 0.382 | 87.00 | 3.6 |
| 23.0 | 0.80 | 0.85 | 0.82 | 0.02 | 0.00 | 0.00 | 0.72 | 0.76 | 0.71 | -0.02 | 0.00 | 0.00 | 0.981 | 0.372 | 86.78 | 3.4 |
| 23.5 | 0.79 | 0.80 | 0.80 | 0.02 | 0.01 | 0.00 | 0.71 | 0.73 | 0.72 | -0.01 | 0.00 | 0.01 | 0.967 | 0.373 | 88.80 | 3.5 |
| 24.0 | 0.78 | 0.85 | 0.78 | 0.01 | -0.01 | -0.01 | 0.71 | 0.66 | 0.74 | 0.00 | 0.01 | 0.00 | 0.967 | 0.363 | 88.38 | 3.3 |
| 24.5 | 0.75 | 0.82 | 0.77 | 0.02 | 0.01 | 0.00 | 0.68 | 0.63 | 0.75 | 0.00 | 0.00 | -0.01 | 0.954 | 0.361 | 89.53 | 3.4 |

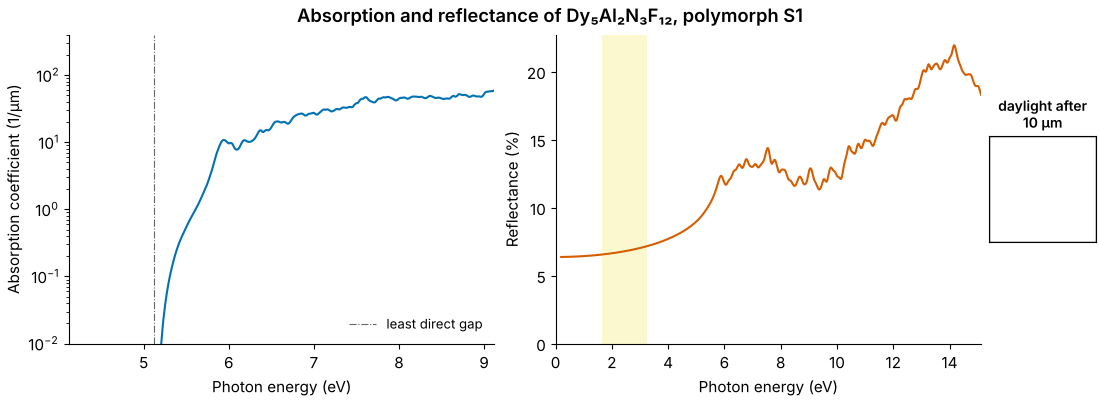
The absorption coefficient of the mean permittivity (left), and the reflectance face on as a mean over polarisations, smoothed by 0.05 eV (middle), moved up by 0.93 eV to HSE06's gap. Yellow marks the visible range. The square is the colour of daylight after 10 µm of the crystal, with no loss to reflection.

Daylight that has passed 10 µm of the crystal has the CIELAB coordinates L* 100, a* 0, b* 0, which is colourless. With no shift it has L* 100, a* 0, b* 0, which is colourless. Daylight and the eye are the CIE's standards, D65 and the observer of 1931.

These are the most prominent peaks of the mean ε₂ between bands below 15 eV, after smoothing by 0.1 eV. The shares are those of the transitions within 0.25 eV of each, by the shells on which they start and end.

| Energy (eV) | ε₂ | Largest shares |
| --- | --- | --- |
| 12.38 | 3.25 | F p → Dy d 53% |

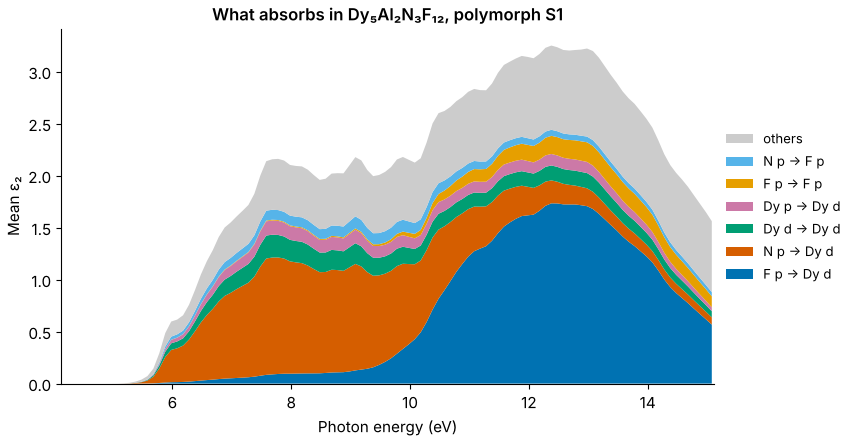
The mean ε₂, moved up by 0.93 eV to HSE06's gap, smoothed by 0.1 eV and split by the shells on which its transitions start and end. The shares are those at the coarser mesh's points, by the states' weights in the atoms' spheres.

#### Energy loss and films

A fast electron loses energy in proportion to −Im(1/ε), which peaks at a plasmon, where ε₁ passes through zero. A peak at which ε₁ stays far from zero comes from transitions between bands, and the main plasmon can lie above the range shown. Local fields, which are left out, move such peaks, and transitions above 30 eV count here only by their static part.

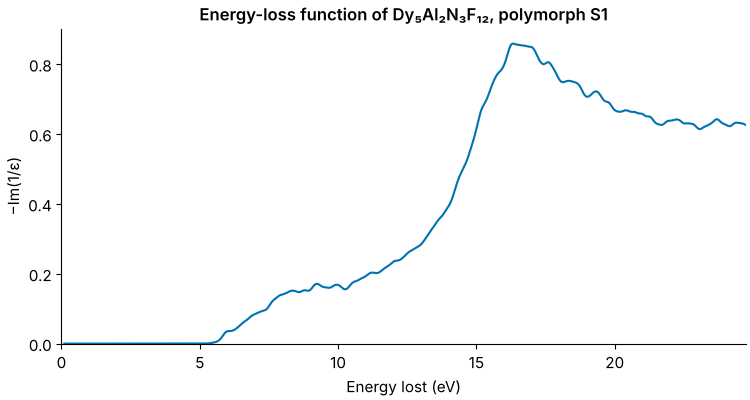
The loss function of the mean permittivity, as fast electrons would see it at small angles, moved up by 0.93 eV to HSE06's gap, smoothed by 0.1 eV.

| Peak (eV) | −Im(1/ε) | ε₁ there | ε₂ there |
| --- | --- | --- | --- |
| 16.32 | 0.86 | 0.34 | 1.06 |

A free-standing film of thickness d passes the share |(1 − r²) e^(iδ) / (1 − r² e^(2iδ))|² of the light, with r = (√ε − 1)/(√ε + 1) and δ = 2π √ε d/λ. The table gives it in %, for the mean permittivity.

| Wavelength (nm) | 50 nm | 200 nm | 1000 nm |
| --- | --- | --- | --- |
| 193 | 40.3 | 4.0 | 0.0 |
| 248 | 82.0 | 100.0 | 99.3 |
| 355 | 74.6 | 99.5 | 90.3 |
| 405 | 76.4 | 82.5 | 75.4 |
| 486 | 80.0 | 77.7 | 99.8 |
| 589 | 84.1 | 93.9 | 87.5 |
| 656 | 86.3 | 99.7 | 93.5 |
| 1064 | 93.7 | 80.2 | 93.6 |
| 1550 | 96.8 | 78.1 | 93.3 |
| 2500 | 98.7 | 86.0 | 81.7 |

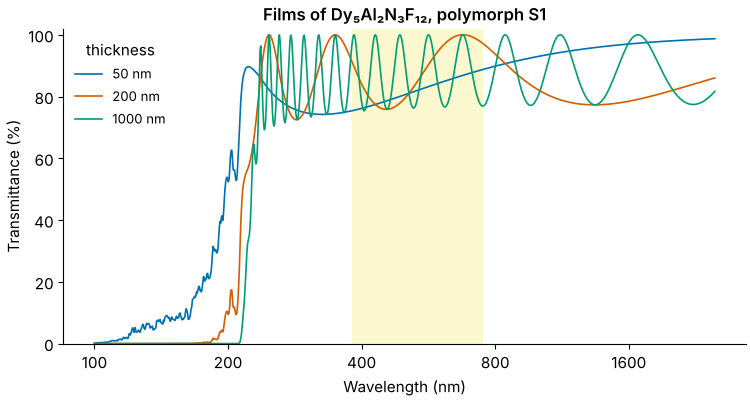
The transmittance of free-standing films of fine grains, with their interference fringes, moved up by 0.93 eV to HSE06's gap. Yellow marks the visible range.

#### Refractive index

Under the gap the principal indices are the roots of the tensor's eigenvalues, and the birefringence is the greatest less the least. The lattice's part, which lowers the index in the infrared, is left out.

| Wavelength (nm) | Least | Middle | Greatest | Mean | Birefringence |
| --- | --- | --- | --- | --- | --- |
| 248 | 1.826 | 1.863 | 1.875 | 1.855 | 0.049 |
| 355 | 1.719 | 1.750 | 1.755 | 1.741 | 0.036 |
| 405 | 1.702 | 1.731 | 1.737 | 1.724 | 0.035 |
| 486 | 1.687 | 1.714 | 1.721 | 1.707 | 0.034 |
| 589 | 1.677 | 1.702 | 1.710 | 1.696 | 0.033 |
| 656 | 1.673 | 1.698 | 1.706 | 1.692 | 0.033 |
| 1064 | 1.662 | 1.686 | 1.695 | 1.681 | 0.033 |
| 1550 | 1.659 | 1.683 | 1.691 | 1.678 | 0.032 |
| 2500 | 1.657 | 1.681 | 1.690 | 1.676 | 0.032 |
| 5000 | 1.657 | 1.680 | 1.689 | 1.675 | 0.032 |

The Abbe number is (n₅₈₉ − 1)/(n₄₈₆ − n₆₅₆) = 0.6963/0.01534 = 45. Infrared phonons and excitons, which are missing, would both lower it.

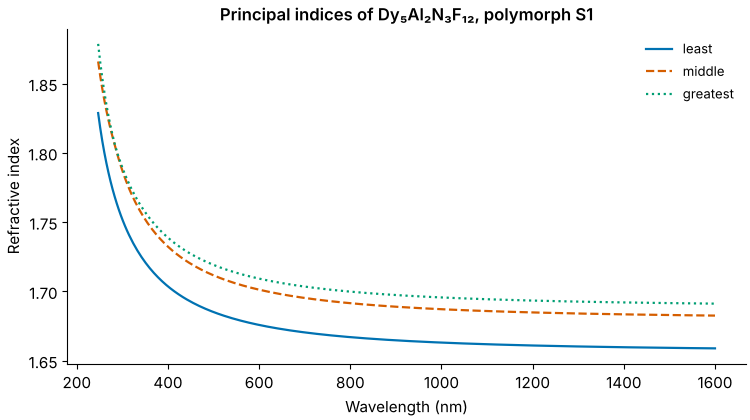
The three principal refractive indices where the crystal doesn't absorb by direct transitions, moved up by 0.93 eV to HSE06's gap. The lattice's part is left out.

Up to 3.84 eV the mean permittivity fits Sellmeier's form n² = 1.7779 + 1.0274 λ²/(λ² − 0.02278), with λ in µm, and misses by 1.1e-04 as a root mean square. From it come the group index, n − λ dn/dλ, and the dispersion of the group velocity, λ³/(2πc²) d²n/dλ². The lattice's part, which turns the dispersion negative in the infrared, is left out.

| Wavelength (nm) | Index | Group index | Dispersion (fs²/mm) |
| --- | --- | --- | --- |
| 355 | 1.741 | 1.900 | 379 |
| 405 | 1.724 | 1.835 | 287 |
| 486 | 1.707 | 1.778 | 207 |
| 589 | 1.696 | 1.742 | 155 |
| 656 | 1.692 | 1.728 | 133 |
| 1064 | 1.681 | 1.694 | 74 |
| 1550 | 1.678 | 1.684 | 49 |
| 2500 | 1.676 | 1.678 | 30 |

#### Excitons

The gap is indirect, so this is the exciton between the two band edges, and not the one that light makes directly. The band structure's run gave the edges' curvatures along x, y and z, as inverse masses in units of the free electron's: 0.535, 0.094, 0.000 for holes and 1.711, 1.753, 1.459 for electrons. Their means are 0.210 and 1.641, so the reduced mass is μ = 1/(0.210 + 1.641) = 0.540. With the electronic permittivity ε = 2.81, the hydrogen model binds an exciton by 13.606 eV × μ/ε² = 934 meV, at a radius of 0.529 Å × ε/μ = 2.7 Å. That radius is under 8 Å, the least at which the model is trusted here, so the number only says that the exciton is tightly bound.

#### Error bars

Each value was found again from the coarser mesh's spectrum, and with the gap raised by its own error bar. Its error bar is the root of the sum of the two changes' squares. That covers the sampling of the Brillouin zone alone. The last column has each value with r²SCAN+rVV10's own gap, and so shows how much it hangs on the functional. Neither covers excitons, local fields or the lattice's motion.

|  | Finer mesh | Coarser mesh | Gap raised by its error bar | ± | With no shift |
| --- | --- | --- | --- | --- | --- |
| Mean electronic permittivity after the shift | 2.805 | 2.834 | 2.805 | 0.029 | 2.962 |
| Least principal permittivity | 2.743 | 2.777 | 2.743 | 0.033 | 2.891 |
| Greatest principal permittivity | 2.851 | 2.874 | 2.851 | 0.023 | 3.011 |
| Mean index at 589 nm | 1.6963 | 1.7052 | 1.6963 | 0.0089 | 1.7507 |
| Birefringence at 589 nm without local fields | 0.0335 | 0.0302 | 0.0335 | 0.0033 | 0.0366 |
| Abbe number | 45.4 | 45.4 | 45.4 | 0.0 | 34.1 |
| Energy at which absorption first reaches 1 per µm (eV) | 5.610 | 5.587 | 5.611 | 0.023 | 4.715 |
| Absorption 0.5 eV above the least direct gap (1/µm) | 1.07 | 1.17 | 1.07 | 0.11 | 0.88 |
| Absorption 1 eV above the least direct gap (1/µm) | 8.20 | 6.76 | 8.21 | 1.44 | 6.87 |
| Reflectance at 589 nm (%) | 6.67 | 6.80 | 6.67 | 0.13 | 7.45 |

The error bar of HSE06's gaps is the 0.0007 eV between its two meshes, and covers the mesh alone.

#### Limits

The shift rests on HSE06. Another hybrid can give another gap, which the error bars don't cover.

The exciton's radius is too small for the hydrogen model, so its binding is only a rough size.

Local fields differ between the axes, so they can change the birefringence by far more than its error bar here. A self-consistent response to a field includes them, and this spectrum doesn't.

Further known sources of error: the limited number of empty bands.

## The gap against temperature of Dy5Al2N3F12 in polymorph S1

Structure: S1 (P1), 44 atoms

Atoms move even at 0 K, and that moves the band edges. The shift is found here by freezing the motion. In a supercell every phonon is given its root mean square amplitude at a temperature, with a random sign, and DFT gives the levels of that one arrangement. Each pattern of signs is calculated forward and reversed, which cancels every term that is odd in the displacements, and several patterns show how much is left of the cross terms between modes. The same signs serve at every temperature. Freezing the atoms is sound between levels that lie far more than a phonon's energy apart, and is rough for closer ones.

The levels are from VASP with r²SCAN+rVV10 at a cutoff of 500 eV. The density is summed at the one wave vector (¼, ¼, ¼) of the supercell, which can split degenerate levels a little, and the wave vectors of the band edges are added with no weight. The weighted point alone sets the Fermi level, so the occupations that VASP prints at the others mean nothing, and the edges are found by counting bands. Only differences from the same supercell at rest are used. A single edge's shift is measured from the cell's mean electrostatic potential, and only the gap's is free of that reference.

### The supercells and their phonons

A displaced supercell samples only the phonons whose waves fit it, so it should be wide in every direction. Among the multiples of the cell of its size, the roundest was taken, and a smaller one to show how much the size matters.

| Supercell | Atoms | Rows, in the cell's vectors | Lengths (Å) | Volume (Å³) |
| --- | --- | --- | --- | --- |
| Main | 132 | −1 −1 0; −2 1 0; 0 0 −1 | 10.51, 13.14, 13.30 | 1746 |
| Small | 44 | 1 0 0; 0 1 0; 0 0 1 | 5.92, 7.82, 13.30 | 582 |

The phonons come from PET-MAD, a potential learned from r²SCAN, which is the one meant here unless another is named, by displacements of 0.02 Å at DFT's lattice. Relaxed in it, the atoms moved by up to 0.47 Å, to another structure, so its curvatures were taken at DFT's own positions, where its forces reach 2.70 eV/Å. The main supercell has 393 modes besides the translations, of which 3 lie under 0.25 THz or are imaginary and are given no amplitude. Their frequencies in THz are:

```
0.93i 0.72i 0.72i 0.96 0.96 1.18 1.22 1.22 1.38 1.46 1.46 1.67 1.67 1.78 1.78 1.87
1.99 1.99 2.08 2.08 2.11 2.23 2.23 2.23 2.27 2.27 2.39 2.46 2.46 2.51 2.52 2.54
2.54 2.60 2.60 2.61 2.66 2.75 2.75 2.76 2.77 2.77 2.83 2.83 2.85 2.87 2.89 2.89
2.98 3.00 3.00 3.02 3.02 3.06 3.15 3.15 3.15 3.20 3.21 3.21 3.25 3.32 3.32 3.36
3.36 3.41 3.46 3.46 3.52 3.54 3.55 3.55 3.65 3.65 3.66 3.68 3.75 3.75 3.78 3.78
3.88 3.89 3.89 3.98 3.98 3.98 3.99 4.11 4.11 4.11 4.20 4.21 4.21 4.22 4.24 4.24
4.30 4.38 4.38 4.38 4.46 4.46 4.50 4.50 4.51 4.57 4.57 4.61 4.71 4.72 4.73 4.73
4.83 4.83 4.83 4.91 4.91 4.97 4.99 5.00 5.00 5.09 5.13 5.13 5.22 5.29 5.30 5.30
5.34 5.39 5.39 5.48 5.48 5.54 5.60 5.60 5.64 5.68 5.69 5.69 5.83 5.83 5.92 5.92
5.98 6.00 6.00 6.10 6.11 6.11 6.15 6.25 6.25 6.38 6.45 6.48 6.48 6.55 6.59 6.59
6.62 6.70 6.70 6.83 6.83 6.87 6.90 6.93 6.93 7.04 7.04 7.27 7.40 7.51 7.51 7.57
7.57 7.68 7.77 7.77 7.93 7.95 7.95 8.00 8.13 8.14 8.14 8.20 8.20 8.31 8.31 8.33
8.40 8.40 8.47 8.53 8.54 8.54 8.58 8.59 8.64 8.64 8.72 8.72 8.84 8.85 8.85 8.89
8.91 8.91 8.98 8.98 9.09 9.10 9.10 9.17 9.27 9.30 9.31 9.31 9.39 9.43 9.43 9.50
9.50 9.60 9.70 9.70 9.71 9.82 9.82 9.95 9.95 9.99 10.09 10.09 10.09 10.15 10.22 10.22
10.39 10.39 10.44 10.48 10.48 10.48 10.48 10.53 10.64 10.65 10.65 10.66 10.71 10.76 10.76 10.82
10.85 10.85 10.94 10.94 10.95 11.07 11.07 11.11 11.26 11.29 11.29 11.34 11.34 11.42 11.45 11.45
11.50 11.60 11.60 11.79 11.81 11.84 11.84 11.91 11.93 11.93 11.99 11.99 12.02 12.06 12.06 12.26
12.26 12.27 12.38 12.46 12.46 12.50 12.53 12.53 12.55 12.63 12.70 12.70 12.79 12.81 12.81 12.93
12.94 12.94 12.99 13.10 13.10 13.13 13.27 13.27 13.42 13.45 13.51 13.51 13.60 13.60 13.85 13.91
13.91 13.94 13.98 13.98 14.12 14.13 14.13 14.21 14.21 14.22 14.29 14.29 14.30 14.36 14.45 14.45
14.50 14.56 14.56 14.65 14.66 14.66 15.07 15.17 15.17 15.26 15.47 15.47 15.61 15.79 15.79 15.84
16.13 16.13 16.18 16.18 16.38 16.97 16.97 17.19 17.23 17.23 17.78 19.24 19.24 19.37 19.62 19.62
19.72 19.95 19.95 19.99 20.05 20.05 20.32 21.73 22.24 22.43 22.43 22.88 22.88 23.02 23.02 23.02
23.50 23.67 23.67 23.90 23.95 23.95 24.16 24.16 24.34
```

A mode of angular frequency ω has the mean square amplitude σ² = (ħ/2ω) coth(ħω/2kT), in coordinates weighted by the square root of the mass. Summed over the modes, that gives each element's root mean square displacement along one axis, in pm:

| T (K) | N | F | Al | Dy |
| --- | --- | --- | --- | --- |
| 0 | 5.1 | 6.5 | 4.4 | 3.0 |
| 75 | 5.4 | 7.4 | 4.7 | 3.8 |
| 150 | 5.9 | 9.0 | 5.3 | 5.0 |
| 300 | 7.0 | 12.0 | 6.7 | 6.9 |
| 600 | 9.3 | 16.7 | 9.0 | 9.7 |

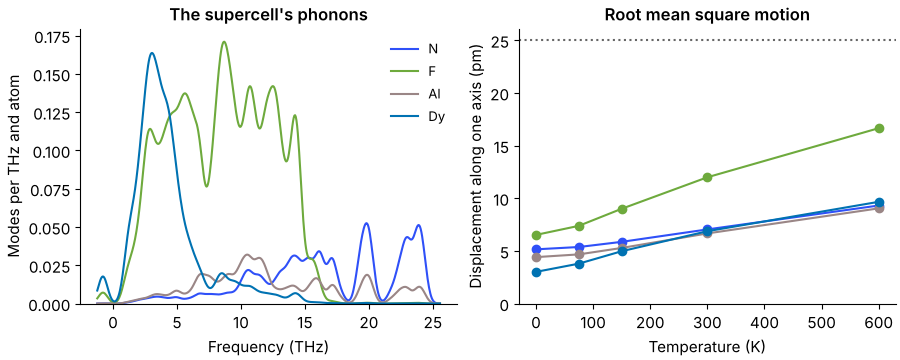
The phonons from which the supercell of 132 atoms is displaced, divided among the elements by their shares of each mode's kinetic energy (left), and each element's harmonic motion (right). Temperatures at which any element passes the dotted line aren't used.

Harmonic motion is taken as a guide only up to 25 pm, and the supercells are displaced as at 0, 300 and 600 K.

### The main supercell, of 132 atoms

At rest its 900 electrons fill 450 bands. VASP's settings, its cycles and its levels round the gap were:

```
ENCUT = 500
EDIFF = 3.96e-05
NBANDS = 569
ISMEAR = 0
SIGMA = 0.02
METAGGA = R2SCAN
LUSE_VDW = True
BPARAM = 11.95
CPARAM = 0.0093
ISYM = -1
```

```
       N       E                     dE             d eps       ncg     rms          rms(c)
DAV:   1    -0.187996722687E+04   -0.18800E+04   -0.28094E+01  4600   0.160E+01    0.942E+00
DAV:   2    -0.187991447427E+04    0.52753E-01   -0.35033E+00  4920   0.501E+00    0.730E+00
DAV:   3    -0.187990539595E+04    0.90783E-02   -0.10771E+00  5010   0.295E+00    0.348E+00
DAV:   4    -0.187987564745E+04    0.29748E-01   -0.47671E-01  4970   0.199E+00    0.157E+00
DAV:   5    -0.187986658474E+04    0.90627E-02   -0.38093E-02  4940   0.555E-01    0.438E-01
DAV:   6    -0.187986726243E+04   -0.67769E-03   -0.10192E-02  5000   0.236E-01    0.233E-01
DAV:   7    -0.187986729703E+04   -0.34604E-04   -0.85263E-04  4250   0.650E-02    0.149E-01
DAV:   8    -0.187986705233E+04    0.24470E-03   -0.36363E-04  4230   0.737E-02    0.589E-02
DAV:   9    -0.187986697341E+04    0.78925E-04   -0.33780E-04  4370   0.532E-02    0.329E-02
DAV:  10    -0.187986693238E+04    0.41027E-04   -0.88208E-05  2770   0.253E-02    0.277E-02
DAV:  11    -0.187986694849E+04   -0.16113E-04   -0.22232E-05  2330   0.167E-02    0.152E-02
DAV:  12    -0.187986695677E+04   -0.82726E-05   -0.26901E-05  2390   0.206E-02
   1 F= -.18798670E+04 E0= -.18798670E+04  d E =-.364089E-39
```

```
 k-point     2 :       0.0000    0.0000   -0.5000
  band No.  band energies     occupation
    445       2.6316      2.00000
    446       2.6316      2.00000
    447       2.6364      2.00000
    448       2.6364      2.00000
    449       2.7389      2.00000
    450       2.7991      2.00000
    451       7.1881      0.00000
    452       7.5388      0.00000
    453       7.5944      0.00000
    454       7.6633      0.00000
    455       7.6711      0.00000
    456       7.6711      0.00000
 k-point     3 :       0.0000    0.0000    0.0000
  band No.  band energies     occupation
    445       2.6316      2.00000
    446       2.6317      2.00000
    447       2.6367      2.00000
    448       2.6367      2.00000
    449       2.7399      2.00000
    450       2.7990      2.00000
    451       6.9939      0.00000
    452       7.5582      0.00000
    453       7.6628      0.00000
    454       7.6628      0.00000
    455       7.6908      0.00000
    456       7.6908      0.00000
```

In the supercell's zone the valence edge lies at (0, 0, −0.5), and the conduction edge at Γ. The gap at rest is 6.9939 − 2.7991 = 4.1948 eV, the energy is −1879.8670 eV, and the root mean square force 0.009 eV/Å.

Vibrations mix levels that are closer than a phonon's energy, which here reaches 101 meV. So each edge is followed as the mean of a group of levels, cut off at the widest spacing that starts within 100 meV of the edge and ends beyond 35 meV. That is the mean of 2 levels within 0.060 eV for the valence edge, at 2.7690 eV, and one level for the conduction edge, at 6.9939 eV. Their separation at rest is 4.2249 eV, and its change is taken as the gap's shift.

#### Main supercell at 0 K

Pattern 1, forward: 12 cycles, energy −1875.8923 eV, root mean square force 0.601 eV/Å.

```
 k-point     2 :       0.0000    0.0000   -0.5000
  band No.  band energies     occupation
    445       2.6638      2.00000
    446       2.7336      2.00000
    447       2.7825      2.00000
    448       2.8373      2.00000
    449       2.8714      2.00000
    450       3.0401      2.00000
    451       7.1396      0.00000
    452       7.3373      0.00000
    453       7.4858      0.00000
    454       7.5182      0.00000
    455       7.5286      0.00000
    456       7.6172      0.00000
 k-point     3 :       0.0000    0.0000    0.0000
  band No.  band energies     occupation
    445       2.6633      2.00000
    446       2.7335      2.00000
    447       2.7832      2.00000
    448       2.8377      2.00000
    449       2.8719      2.00000
    450       3.0406      2.00000
    451       6.9182      0.00000
    452       7.4758      0.00000
    453       7.4855      0.00000
    454       7.5005      0.00000
    455       7.5763      0.00000
    456       7.6074      0.00000
```

Pattern 1, reversed: 12 cycles, energy −1875.8200 eV, root mean square force 0.614 eV/Å.

```
 k-point     2 :       0.0000    0.0000   -0.5000
  band No.  band energies     occupation
    445       2.4553      2.00000
    446       2.5539      2.00000
    447       2.6104      2.00000
    448       2.6891      2.00000
    449       2.7435      2.00000
    450       2.9203      2.00000
    451       7.0274      0.00000
    452       7.3132      0.00000
    453       7.4413      0.00000
    454       7.4469      0.00000
    455       7.5190      0.00000
    456       7.5662      0.00000
 k-point     3 :       0.0000    0.0000    0.0000
  band No.  band energies     occupation
    445       2.4549      2.00000
    446       2.5541      2.00000
    447       2.6101      2.00000
    448       2.6894      2.00000
    449       2.7435      2.00000
    450       2.9204      2.00000
    451       6.8560      0.00000
    452       7.3840      0.00000
    453       7.4328      0.00000
    454       7.4586      0.00000
    455       7.5327      0.00000
    456       7.5781      0.00000
```

Pattern 2, forward: 12 cycles, energy −1875.9378 eV, root mean square force 0.634 eV/Å.

```
 k-point     2 :       0.0000    0.0000   -0.5000
  band No.  band energies     occupation
    445       2.6107      2.00000
    446       2.7100      2.00000
    447       2.7307      2.00000
    448       2.7914      2.00000
    449       2.9348      2.00000
    450       3.0418      2.00000
    451       7.1432      0.00000
    452       7.3465      0.00000
    453       7.3728      0.00000
    454       7.4896      0.00000
    455       7.5156      0.00000
    456       7.5355      0.00000
 k-point     3 :       0.0000    0.0000    0.0000
  band No.  band energies     occupation
    445       2.6098      2.00000
    446       2.7110      2.00000
    447       2.7304      2.00000
    448       2.7917      2.00000
    449       2.9346      2.00000
    450       3.0423      2.00000
    451       6.9344      0.00000
    452       7.3643      0.00000
    453       7.4192      0.00000
    454       7.4835      0.00000
    455       7.5270      0.00000
    456       7.5559      0.00000
```

Pattern 2, reversed: 12 cycles, energy −1875.9396 eV, root mean square force 0.622 eV/Å.

```
 k-point     2 :       0.0000    0.0000   -0.5000
  band No.  band energies     occupation
    445       2.5041      2.00000
    446       2.5694      2.00000
    447       2.6134      2.00000
    448       2.7116      2.00000
    449       2.7247      2.00000
    450       2.8249      2.00000
    451       7.0194      0.00000
    452       7.1662      0.00000
    453       7.3004      0.00000
    454       7.5215      0.00000
    455       7.5746      0.00000
    456       7.6418      0.00000
 k-point     3 :       0.0000    0.0000    0.0000
  band No.  band energies     occupation
    445       2.5046      2.00000
    446       2.5689      2.00000
    447       2.6139      2.00000
    448       2.7122      2.00000
    449       2.7249      2.00000
    450       2.8250      2.00000
    451       6.8780      0.00000
    452       7.1596      0.00000
    453       7.2865      0.00000
    454       7.5575      0.00000
    455       7.6107      0.00000
    456       7.6522      0.00000
```

Pattern 3, forward: 12 cycles, energy −1875.9228 eV, root mean square force 0.596 eV/Å.

```
 k-point     2 :       0.0000    0.0000   -0.5000
  band No.  band energies     occupation
    445       2.5031      2.00000
    446       2.5387      2.00000
    447       2.5908      2.00000
    448       2.6840      2.00000
    449       2.7328      2.00000
    450       2.8584      2.00000
    451       7.0110      0.00000
    452       7.3567      0.00000
    453       7.3859      0.00000
    454       7.4831      0.00000
    455       7.5147      0.00000
    456       7.5454      0.00000
 k-point     3 :       0.0000    0.0000    0.0000
  band No.  band energies     occupation
    445       2.5032      2.00000
    446       2.5381      2.00000
    447       2.5906      2.00000
    448       2.6847      2.00000
    449       2.7327      2.00000
    450       2.8590      2.00000
    451       6.8522      0.00000
    452       7.3528      0.00000
    453       7.4332      0.00000
    454       7.4649      0.00000
    455       7.5424      0.00000
    456       7.5735      0.00000
```

Pattern 3, reversed: 12 cycles, energy −1875.7644 eV, root mean square force 0.666 eV/Å.

```
 k-point     2 :       0.0000    0.0000   -0.5000
  band No.  band energies     occupation
    445       2.6360      2.00000
    446       2.7495      2.00000
    447       2.8283      2.00000
    448       2.8672      2.00000
    449       2.9508      2.00000
    450       3.1193      2.00000
    451       7.1334      0.00000
    452       7.3320      0.00000
    453       7.3620      0.00000
    454       7.4888      0.00000
    455       7.5115      0.00000
    456       7.5635      0.00000
 k-point     3 :       0.0000    0.0000    0.0000
  band No.  band energies     occupation
    445       2.6357      2.00000
    446       2.7494      2.00000
    447       2.8286      2.00000
    448       2.8668      2.00000
    449       2.9512      2.00000
    450       3.1198      2.00000
    451       6.9247      0.00000
    452       7.3316      0.00000
    453       7.4636      0.00000
    454       7.4983      0.00000
    455       7.5381      0.00000
    456       7.5635      0.00000
```

| Pattern | Separation, forward (eV) | Reversed (eV) | Their mean (eV) | Less that at rest (meV) | Valence edge's shift (meV) | Conduction edge's shift (meV) |
| --- | --- | --- | --- | --- | --- | --- |
| 1 | 3.9624 | 4.0241 | 3.9933 | −231.6 | +124.8 | −106.8 |
| 2 | 3.9461 | 4.1032 | 4.0247 | −200.2 | +112.5 | −87.7 |
| 3 | 4.0566 | 3.8896 | 3.9731 | −251.8 | +146.3 | −105.5 |

The mean shift of the gap is −227.9 meV, with a standard error of 15.0 meV over the 3 patterns.

#### Main supercell at 300 K

Pattern 1, forward: 12 cycles, energy −1872.7823 eV, root mean square force 0.686 eV/Å.

```
 k-point     2 :       0.0000    0.0000   -0.5000
  band No.  band energies     occupation
    445       2.7344      2.00000
    446       2.8164      2.00000
    447       2.8553      2.00000
    448       2.9087      2.00000
    449       2.9588      2.00000
    450       3.1732      2.00000
    451       7.0296      0.00000
    452       7.1100      0.00000
    453       7.2719      0.00000
    454       7.3306      0.00000
    455       7.4274      0.00000
    456       7.4836      0.00000
 k-point     3 :       0.0000    0.0000    0.0000
  band No.  band energies     occupation
    445       2.7341      2.00000
    446       2.8165      2.00000
    447       2.8558      2.00000
    448       2.9089      2.00000
    449       2.9592      2.00000
    450       3.1736      2.00000
    451       6.7970      0.00000
    452       7.2175      0.00000
    453       7.2924      0.00000
    454       7.4032      0.00000
    455       7.4396      0.00000
    456       7.4754      0.00000
```

Pattern 1, reversed: 12 cycles, energy −1872.4808 eV, root mean square force 0.722 eV/Å.

```
 k-point     2 :       0.0000    0.0000   -0.5000
  band No.  band energies     occupation
    445       2.5001      2.00000
    446       2.5352      2.00000
    447       2.6053      2.00000
    448       2.6957      2.00000
    449       2.7412      2.00000
    450       2.9423      2.00000
    451       6.8759      0.00000
    452       7.1057      0.00000
    453       7.3066      0.00000
    454       7.3280      0.00000
    455       7.3698      0.00000
    456       7.4640      0.00000
 k-point     3 :       0.0000    0.0000    0.0000
  band No.  band energies     occupation
    445       2.4990      2.00000
    446       2.5358      2.00000
    447       2.6047      2.00000
    448       2.6963      2.00000
    449       2.7413      2.00000
    450       2.9423      2.00000
    451       6.7041      0.00000
    452       7.1885      0.00000
    453       7.3096      0.00000
    454       7.3485      0.00000
    455       7.4046      0.00000
    456       7.4663      0.00000
```

Pattern 2, forward: 12 cycles, energy −1872.9716 eV, root mean square force 0.734 eV/Å.

```
 k-point     2 :       0.0000    0.0000   -0.5000
  band No.  band energies     occupation
    445       2.6193      2.00000
    446       2.7271      2.00000
    447       2.7743      2.00000
    448       2.8522      2.00000
    449       2.9914      2.00000
    450       3.0784      2.00000
    451       7.0832      0.00000
    452       7.2350      0.00000
    453       7.3057      0.00000
    454       7.3851      0.00000
    455       7.4428      0.00000
    456       7.4772      0.00000
 k-point     3 :       0.0000    0.0000    0.0000
  band No.  band energies     occupation
    445       2.6184      2.00000
    446       2.7282      2.00000
    447       2.7740      2.00000
    448       2.8525      2.00000
    449       2.9908      2.00000
    450       3.0790      2.00000
    451       6.8705      0.00000
    452       7.2824      0.00000
    453       7.3083      0.00000
    454       7.4042      0.00000
    455       7.4454      0.00000
    456       7.4831      0.00000
```

Pattern 2, reversed: 12 cycles, energy −1872.9093 eV, root mean square force 0.728 eV/Å.

```
 k-point     2 :       0.0000    0.0000   -0.5000
  band No.  band energies     occupation
    445       2.4843      2.00000
    446       2.5565      2.00000
    447       2.6149      2.00000
    448       2.7026      2.00000
    449       2.7611      2.00000
    450       2.8462      2.00000
    451       6.9257      0.00000
    452       7.0708      0.00000
    453       7.2273      0.00000
    454       7.4258      0.00000
    455       7.4781      0.00000
    456       7.5598      0.00000
 k-point     3 :       0.0000    0.0000    0.0000
  band No.  band energies     occupation
    445       2.4846      2.00000
    446       2.5569      2.00000
    447       2.6149      2.00000
    448       2.7034      2.00000
    449       2.7610      2.00000
    450       2.8462      2.00000
    451       6.7872      0.00000
    452       7.0696      0.00000
    453       7.2229      0.00000
    454       7.4526      0.00000
    455       7.5058      0.00000
    456       7.5574      0.00000
```

Pattern 3, forward: 12 cycles, energy −1872.8208 eV, root mean square force 0.697 eV/Å.

```
 k-point     2 :       0.0000    0.0000   -0.5000
  band No.  band energies     occupation
    445       2.5818      2.00000
    446       2.6388      2.00000
    447       2.6719      2.00000
    448       2.7450      2.00000
    449       2.8234      2.00000
    450       2.9077      2.00000
    451       6.9216      0.00000
    452       7.2789      0.00000
    453       7.3241      0.00000
    454       7.4167      0.00000
    455       7.4625      0.00000
    456       7.4914      0.00000
 k-point     3 :       0.0000    0.0000    0.0000
  band No.  band energies     occupation
    445       2.5818      2.00000
    446       2.6382      2.00000
    447       2.6721      2.00000
    448       2.7452      2.00000
    449       2.8232      2.00000
    450       2.9085      2.00000
    451       6.7575      0.00000
    452       7.3281      0.00000
    453       7.3894      0.00000
    454       7.3943      0.00000
    455       7.4521      0.00000
    456       7.5094      0.00000
```

Pattern 3, reversed: 12 cycles, energy −1872.6017 eV, root mean square force 0.776 eV/Å.

```
 k-point     2 :       0.0000    0.0000   -0.5000
  band No.  band energies     occupation
    445       2.6237      2.00000
    446       2.7453      2.00000
    447       2.8231      2.00000
    448       2.8708      2.00000
    449       2.9469      2.00000
    450       3.1085      2.00000
    451       6.9425      0.00000
    452       7.1067      0.00000
    453       7.3091      0.00000
    454       7.3951      0.00000
    455       7.4355      0.00000
    456       7.4634      0.00000
 k-point     3 :       0.0000    0.0000    0.0000
  band No.  band energies     occupation
    445       2.6235      2.00000
    446       2.7451      2.00000
    447       2.8235      2.00000
    448       2.8703      2.00000
    449       2.9470      2.00000
    450       3.1091      2.00000
    451       6.7665      0.00000
    452       7.1818      0.00000
    453       7.3028      0.00000
    454       7.3834      0.00000
    455       7.4488      0.00000
    456       7.4846      0.00000
```

| Pattern | Separation, forward (eV) | Reversed (eV) | Their mean (eV) | Less that at rest (meV) | Valence edge's shift (meV) | Conduction edge's shift (meV) |
| --- | --- | --- | --- | --- | --- | --- |
| 1 | 3.7310 | 3.8624 | 3.7967 | −428.2 | +184.9 | −243.3 |
| 2 | 3.8356 | 3.9836 | 3.9096 | −315.3 | +150.3 | −165.0 |
| 3 | 3.8920 | 3.7388 | 3.8154 | −409.5 | +177.6 | −231.9 |

The mean shift of the gap is −384.4 meV, with a standard error of 34.9 meV over the 3 patterns.

#### Main supercell at 600 K

Pattern 1, forward: 12 cycles, energy −1867.3679 eV, root mean square force 0.868 eV/Å.

```
 k-point     2 :       0.0000    0.0000   -0.5000
  band No.  band energies     occupation
    445       2.8288      2.00000
    446       2.9062      2.00000
    447       2.9514      2.00000
    448       2.9900      2.00000
    449       3.0935      2.00000
    450       3.3448      2.00000
    451       6.7977      0.00000
    452       6.8478      0.00000
    453       7.0398      0.00000
    454       7.1390      0.00000
    455       7.2325      0.00000
    456       7.3423      0.00000
 k-point     3 :       0.0000    0.0000    0.0000
  band No.  band energies     occupation
    445       2.8286      2.00000
    446       2.9063      2.00000
    447       2.9518      2.00000
    448       2.9901      2.00000
    449       3.0937      2.00000
    450       3.3451      2.00000
    451       6.6032      0.00000
    452       6.9065      0.00000
    453       7.0696      0.00000
    454       7.2207      0.00000
    455       7.2411      0.00000
    456       7.3408      0.00000
```

Pattern 1, reversed: 12 cycles, energy −1866.6119 eV, root mean square force 0.938 eV/Å.

```
 k-point     2 :       0.0000    0.0000   -0.5000
  band No.  band energies     occupation
    445       2.5323      2.00000
    446       2.5742      2.00000
    447       2.5985      2.00000
    448       2.7532      2.00000
    449       2.7942      2.00000
    450       3.0209      2.00000
    451       6.7053      0.00000
    452       6.8747      0.00000
    453       7.0920      0.00000
    454       7.1643      0.00000
    455       7.1761      0.00000
    456       7.3464      0.00000
 k-point     3 :       0.0000    0.0000    0.0000
  band No.  band energies     occupation
    445       2.5320      2.00000
    446       2.5738      2.00000
    447       2.5978      2.00000
    448       2.7536      2.00000
    449       2.7945      2.00000
    450       3.0208      2.00000
    451       6.5242      0.00000
    452       6.9836      0.00000
    453       7.1186      0.00000
    454       7.1687      0.00000
    455       7.1980      0.00000
    456       7.3232      0.00000
```

Pattern 2, forward: 12 cycles, energy −1867.7164 eV, root mean square force 0.936 eV/Å.

```
 k-point     2 :       0.0000    0.0000   -0.5000
  band No.  band energies     occupation
    445       2.6514      2.00000
    446       2.7751      2.00000
    447       2.8358      2.00000
    448       2.9418      2.00000
    449       3.0953      2.00000
    450       3.1722      2.00000
    451       6.9778      0.00000
    452       7.0919      0.00000
    453       7.1943      0.00000
    454       7.2318      0.00000
    455       7.3455      0.00000
    456       7.3642      0.00000
 k-point     3 :       0.0000    0.0000    0.0000
  band No.  band energies     occupation
    445       2.6504      2.00000
    446       2.7759      2.00000
    447       2.8356      2.00000
    448       2.9421      2.00000
    449       3.0944      2.00000
    450       3.1729      2.00000
    451       6.7633      0.00000
    452       7.1348      0.00000
    453       7.1873      0.00000
    454       7.2849      0.00000
    455       7.3392      0.00000
    456       7.3845      0.00000
```

Pattern 2, reversed: 12 cycles, energy −1867.4789 eV, root mean square force 0.941 eV/Å.

```
 k-point     2 :       0.0000    0.0000   -0.5000
  band No.  band energies     occupation
    445       2.4809      2.00000
    446       2.5671      2.00000
    447       2.6388      2.00000
    448       2.7125      2.00000
    449       2.8206      2.00000
    450       2.9047      2.00000
    451       6.7857      0.00000
    452       6.8976      0.00000
    453       7.0928      0.00000
    454       7.2866      0.00000
    455       7.2912      0.00000
    456       7.4240      0.00000
 k-point     3 :       0.0000    0.0000    0.0000
  band No.  band energies     occupation
    445       2.4811      2.00000
    446       2.5680      2.00000
    447       2.6384      2.00000
    448       2.7132      2.00000
    449       2.8207      2.00000
    450       2.9046      2.00000
    451       6.6591      0.00000
    452       6.8960      0.00000
    453       7.0859      0.00000
    454       7.2658      0.00000
    455       7.3775      0.00000
    456       7.4254      0.00000
```

Pattern 3, forward: 12 cycles, energy −1867.2415 eV, root mean square force 0.900 eV/Å.

```
 k-point     2 :       0.0000    0.0000   -0.5000
  band No.  band energies     occupation
    445       2.6556      2.00000
    446       2.7158      2.00000
    447       2.7433      2.00000
    448       2.8038      2.00000
    449       2.9047      2.00000
    450       2.9774      2.00000
    451       6.7518      0.00000
    452       7.1075      0.00000
    453       7.1804      0.00000
    454       7.2920      0.00000
    455       7.3432      0.00000
    456       7.4062      0.00000
 k-point     3 :       0.0000    0.0000    0.0000
  band No.  band energies     occupation
    445       2.6556      2.00000
    446       2.7164      2.00000
    447       2.7427      2.00000
    448       2.8036      2.00000
    449       2.9045      2.00000
    450       2.9780      2.00000
    451       6.5973      0.00000
    452       7.1830      0.00000
    453       7.2405      0.00000
    454       7.2800      0.00000
    455       7.3298      0.00000
    456       7.3957      0.00000
```

Pattern 3, reversed: 12 cycles, energy −1866.7499 eV, root mean square force 1.017 eV/Å.

```
 k-point     2 :       0.0000    0.0000   -0.5000
  band No.  band energies     occupation
    445       2.6694      2.00000
    446       2.7949      2.00000
    447       2.8841      2.00000
    448       2.9420      2.00000
    449       3.0105      2.00000
    450       3.1929      2.00000
    451       6.7094      0.00000
    452       6.8991      0.00000
    453       7.1430      0.00000
    454       7.2310      0.00000
    455       7.3092      0.00000
    456       7.3283      0.00000
 k-point     3 :       0.0000    0.0000    0.0000
  band No.  band energies     occupation
    445       2.6692      2.00000
    446       2.7945      2.00000
    447       2.8845      2.00000
    448       2.9415      2.00000
    449       3.0104      2.00000
    450       3.1935      2.00000
    451       6.5697      0.00000
    452       6.9487      0.00000
    453       7.1418      0.00000
    454       7.2005      0.00000
    455       7.3392      0.00000
    456       7.3551      0.00000
```

| Pattern | Separation, forward (eV) | Reversed (eV) | Their mean (eV) | Less that at rest (meV) | Valence edge's shift (meV) | Conduction edge's shift (meV) |
| --- | --- | --- | --- | --- | --- | --- |
| 1 | 3.3841 | 3.6167 | 3.5004 | −724.5 | +294.3 | −430.2 |
| 2 | 3.6296 | 3.7964 | 3.7130 | −511.9 | +229.2 | −282.7 |
| 3 | 3.6562 | 3.4680 | 3.5621 | −662.8 | +252.4 | −410.4 |

The mean shift of the gap is −633.1 meV, with a standard error of 63.2 meV over the 3 patterns.

### The small supercell, of 44 atoms

At rest its 300 electrons fill 150 bands. VASP's settings, its cycles and its levels round the gap were:

```
ENCUT = 500
EDIFF = 1.3199999999999999e-05
NBANDS = 190
ISMEAR = 0
SIGMA = 0.02
METAGGA = R2SCAN
LUSE_VDW = True
BPARAM = 11.95
CPARAM = 0.0093
ISYM = -1
```

```
       N       E                     dE             d eps       ncg     rms          rms(c)
DAV:   1    -0.626622889167E+03   -0.62662E+03   -0.92795E+00  1620   0.158E+01    0.550E+00
DAV:   2    -0.626600340483E+03    0.22549E-01   -0.11096E+00  1710   0.460E+00    0.431E+00
DAV:   3    -0.626587049120E+03    0.13291E-01   -0.22016E-01  1800   0.225E+00    0.228E+00
DAV:   4    -0.626584346447E+03    0.27027E-02   -0.93944E-02  1710   0.169E+00    0.822E-01
DAV:   5    -0.626579085263E+03    0.52612E-02   -0.16505E-02  1740   0.689E-01    0.249E-01
DAV:   6    -0.626579627891E+03   -0.54263E-03   -0.53095E-03  1665   0.339E-01    0.160E-01
DAV:   7    -0.626579539196E+03    0.88696E-04   -0.35962E-04  1575   0.105E-01    0.996E-02
DAV:   8    -0.626579378471E+03    0.16072E-03   -0.33858E-04  1665   0.136E-01    0.382E-02
DAV:   9    -0.626579322192E+03    0.56279E-04   -0.18669E-04  1710   0.916E-02    0.204E-02
DAV:  10    -0.626579306120E+03    0.16072E-04   -0.10150E-04  1320   0.514E-02    0.200E-02
DAV:  11    -0.626579309741E+03   -0.36207E-05   -0.58806E-06   855   0.114E-02    0.134E-02
DAV:  12    -0.626579313123E+03   -0.33814E-05   -0.43137E-06   855   0.151E-02
   1 F= -.62657931E+03 E0= -.62657931E+03  d E =-.957254E-16
```

```
 k-point     2 :       0.0000    0.0000   -0.5000
  band No.  band energies     occupation
    145       2.0040      2.00000
    146       2.0914      2.00000
    147       2.3313      2.00000
    148       2.4610      2.00000
    149       2.7419      2.00000
    150       2.8018      2.00000
    151       7.1881      0.00000
    152       7.5377      0.00000
    153       7.5944      0.00000
    154       7.6632      0.00000
    155       7.8514      0.00000
    156       7.8889      0.00000
 k-point     3 :       0.0000    0.0000    0.0000
  band No.  band energies     occupation
    145       2.0039      2.00000
    146       2.0916      2.00000
    147       2.3304      2.00000
    148       2.4604      2.00000
    149       2.7428      2.00000
    150       2.8017      2.00000
    151       6.9938      0.00000
    152       7.5585      0.00000
    153       7.7074      0.00000
    154       7.7276      0.00000
    155       7.8402      0.00000
    156       7.8804      0.00000
```

In the supercell's zone the valence edge lies at (0, 0, −0.5), and the conduction edge at Γ. The gap at rest is 6.9938 − 2.8018 = 4.1920 eV, the energy is −626.5793 eV, and the root mean square force 0.014 eV/Å.

Vibrations mix levels that are closer than a phonon's energy, which here reaches 101 meV. So each edge is followed as the mean of a group of levels, cut off at the widest spacing that starts within 100 meV of the edge and ends beyond 35 meV. That is the mean of 2 levels within 0.060 eV for the valence edge, at 2.7718 eV, and one level for the conduction edge, at 6.9938 eV. Their separation at rest is 4.2220 eV, and its change is taken as the gap's shift.

#### Small supercell at 300 K

Pattern 1, forward: 12 cycles, energy −624.2350 eV, root mean square force 0.698 eV/Å.

```
 k-point     2 :       0.0000    0.0000   -0.5000
  band No.  band energies     occupation
    145       1.7951      2.00000
    146       1.9154      2.00000
    147       2.1446      2.00000
    148       2.3200      2.00000
    149       2.5620      2.00000
    150       2.6713      2.00000
    151       6.9161      0.00000
    152       7.3184      0.00000
    153       7.3825      0.00000
    154       7.5686      0.00000
    155       7.6641      0.00000
    156       7.7582      0.00000
 k-point     3 :       0.0000    0.0000    0.0000
  band No.  band energies     occupation
    145       1.7948      2.00000
    146       1.9165      2.00000
    147       2.1435      2.00000
    148       2.3193      2.00000
    149       2.5621      2.00000
    150       2.6718      2.00000
    151       6.7606      0.00000
    152       7.3227      0.00000
    153       7.4592      0.00000
    154       7.6171      0.00000
    155       7.6951      0.00000
    156       7.7841      0.00000
```

Pattern 1, reversed: 12 cycles, energy −624.2165 eV, root mean square force 0.715 eV/Å.

```
 k-point     2 :       0.0000    0.0000   -0.5000
  band No.  band energies     occupation
    145       2.3305      2.00000
    146       2.3557      2.00000
    147       2.6779      2.00000
    148       2.6986      2.00000
    149       3.0165      2.00000
    150       3.1004      2.00000
    151       7.2271      0.00000
    152       7.2826      0.00000
    153       7.3551      0.00000
    154       7.5255      0.00000
    155       7.6935      0.00000
    156       7.7442      0.00000
 k-point     3 :       0.0000    0.0000    0.0000
  band No.  band energies     occupation
    145       2.3312      2.00000
    146       2.3566      2.00000
    147       2.6786      2.00000
    148       2.6982      2.00000
    149       3.0151      2.00000
    150       3.1021      2.00000
    151       6.9343      0.00000
    152       7.3249      0.00000
    153       7.5542      0.00000
    154       7.6067      0.00000
    155       7.6886      0.00000
    156       7.7426      0.00000
```

Pattern 2, forward: 12 cycles, energy −624.4580 eV, root mean square force 0.681 eV/Å.

```
 k-point     2 :       0.0000    0.0000   -0.5000
  band No.  band energies     occupation
    145       1.6439      2.00000
    146       1.8443      2.00000
    147       1.9298      2.00000
    148       2.3956      2.00000
    149       2.5596      2.00000
    150       2.6711      1.69379
    151       6.7885      0.00000
    152       7.3829      0.00000
    153       7.5012      0.00000
    154       7.6518      0.00000
    155       7.7390      0.00000
    156       7.8425      0.00000
 k-point     3 :       0.0000    0.0000    0.0000
  band No.  band energies     occupation
    145       1.6472      2.00000
    146       1.8438      2.00000
    147       1.9293      2.00000
    148       2.3957      2.00000
    149       2.5600      2.00000
    150       2.6714      1.68362
    151       6.6849      0.00000
    152       7.3827      0.00000
    153       7.5774      0.00000
    154       7.6431      0.00000
    155       7.7851      0.00000
    156       7.8286      0.00000
```

Pattern 2, reversed: 12 cycles, energy −624.3503 eV, root mean square force 0.735 eV/Å.

```
 k-point     2 :       0.0000    0.0000   -0.5000
  band No.  band energies     occupation
    145       2.4193      2.00000
    146       2.4751      2.00000
    147       2.5526      2.00000
    148       2.9330      2.00000
    149       3.1326      2.00000
    150       3.2868      1.06657
    151       7.1424      0.00000
    152       7.1772      0.00000
    153       7.5019      0.00000
    154       7.5854      0.00000
    155       7.6957      0.00000
    156       7.8119      0.00000
 k-point     3 :       0.0000    0.0000    0.0000
  band No.  band energies     occupation
    145       2.4209      2.00000
    146       2.4754      2.00000
    147       2.5523      2.00000
    148       2.9322      2.00000
    149       3.1322      2.00000
    150       3.2876      1.02195
    151       6.8727      0.00000
    152       7.3525      0.00000
    153       7.4936      0.00000
    154       7.6879      0.00000
    155       7.7034      0.00000
    156       7.8157      0.00000
```

| Pattern | Separation, forward (eV) | Reversed (eV) | Their mean (eV) | Less that at rest (meV) | Valence edge's shift (meV) | Conduction edge's shift (meV) |
| --- | --- | --- | --- | --- | --- | --- |
| 1 | 4.1440 | 3.8759 | 4.0099 | −212.1 | +65.7 | −146.3 |
| 2 | 4.0695 | 3.6630 | 3.8663 | −355.7 | +140.7 | −215.0 |

The mean shift of the gap is −283.9 meV, with a standard error of 71.8 meV over the 2 patterns.

### Wider groups of levels

Displacements also make the edge's levels repel those a little further out. That narrows the gap in the real crystal too, but a supercell holds only a few of those levels, and one that happens to lie close can push far too hard. In a flat band the outermost level is also just that of the site which the displacements favour most. The mean of a wider group, cut off at the widest spacing between 0.15 and 0.35 eV from the edge, has none of these effects among its own levels, real or not, though it keeps those with deeper ones, and may take in other bands that move differently. Its difference from the edge's own shift is counted as an error. In the main supercell the wide groups have 6 and 1 of the valence and conduction levels, whose means lie 4.3149 eV apart at rest. In the small supercell the wide groups have 2 and 1 of the valence and conduction levels, whose means lie 4.2220 eV apart at rest.

| Supercell | T (K) | Pattern | Separation, forward (eV) | Reversed (eV) | Their mean less that at rest (meV) |
| --- | --- | --- | --- | --- | --- |
| Main | 0 | 1 | 4.0968 | 4.1939 | −169.6 |
| Main | 0 | 2 | 4.1312 | 4.2200 | −139.3 |
| Main | 0 | 3 | 4.2009 | 4.0662 | −181.4 |
| Main | 300 | 1 | 3.8892 | 4.0341 | −353.2 |
| Main | 300 | 2 | 4.0300 | 4.1263 | −236.7 |
| Main | 300 | 3 | 4.0294 | 3.9134 | −343.5 |
| Main | 600 | 1 | 3.5841 | 3.8120 | −616.9 |
| Main | 600 | 2 | 3.8514 | 3.9717 | −403.4 |
| Main | 600 | 3 | 3.7972 | 3.6541 | −589.3 |
| Small | 300 | 1 | 4.1440 | 3.8759 | −212.1 |
| Small | 300 | 2 | 4.0695 | 3.6630 | −355.7 |

### The amplitudes against DFT's forces

The displaced supercells also test the amplitudes. DFT's forces F do the work W = −F·u against the displacements u, which for harmonic motion is twice the energy E above rest. So 2E − W/2 is the quadratic part of DFT's energy, which should equal the potential's harmonic energy, and W/2 − E is the quartic part.

| T (K) | Pattern | Potential's harmonic energy (eV) | E, mean of the pair (eV) | W, mean of the pair (eV) | Quadratic part (eV) | Quartic part (eV) |
| --- | --- | --- | --- | --- | --- | --- |
| 0 | 1 | 3.684 | 4.011 | 8.047 | 3.998 | 0.012 |
| 0 | 2 | 3.684 | 3.928 | 7.905 | 3.904 | 0.024 |
| 0 | 3 | 3.684 | 4.023 | 8.102 | 3.996 | 0.027 |
| 300 | 1 | 6.156 | 7.235 | 14.599 | 7.171 | 0.064 |
| 300 | 2 | 6.156 | 6.926 | 14.003 | 6.851 | 0.075 |
| 300 | 3 | 6.156 | 7.156 | 14.645 | 6.989 | 0.167 |
| 600 | 1 | 10.680 | 12.877 | 26.353 | 12.578 | 0.300 |
| 600 | 2 | 10.680 | 12.269 | 25.109 | 11.984 | 0.285 |
| 600 | 3 | 10.680 | 12.871 | 27.184 | 12.151 | 0.721 |

The mean work over twice the potential's mean harmonic energy is r = 1.088 at 0 K, r = 1.171 at 300 K and r = 1.227 at 600 K. A ratio above 1, from either part, means that DFT's own amplitudes would be smaller. Their squares, and with them the shift, go as 1/√r at 0 K and nearer to 1/r when warm.

### Polar waves longer than the supercell

A periodic supercell holds no wave longer than itself, and so misses the long-range field of those longitudinal optical phonons, which binds a free electron and a free hole. That part is added by Fröhlich's model, to lowest order, over a sphere of wave vectors with the volume of the supercell's zone. Its radius is q = (6π²/1746)^(1/3) = 0.3237 Å⁻¹. A phonon of energy ħω and strength s moves an edge of mass m into the gap by s (e²k/π) [(n + 1) arctan(q/k) + (n/2) ln|(q − k)/(q + k)|], where k = √(2mω/ħ), n is its Bose occupation and e² = 14.400 eV Å. The second term, for absorption, works against the first, so this part need not grow on warming. Its singularity at q = k is rounded off over a tenth of k.

The phonons and strengths are the poles of the inverse of the direction-averaged permittivity, from this structure's Born charges, modes at Γ and electronic permittivity, ε∞ = 2.951. Those three are taken from the calculation of the permittivity and Born charges, by perturbation theory and finite displacements. The strengths add up to 0.2392, which is 1/ε∞ less the inverse of the static permittivity. The bands' curvatures are second differences of VASP's r²SCAN levels in the relaxed structure, at each edge and 0.05 Å⁻¹ to either side of it:

| Inverse mass (1/mₑ) | Along x | Along y | Along z |
| --- | --- | --- | --- |
| Holes | 0.535 | 0.094 | 0.000 |
| Electrons | 1.711 | 1.753 | 1.459 |

The masses are the inverses of these, and are capped at 50 electron masses. An inverse mass under 0.1 means that the level moves by under 1 meV over that step, or the wrong way, so it shows little more than that the band is flat there. The formula is averaged over 400 directions d, along each of which the inverse mass is the sum of d²/m over x, y and z.

| Phonon (meV) | Strength s | Hole at 0 K (meV) | Electron at 0 K (meV) | Hole at 300 K (meV) | Electron at 300 K (meV) | Hole at 600 K (meV) | Electron at 600 K (meV) |
| --- | --- | --- | --- | --- | --- | --- | --- |
| 3.79 | 0.0020 | 1.0 | 0.3 | 5.7 | 2.4 | 10.8 | 4.7 |
| 6.95 | 0.0010 | 0.6 | 0.2 | 1.8 | 0.9 | 3.1 | 1.6 |
| 7.66 | 0.0034 | 2.2 | 0.8 | 5.8 | 3.0 | 10.0 | 5.5 |
| 8.43 | 0.0036 | 2.4 | 0.9 | 5.7 | 3.0 | 9.5 | 5.4 |
| 10.95 | 0.0015 | 1.1 | 0.4 | 2.0 | 1.1 | 3.1 | 2.0 |
| 11.27 | 0.0001 | 0.1 | 0.0 | 0.2 | 0.1 | 0.3 | 0.2 |
| 11.70 | 0.0003 | 0.2 | 0.1 | 0.3 | 0.2 | 0.5 | 0.3 |
| 11.93 | 0.0011 | 0.8 | 0.3 | 1.4 | 0.8 | 2.2 | 1.5 |
| 12.44 | 0.0005 | 0.4 | 0.1 | 0.6 | 0.3 | 0.9 | 0.6 |
| 12.77 | 0.0032 | 2.4 | 0.9 | 3.9 | 2.3 | 5.7 | 4.0 |
| 13.44 | 0.0002 | 0.1 | 0.0 | 0.2 | 0.1 | 0.3 | 0.2 |
| 13.77 | 0.0009 | 0.7 | 0.3 | 1.1 | 0.6 | 1.5 | 1.1 |
| 14.28 | 0.0006 | 0.5 | 0.2 | 0.7 | 0.4 | 1.0 | 0.7 |
| 14.80 | 0.0008 | 0.7 | 0.3 | 0.9 | 0.6 | 1.3 | 1.0 |
| 15.22 | 0.0005 | 0.4 | 0.2 | 0.5 | 0.3 | 0.7 | 0.6 |
| 15.72 | 0.0006 | 0.5 | 0.2 | 0.7 | 0.4 | 1.0 | 0.7 |
| 16.11 | 0.0003 | 0.3 | 0.1 | 0.4 | 0.2 | 0.5 | 0.4 |
| 18.77 | 0.0001 | 0.1 | 0.1 | 0.2 | 0.1 | 0.2 | 0.2 |
| 19.06 | 0.0005 | 0.4 | 0.2 | 0.5 | 0.3 | 0.6 | 0.5 |
| 19.35 | 0.0003 | 0.3 | 0.1 | 0.4 | 0.2 | 0.4 | 0.4 |
| 20.44 | 0.0011 | 0.9 | 0.4 | 1.1 | 0.7 | 1.2 | 1.1 |
| 21.13 | 0.0010 | 0.9 | 0.4 | 1.0 | 0.6 | 1.2 | 1.0 |
| 21.89 | 0.0008 | 0.7 | 0.3 | 0.8 | 0.5 | 0.9 | 0.8 |
| 22.63 | 0.0010 | 0.9 | 0.4 | 1.0 | 0.6 | 1.1 | 1.0 |
| 23.11 | 0.0011 | 1.0 | 0.4 | 1.1 | 0.7 | 1.2 | 1.1 |
| 23.54 | 0.0025 | 2.2 | 1.0 | 2.4 | 1.5 | 2.6 | 2.4 |
| 24.28 | 0.0004 | 0.4 | 0.2 | 0.4 | 0.2 | 0.4 | 0.4 |
| 25.93 | 0.0010 | 1.0 | 0.4 | 1.0 | 0.6 | 1.1 | 1.0 |
| 26.32 | 0.0009 | 0.8 | 0.4 | 0.8 | 0.5 | 0.9 | 0.8 |
| 26.87 | 0.0006 | 0.6 | 0.2 | 0.6 | 0.4 | 0.6 | 0.6 |
| 27.62 | 0.0004 | 0.4 | 0.2 | 0.4 | 0.3 | 0.4 | 0.4 |
| 27.74 | 0.0039 | 3.7 | 1.6 | 3.7 | 2.3 | 3.8 | 3.5 |
| 28.70 | 0.0004 | 0.4 | 0.2 | 0.4 | 0.3 | 0.4 | 0.4 |
| 28.99 | 0.0001 | 0.1 | 0.1 | 0.1 | 0.1 | 0.1 | 0.1 |
| 30.60 | 0.0018 | 1.8 | 0.8 | 1.7 | 1.1 | 1.7 | 1.6 |
| 31.18 | 0.0035 | 3.4 | 1.5 | 3.3 | 2.1 | 3.2 | 3.1 |
| 32.30 | 0.0002 | 0.2 | 0.1 | 0.2 | 0.1 | 0.2 | 0.2 |
| 33.43 | 0.0002 | 0.2 | 0.1 | 0.2 | 0.1 | 0.2 | 0.1 |
| 34.02 | 0.0002 | 0.2 | 0.1 | 0.2 | 0.1 | 0.2 | 0.2 |
| 34.94 | 0.0068 | 6.8 | 3.1 | 6.6 | 4.0 | 6.1 | 5.8 |
| 35.67 | 0.0018 | 1.8 | 0.8 | 1.8 | 1.1 | 1.6 | 1.5 |
| 35.83 | 0.0004 | 0.4 | 0.2 | 0.4 | 0.2 | 0.3 | 0.3 |
| 36.29 | 0.0015 | 1.6 | 0.7 | 1.5 | 0.9 | 1.4 | 1.3 |
| 36.65 | 0.0011 | 1.1 | 0.5 | 1.1 | 0.6 | 1.0 | 0.9 |
| 37.41 | 0.0006 | 0.6 | 0.3 | 0.6 | 0.3 | 0.5 | 0.5 |
| 38.16 | 0.0003 | 0.3 | 0.1 | 0.3 | 0.2 | 0.3 | 0.2 |
| 38.23 | 0.0040 | 4.1 | 1.9 | 3.9 | 2.4 | 3.6 | 3.3 |
| 38.98 | 0.0004 | 0.4 | 0.2 | 0.4 | 0.2 | 0.3 | 0.3 |
| 39.55 | 0.0016 | 1.7 | 0.8 | 1.6 | 1.0 | 1.5 | 1.3 |
| 40.80 | 0.0002 | 0.2 | 0.1 | 0.2 | 0.1 | 0.2 | 0.1 |
| 41.02 | 0.0035 | 3.6 | 1.7 | 3.5 | 2.1 | 3.1 | 2.9 |
| 41.68 | 0.0004 | 0.5 | 0.2 | 0.4 | 0.3 | 0.4 | 0.4 |
| 42.09 | 0.0003 | 0.4 | 0.2 | 0.3 | 0.2 | 0.3 | 0.3 |
| 43.08 | 0.0014 | 1.5 | 0.7 | 1.4 | 0.8 | 1.3 | 1.1 |
| 43.36 | 0.0025 | 2.6 | 1.2 | 2.5 | 1.5 | 2.2 | 2.0 |
| 43.54 | 0.0016 | 1.7 | 0.8 | 1.6 | 0.9 | 1.4 | 1.3 |
| 44.72 | 0.0019 | 2.0 | 0.9 | 1.9 | 1.1 | 1.7 | 1.5 |
| 45.89 | 0.0013 | 1.4 | 0.7 | 1.4 | 0.8 | 1.2 | 1.1 |
| 46.24 | 0.0034 | 3.6 | 1.7 | 3.5 | 2.0 | 3.1 | 2.7 |
| 46.48 | 0.0005 | 0.5 | 0.3 | 0.5 | 0.3 | 0.5 | 0.4 |
| 46.53 | 0.0021 | 2.3 | 1.1 | 2.2 | 1.3 | 2.0 | 1.7 |
| 47.88 | 0.0094 | 10.1 | 4.9 | 9.7 | 5.6 | 8.7 | 7.5 |
| 48.14 | 0.0001 | 0.1 | 0.1 | 0.1 | 0.1 | 0.1 | 0.1 |
| 49.05 | 0.0014 | 1.5 | 0.7 | 1.4 | 0.8 | 1.3 | 1.1 |
| 49.52 | 0.0008 | 0.9 | 0.4 | 0.9 | 0.5 | 0.8 | 0.7 |
| 50.13 | 0.0023 | 2.5 | 1.3 | 2.4 | 1.4 | 2.2 | 1.9 |
| 51.36 | 0.0005 | 0.6 | 0.3 | 0.5 | 0.3 | 0.5 | 0.4 |
| 52.68 | 0.0058 | 6.3 | 3.1 | 6.1 | 3.5 | 5.5 | 4.5 |
| 54.13 | 0.0002 | 0.2 | 0.1 | 0.2 | 0.1 | 0.2 | 0.1 |
| 54.99 | 0.0015 | 1.6 | 0.8 | 1.6 | 0.9 | 1.4 | 1.1 |
| 55.34 | 0.0006 | 0.6 | 0.3 | 0.6 | 0.3 | 0.5 | 0.4 |
| 55.85 | 0.0009 | 1.0 | 0.5 | 0.9 | 0.5 | 0.8 | 0.7 |
| 56.43 | 0.0024 | 2.7 | 1.3 | 2.6 | 1.5 | 2.3 | 1.9 |
| 57.68 | 0.0060 | 6.7 | 3.4 | 6.5 | 3.7 | 5.9 | 4.7 |
| 59.03 | 0.0301 | 33.7 | 17.2 | 32.7 | 18.6 | 29.6 | 23.3 |
| 59.18 | 0.0007 | 0.8 | 0.4 | 0.8 | 0.4 | 0.7 | 0.5 |
| 60.80 | 0.0064 | 7.2 | 3.7 | 7.0 | 4.0 | 6.4 | 5.0 |
| 61.23 | 0.0015 | 1.7 | 0.9 | 1.6 | 0.9 | 1.5 | 1.1 |
| 62.90 | 0.0016 | 1.9 | 1.0 | 1.8 | 1.0 | 1.6 | 1.3 |
| 63.75 | 0.0006 | 0.7 | 0.3 | 0.6 | 0.4 | 0.6 | 0.4 |
| 64.90 | 0.0092 | 10.5 | 5.4 | 10.2 | 5.8 | 9.3 | 7.1 |
| 67.64 | 0.0031 | 3.6 | 1.9 | 3.5 | 2.0 | 3.2 | 2.4 |
| 75.17 | 0.0164 | 19.2 | 10.3 | 18.8 | 10.7 | 17.3 | 12.5 |
| 76.57 | 0.0028 | 3.3 | 1.8 | 3.3 | 1.9 | 3.0 | 2.2 |
| 85.24 | 0.0002 | 0.2 | 0.1 | 0.2 | 0.1 | 0.2 | 0.1 |
| 87.53 | 0.0028 | 3.4 | 1.9 | 3.3 | 1.9 | 3.1 | 2.1 |
| 91.29 | 0.0016 | 2.0 | 1.1 | 2.0 | 1.1 | 1.8 | 1.3 |
| 92.57 | 0.0004 | 0.5 | 0.3 | 0.5 | 0.3 | 0.5 | 0.3 |
| 96.67 | 0.0014 | 1.7 | 0.9 | 1.7 | 1.0 | 1.6 | 1.1 |
| 97.58 | 0.0237 | 28.8 | 16.3 | 28.5 | 16.6 | 26.9 | 18.2 |
| 100.63 | 0.0007 | 0.8 | 0.5 | 0.8 | 0.5 | 0.8 | 0.5 |
| 101.57 | 0.0015 | 1.9 | 1.1 | 1.9 | 1.1 | 1.8 | 1.2 |
| 106.12 | 0.0086 | 10.6 | 6.1 | 10.5 | 6.2 | 10.0 | 6.7 |
| 107.78 | 0.0138 | 17.1 | 9.9 | 17.0 | 10.0 | 16.2 | 10.8 |
| Sum | 0.2392 | 257.5 | 130.9 | 270.6 | 156.3 | 275.0 | 205.1 |

Both edges move into the gap, so its shift is minus their sum. A band isn't parabolic over the whole sphere, so the sum is repeated with every mass halved and doubled, and the larger change is its error bar.

| T (K) | Shift of the gap (meV) | With the masses halved | Doubled | Error bar |
| --- | --- | --- | --- | --- |
| 0 | −388.5 | −319.6 | −457.8 | 69.4 |
| 300 | −426.9 | −362.9 | −486.5 | 64.0 |
| 600 | −480.2 | −431.2 | −520.6 | 48.9 |

Fröhlich's coupling constant, the sum of s e²k/2ħω averaged over directions, is 11.19 for holes and 3.28 for electrons with these masses. The carriers' calculation uses its own bands' thermally averaged masses and one effective phonon, so its constants differ.

### Thermal expansion

The supercells keep the static lattice. In the calculation of compression and biaxial strain, VASP's relaxations under pressure changed this polymorph's gap by dE/d ln V = −1.09 eV. The calculation of thermal expansion and heat capacity works to first order in the phonons' Grüneisen tensors, in the structure search's learned potential, which isn't PET-MAD. It gave the volume's expansion coefficient, in 10⁻⁶/K, as 5.0 at 100 K, 16.1 at 200 K, 21.1 at 300 K, 23.5 at 400 K and 25.6 at 600 K. That is joined by straight lines from zero at 0 K and integrated. This leaves out the expansion by zero-point motion, and takes the cell to swell in the shape in which it shrinks under pressure.

| T (K) | ΔV/V | Shift of the gap (meV) |
| --- | --- | --- |
| 300 | 0.00316 | −1.09 eV × 0.00316 = −3.5 |
| 600 | 0.01030 | −1.09 eV × 0.01030 = −11.3 |

### Error bars and the sum

The sampling error is the standard error over the patterns. The error from the choice of levels is the difference from the wide groups' mean shifts, of −163.4 meV at 0 K, −311.2 meV at 300 K and −536.5 meV at 600 K. The error from the size is the difference between the two supercells' wide groups at 300 K, |−311.2 − (−283.9)| = 27.3 meV, or that difference's standard error of 80.9 meV if it is more. It includes the smaller supercell's sampling noise and its coarser sum over the electrons' wave vectors, and tests no direction in which the two are equally long. At another temperature it is multiplied by the ratio of the wide groups' shifts, capped at 2. The error from the amplitudes is the shift times |1/√r − 1| at 0 K, and times |1/r − 1| above.

| T (K) | Sampling (meV) | Choice of levels (meV) | Supercell's size, by the wider groups (meV) | Amplitudes (meV) | In quadrature (meV) | DFT's restoring work over the harmonic one |
| --- | --- | --- | --- | --- | --- | --- |
| 0 | 15.0 | 64.5 | 42.5 | 9.4 | 79.2 | 1.09 |
| 300 | 34.9 | 73.2 | 80.9 | 56.1 | 127.6 | 1.17 |
| 600 | 63.2 | 96.6 | 139.5 | 117.3 | 215.7 | 1.23 |

The parts add up as follows, and their bars in quadrature.

| T (K) | In the supercell (meV) | By longer polar waves (meV) | By expansion (meV) | In all (meV) |
| --- | --- | --- | --- | --- |
| 0 | −228 ± 79 | −388 ± 69 | 0 | −616 ± 105 |
| 300 | −384 ± 128 | −427 ± 64 | −3 | −814 ± 143 |
| 600 | −633 ± 216 | −480 ± 49 | −11 | −1124 ± 221 |

Between 300 and 600 K the slope is (−1124 − (−814))/300 = −1.033 meV/K. The patterns' own slopes in the supercell are −0.988, −0.655 and −0.844 meV/K, with a standard error of 0.096. The errors from the levels, the size and the amplitudes change between those temperatures by 0.078, 0.195 and 0.204 meV/K, and all four in quadrature give ±0.308 meV/K.

If one phonon of energy E did it all, the supercell's shift would be A coth(E/2kT). A least-squares fit to the three temperatures gives A = −235.3 meV and E = 39.8 meV, and misses by at most 20.3 meV. Fitted one at a time, the patterns give 34.9, 43.6 and 42.3 meV, a standard error of 2.7. Fitted in the same way, the wider groups of levels give 33.0. The supercell's mean phonon has 37.5 meV.

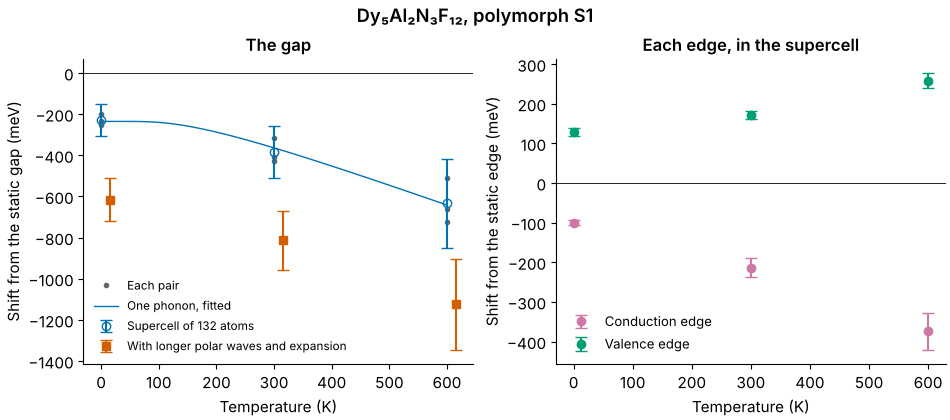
The gap's shift from its value with the atoms at rest, with its error bars (left), and each edge's shift in the main supercell, with its standard error (right). Points of one temperature are set a little apart.

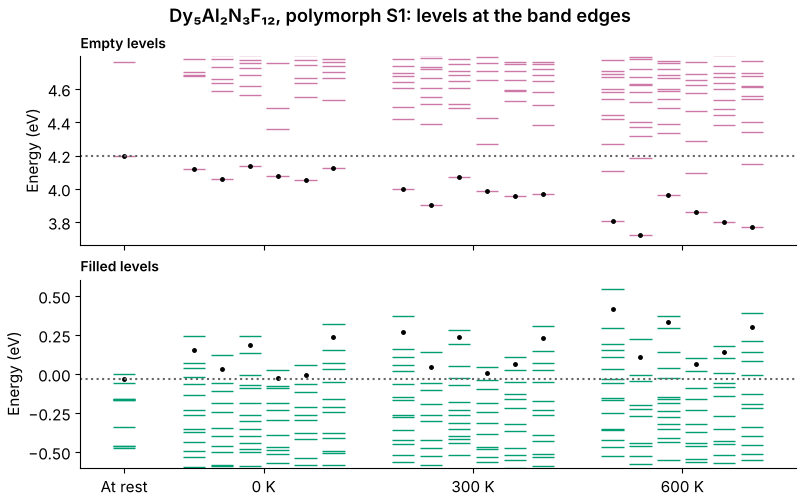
The levels at each band edge's wave vector in the main supercell, at rest and in each displaced arrangement that is used, measured from the highest filled level at rest. Black dots are the means that stand for the edges, and the dotted lines are those at rest.

### Limits

No bar covers the functional's error in the coupling, or the error of the expansion's part. Self-trapping and spin–orbit coupling are left out. Each edge is followed at one wave vector, and another may pass it.

3 of the supercell's 393 modes are imaginary or under 0.25 THz in the potential. They are given no amplitude, so their part of the harmonic shift is missing and no bar covers it.

The potential has no minimum at this structure, as relaxing moved its atoms by up to 0.47 Å. Its curvatures were taken at DFT's positions, where its forces reach 2.70 eV/Å, and no dynamics was run in it.

Fröhlich's coupling constant is 11.2 for holes and 3.3 for electrons, from the masses at the very edges and summed over all polar phonons (thermally averaged masses and one effective phonon, as used for mobility, give other values). The longer polar waves are taken only to lowest order, which no bar covers.

The longer polar waves' part is for a free electron and a free hole, and would be smaller for a bound pair. Its bar is from halving and doubling the masses.

The expansion by zero-point motion is left out.

### Wall time and hardware

Phonons by finite displacements in PET-MAD, supercells of 132 and 44 atoms: 248 s of wall time on 16 virtual x86-64 CPUs (Intel(R) Xeon(R) Processor @ 2.80GHz), loading included

## Molecular dynamics of Dy5Al2N3F12, polymorph S1

Classical molecular dynamics in a learned interatomic potential, by velocity Verlet with stochastic rescaling of the velocities and of the cell, which sample the constant-temperature, constant-pressure ensemble. It asks whether the structure survives heat, where it melts, and how its atoms move. The nuclei are classical, which overstates the heat capacity and the expansion of light or stiffly bound atoms near room temperature, and understates their motion. The potential has no explicit electrons. The runs last tens of picoseconds in small boxes, so surviving them shows that nothing happens quickly, and says nothing of slow decomposition.

### The box

Relaxed again in the learned potential, the cell has 44 atoms, with a = 5.959, b = 7.879 and c = 13.388 Å, α = 73.1°, β = 87.3° and γ = 81.4°. Its volume is 13.513 Å³ per atom, 2.2% more than in r²SCAN+rVV10. This is the smallest cell with its shortest edges, and all directions below refer to it.

| Atom | Element | x | y | z |
| --- | --- | --- | --- | --- |
| 1 | N | 0.0343 | 0.5546 | 0.8863 |
| 2 | N | 0.5315 | 0.4404 | 0.1178 |
| 3 | N | 0.3849 | 0.1796 | 0.0052 |
| 4 | N | 0.8843 | 0.1837 | 0.9979 |
| 5 | N | 0.2242 | 0.7904 | 0.9774 |
| 6 | N | 0.7236 | 0.7667 | 0.0258 |
| 7 | F | 0.4481 | 0.0352 | 0.3828 |
| 8 | F | 0.1416 | 0.7635 | 0.4243 |
| 9 | F | 0.6416 | 0.1816 | 0.5785 |
| 10 | F | 0.2088 | 0.3266 | 0.4902 |
| 11 | F | 0.5202 | 0.7326 | 0.6928 |
| 12 | F | 0.0957 | 0.6958 | 0.6658 |
| 13 | F | 0.7171 | 0.8158 | 0.5139 |
| 14 | F | 0.9479 | 0.4133 | 0.6226 |
| 15 | F | 0.1222 | 0.2893 | 0.8026 |
| 16 | F | 0.6197 | 0.0932 | 0.2013 |
| 17 | F | 0.9574 | 0.1041 | 0.4323 |
| 18 | F | 0.5858 | 0.3693 | 0.3382 |
| 19 | F | 0.9328 | 0.8119 | 0.2149 |
| 20 | F | 0.4352 | 0.0223 | 0.7875 |
| 21 | F | 0.2255 | 0.0162 | 0.6276 |
| 22 | F | 0.0154 | 0.4323 | 0.3108 |
| 23 | F | 0.4733 | 0.5254 | 0.5649 |
| 24 | F | 0.7178 | 0.6510 | 0.3745 |
| 25 | F | 0.0939 | 0.0945 | 0.2349 |
| 26 | F | 0.5929 | 0.3258 | 0.7676 |
| 27 | F | 0.4008 | 0.7665 | 0.2108 |
| 28 | F | 0.9048 | 0.9727 | 0.7921 |
| 29 | F | 0.5454 | 0.5916 | 0.8849 |
| 30 | F | 0.0432 | 0.4764 | 0.1191 |
| 31 | Al | 0.9962 | 0.6514 | 0.9964 |
| 32 | Al | 0.4958 | 0.6457 | 0.0075 |
| 33 | Al | 0.1231 | 0.3117 | 0.9380 |
| 34 | Al | 0.6215 | 0.2486 | 0.0659 |
| 35 | Dy | 0.1684 | 0.9612 | 0.0896 |
| 36 | Dy | 0.6692 | 0.0482 | 0.9133 |
| 37 | Dy | 0.8330 | 0.9282 | 0.3507 |
| 38 | Dy | 0.3508 | 0.8259 | 0.5321 |
| 39 | Dy | 0.8391 | 0.3651 | 0.4715 |
| 40 | Dy | 0.3328 | 0.2724 | 0.6518 |
| 41 | Dy | 0.2236 | 0.7979 | 0.7999 |
| 42 | Dy | 0.7202 | 0.5998 | 0.2036 |
| 43 | Dy | 0.8219 | 0.5356 | 0.7562 |
| 44 | Dy | 0.3182 | 0.2931 | 0.2495 |

It was repeated 3×2×1 times, which gives 264 atoms and a box 12.8 Å wide at its narrowest. The time step was 2 fs, set by the lightest atom.

### Heating until it flows

Three independent runs began at 100 K and were heated at 20 K/ps at zero pressure, with the cell free to change size and shape. The first run's table has every element. Each row is a mean over 2 ps. An element's order is the projection of its 20 strongest Bragg amplitudes on those of the crystal at rest, Re Σ F(hkl) F₀(hkl)* / Σ |F₀(hkl)|². Vibration lowers it gently, and melting takes it to 0. Its move is the mean squared shift, in Å², of its atoms' mean positions since two rows before. The order counts as lost from where its mean over the atoms stays under 0.25, which sliding layers or turning groups can bring about too. The box flows from where every element's move stays over 1.5 Å².

| T (K) | Enthalpy (meV/atom) | V (Å³/atom) | N order | F order | Al order | Dy order | Mean order | N move | F move | Al move | Dy move |
| --- | --- | --- | --- | --- | --- | --- | --- | --- | --- | --- | --- |
| 120 | 0.0 | 13.581 | 1.00 | 0.98 | 1.00 | 0.99 | 0.99 | 0.00 | 0.00 | 0.00 | 0.00 |
| 160 | 9.8 | 13.581 | 0.99 | 0.98 | 1.00 | 0.99 | 0.99 | 0.00 | 0.00 | 0.00 | 0.00 |
| 200 | 22.2 | 13.583 | 0.99 | 0.97 | 0.99 | 0.99 | 0.98 | 0.00 | 0.00 | 0.00 | 0.00 |
| 240 | 30.6 | 13.649 | 0.99 | 0.96 | 0.99 | 0.99 | 0.98 | 0.00 | 0.00 | 0.00 | 0.00 |
| 280 | 41.2 | 13.651 | 0.99 | 0.96 | 0.99 | 0.99 | 0.98 | 0.00 | 0.00 | 0.00 | 0.00 |
| 320 | 54.8 | 13.672 | 0.99 | 0.95 | 0.99 | 0.98 | 0.97 | 0.00 | 0.00 | 0.00 | 0.00 |
| 360 | 68.5 | 13.706 | 0.99 | 0.94 | 0.99 | 0.98 | 0.96 | 0.00 | 0.00 | 0.00 | 0.00 |
| 400 | 71.4 | 13.686 | 0.99 | 0.94 | 0.99 | 0.98 | 0.96 | 0.00 | 0.00 | 0.00 | 0.00 |
| 440 | 83.0 | 13.698 | 0.98 | 0.94 | 0.99 | 0.98 | 0.96 | 0.00 | 0.00 | 0.00 | 0.00 |
| 480 | 95.4 | 13.749 | 0.98 | 0.92 | 0.98 | 0.97 | 0.95 | 0.00 | 0.00 | 0.00 | 0.00 |
| 520 | 100.9 | 13.736 | 0.98 | 0.92 | 0.98 | 0.97 | 0.95 | 0.00 | 0.00 | 0.00 | 0.00 |
| 560 | 111.6 | 13.757 | 0.98 | 0.92 | 0.98 | 0.97 | 0.95 | 0.00 | 0.00 | 0.00 | 0.00 |
| 600 | 130.4 | 13.807 | 0.97 | 0.91 | 0.98 | 0.97 | 0.94 | 0.00 | 0.00 | 0.00 | 0.00 |
| 640 | 139.4 | 13.853 | 0.98 | 0.92 | 0.98 | 0.97 | 0.94 | 0.00 | 0.00 | 0.00 | 0.00 |
| 680 | 150.1 | 13.854 | 0.98 | 0.91 | 0.98 | 0.97 | 0.94 | 0.00 | 0.00 | 0.00 | 0.00 |
| 720 | 159.7 | 13.906 | 0.97 | 0.90 | 0.98 | 0.97 | 0.93 | 0.00 | 0.01 | 0.00 | 0.00 |
| 760 | 167.1 | 13.851 | 0.97 | 0.89 | 0.97 | 0.97 | 0.93 | 0.00 | 0.00 | 0.00 | 0.00 |
| 800 | 179.2 | 13.870 | 0.97 | 0.89 | 0.97 | 0.96 | 0.92 | 0.00 | 0.00 | 0.00 | 0.00 |
| 840 | 191.0 | 13.979 | 0.97 | 0.89 | 0.98 | 0.96 | 0.92 | 0.00 | 0.01 | 0.00 | 0.00 |
| 880 | 200.5 | 13.867 | 0.97 | 0.87 | 0.97 | 0.95 | 0.91 | 0.00 | 0.01 | 0.00 | 0.00 |
| 920 | 204.1 | 13.953 | 0.97 | 0.88 | 0.97 | 0.95 | 0.92 | 0.00 | 0.00 | 0.00 | 0.00 |
| 960 | 220.1 | 13.896 | 0.96 | 0.86 | 0.96 | 0.95 | 0.90 | 0.00 | 0.01 | 0.00 | 0.00 |
| 1000 | 238.2 | 14.082 | 0.97 | 0.83 | 0.97 | 0.94 | 0.89 | 0.00 | 0.03 | 0.00 | 0.01 |
| 1040 | 248.1 | 14.124 | 0.95 | 0.84 | 0.96 | 0.94 | 0.89 | 0.00 | 0.01 | 0.00 | 0.00 |
| 1080 | 265.2 | 14.113 | 0.95 | 0.81 | 0.96 | 0.93 | 0.87 | 0.01 | 0.09 | 0.00 | 0.03 |
| 1120 | 269.5 | 14.035 | 0.95 | 0.82 | 0.96 | 0.94 | 0.88 | 0.00 | 0.01 | 0.00 | 0.00 |
| 1160 | 297.2 | 14.210 | 0.95 | 0.80 | 0.96 | 0.93 | 0.87 | 0.00 | 0.08 | 0.01 | 0.02 |
| 1200 | 298.9 | 14.204 | 0.95 | 0.81 | 0.96 | 0.93 | 0.87 | 0.00 | 0.01 | 0.00 | 0.00 |
| 1240 | 298.5 | 14.199 | 0.95 | 0.80 | 0.96 | 0.93 | 0.86 | 0.00 | 0.02 | 0.00 | 0.01 |
| 1280 | 313.4 | 14.208 | 0.94 | 0.78 | 0.96 | 0.92 | 0.85 | 0.00 | 0.02 | 0.00 | 0.01 |
| 1320 | 327.1 | 14.238 | 0.94 | 0.78 | 0.95 | 0.91 | 0.85 | 0.00 | 0.02 | 0.00 | 0.01 |
| 1360 | 347.9 | 14.263 | 0.94 | 0.75 | 0.95 | 0.90 | 0.83 | 0.00 | 0.10 | 0.00 | 0.01 |
| 1400 | 359.8 | 14.428 | 0.94 | 0.71 | 0.94 | 0.89 | 0.80 | 0.01 | 0.34 | 0.01 | 0.03 |
| 1440 | 371.5 | 14.355 | 0.93 | 0.69 | 0.94 | 0.87 | 0.78 | 0.01 | 0.63 | 0.01 | 0.04 |
| 1480 | 384.5 | 14.504 | 0.93 | 0.70 | 0.94 | 0.88 | 0.79 | 0.01 | 0.80 | 0.01 | 0.05 |
| 1520 | 406.6 | 14.663 | 0.92 | 0.67 | 0.94 | 0.86 | 0.77 | 0.01 | 0.94 | 0.02 | 0.09 |
| 1560 | 421.6 | 14.451 | 0.92 | 0.70 | 0.94 | 0.87 | 0.79 | 0.01 | 1.10 | 0.01 | 0.05 |
| 1600 | 428.4 | 14.579 | 0.92 | 0.66 | 0.94 | 0.87 | 0.77 | 0.01 | 0.67 | 0.01 | 0.09 |
| 1640 | 449.8 | 14.780 | 0.90 | 0.50 | 0.91 | 0.70 | 0.64 | 0.03 | 1.32 | 0.08 | 0.29 |
| 1680 | 489.3 | 14.956 | 0.86 | 0.35 | 0.87 | 0.59 | 0.52 | 0.05 | 2.69 | 0.12 | 0.68 |
| 1720 | 506.4 | 14.974 | 0.81 | 0.29 | 0.81 | 0.56 | 0.47 | 0.08 | 4.07 | 0.16 | 0.55 |
| 1760 | 544.7 | 15.317 | 0.70 | 0.19 | 0.60 | 0.45 | 0.36 | 0.19 | 6.01 | 0.41 | 1.43 |
| 1800 | 572.8 | 16.041 | 0.66 | 0.15 | 0.60 | 0.42 | 0.32 | 0.19 | 6.84 | 0.21 | 1.95 |
| 1840 | 558.5 | 15.798 | 0.65 | 0.10 | 0.53 | 0.29 | 0.26 | 0.40 | 7.03 | 0.63 | 2.64 |
| 1880 | 584.0 | 15.900 | 0.54 | 0.07 | 0.49 | 0.17 | 0.19 | 0.81 | 9.84 | 0.71 | 3.13 |
| 1920 | 581.2 | 16.050 | 0.43 | 0.08 | 0.46 | 0.10 | 0.17 | 1.09 | 11.33 | 1.00 | 3.26 |
| 1960 | 601.7 | 15.926 | 0.30 | 0.02 | 0.34 | 0.07 | 0.10 | 1.10 | 10.30 | 1.06 | 2.01 |
| 2000 | 634.9 | 16.011 | 0.30 | 0.02 | 0.29 | 0.06 | 0.09 | 1.12 | 11.92 | 0.85 | 2.56 |
| 2040 | 649.0 | 16.329 | 0.31 | 0.04 | 0.35 | 0.06 | 0.11 | 0.97 | 13.26 | 0.95 | 5.16 |
| 2080 | 657.2 | 16.472 | 0.28 | -0.02 | 0.29 | 0.02 | 0.06 | 1.19 | 12.34 | 0.94 | 4.75 |
| 2120 | 637.6 | 16.665 | 0.19 | 0.04 | 0.33 | 0.00 | 0.08 | 1.25 | 12.14 | 1.23 | 3.92 |
| 2160 | 672.5 | 16.328 | 0.18 | 0.04 | 0.22 | 0.02 | 0.07 | 2.27 | 11.47 | 1.63 | 4.31 |
| 2200 | 716.7 | 16.559 | 0.15 | 0.05 | 0.20 | 0.03 | 0.07 | 2.05 | 16.14 | 1.47 | 5.17 |
| 2240 | 724.2 | 16.577 | 0.15 | 0.02 | 0.16 | 0.01 | 0.05 | 1.27 | 15.06 | 1.12 | 4.57 |
| 2280 | 733.1 | 16.528 | 0.07 | 0.03 | 0.10 | -0.02 | 0.03 | 1.64 | 17.43 | 0.97 | 4.47 |
| 2320 | 753.8 | 16.814 | 0.00 | 0.00 | 0.03 | 0.00 | 0.00 | 2.11 | 18.45 | 1.68 | 5.14 |
| 2360 | 778.4 | 16.599 | 0.01 | -0.01 | 0.01 | -0.03 | -0.01 | 2.36 | 21.60 | 1.62 | 5.61 |
| 2400 | 772.1 | 16.883 | -0.01 | 0.00 | 0.07 | -0.01 | 0.00 | 2.91 | 20.28 | 1.90 | 6.06 |
| 2440 | 770.5 | 16.539 | 0.10 | 0.01 | 0.09 | -0.02 | 0.02 | 2.71 | 21.14 | 2.76 | 6.83 |
| 2480 | 822.4 | 16.944 | 0.04 | -0.01 | 0.11 | -0.03 | 0.01 | 3.41 | 21.57 | 3.65 | 9.05 |

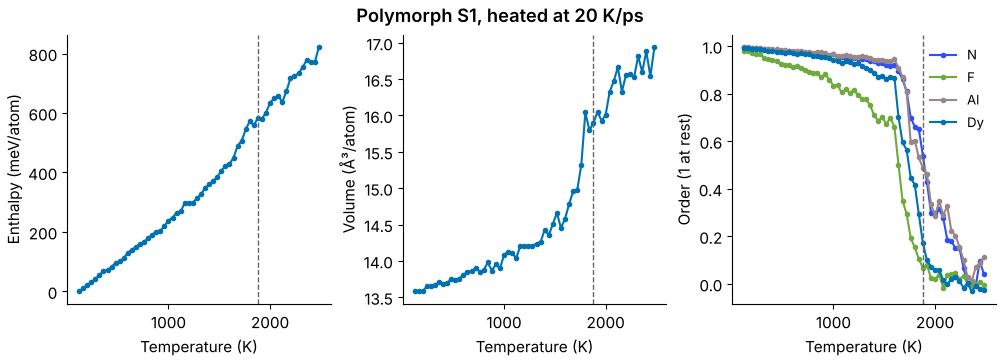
The enthalpy (from the first point), volume and each element's order as polymorph S1 is heated at 20 K/ps in the learned potential. The dashed line, at 1880 K, is where the order's mean over the atoms falls under 0.25 for good.

Heated at 20 K/ps, the crystal lost its order at about 1880 K, and all its atoms flowed from about 2320 K.

Another run, with the order's mean over the atoms, and the least move among the elements:

| T (K) | Enthalpy (meV/atom) | V (Å³/atom) | Mean order | Move |
| --- | --- | --- | --- | --- |
| 120 | 0.0 | 13.584 | 0.99 | 0.00 |
| 160 | 9.8 | 13.602 | 0.98 | 0.00 |
| 200 | 20.0 | 13.598 | 0.98 | 0.00 |
| 240 | 30.1 | 13.619 | 0.98 | 0.00 |
| 280 | 40.6 | 13.604 | 0.97 | 0.00 |
| 320 | 51.4 | 13.642 | 0.97 | 0.00 |
| 360 | 62.0 | 13.675 | 0.97 | 0.00 |
| 400 | 70.8 | 13.715 | 0.96 | 0.00 |
| 440 | 83.8 | 13.739 | 0.96 | 0.00 |
| 480 | 97.6 | 13.799 | 0.95 | 0.00 |
| 520 | 105.8 | 13.819 | 0.95 | 0.00 |
| 560 | 116.1 | 13.770 | 0.95 | 0.00 |
| 600 | 126.0 | 13.747 | 0.94 | 0.00 |
| 640 | 137.3 | 13.848 | 0.94 | 0.00 |
| 680 | 144.5 | 13.747 | 0.94 | 0.00 |
| 720 | 155.7 | 13.830 | 0.93 | 0.00 |
| 760 | 166.5 | 13.870 | 0.93 | 0.00 |
| 800 | 181.7 | 13.858 | 0.92 | 0.00 |
| 840 | 187.1 | 13.954 | 0.92 | 0.00 |
| 880 | 198.0 | 13.977 | 0.91 | 0.00 |
| 920 | 206.8 | 14.047 | 0.90 | 0.00 |
| 960 | 217.0 | 14.011 | 0.91 | 0.00 |
| 1000 | 242.5 | 14.125 | 0.89 | 0.00 |
| 1040 | 256.6 | 14.024 | 0.88 | 0.00 |
| 1080 | 262.1 | 14.158 | 0.88 | 0.00 |
| 1120 | 282.4 | 14.189 | 0.88 | 0.00 |
| 1160 | 291.5 | 14.293 | 0.87 | 0.00 |
| 1200 | 287.6 | 14.174 | 0.88 | 0.00 |
| 1240 | 306.6 | 14.236 | 0.86 | 0.00 |
| 1280 | 323.7 | 14.211 | 0.84 | 0.00 |
| 1320 | 325.2 | 14.234 | 0.84 | 0.00 |
| 1360 | 337.2 | 14.265 | 0.84 | 0.00 |
| 1400 | 358.5 | 14.339 | 0.81 | 0.00 |
| 1440 | 375.7 | 14.341 | 0.80 | 0.01 |
| 1480 | 383.8 | 14.361 | 0.79 | 0.01 |
| 1520 | 416.3 | 14.666 | 0.74 | 0.01 |
| 1560 | 425.1 | 14.632 | 0.75 | 0.01 |
| 1600 | 433.3 | 14.794 | 0.68 | 0.01 |
| 1640 | 464.6 | 15.004 | 0.65 | 0.02 |
| 1680 | 480.6 | 15.094 | 0.62 | 0.03 |
| 1720 | 489.6 | 15.049 | 0.60 | 0.03 |
| 1760 | 508.8 | 15.207 | 0.50 | 0.05 |
| 1800 | 535.6 | 15.781 | 0.37 | 0.45 |
| 1840 | 564.2 | 15.946 | 0.27 | 0.52 |
| 1880 | 555.8 | 15.746 | 0.18 | 0.89 |
| 1920 | 590.2 | 15.973 | 0.13 | 0.71 |
| 1960 | 603.0 | 16.377 | 0.08 | 0.65 |
| 2000 | 635.2 | 16.259 | 0.05 | 1.12 |
| 2040 | 652.3 | 16.150 | 0.04 | 2.26 |
| 2080 | 647.0 | 16.248 | 0.04 | 2.09 |
| 2120 | 680.5 | 16.026 | 0.04 | 0.95 |
| 2160 | 705.2 | 16.165 | 0.03 | 1.42 |
| 2200 | 684.0 | 16.165 | 0.01 | 2.30 |
| 2240 | 706.7 | 16.070 | 0.05 | 1.82 |
| 2280 | 731.2 | 16.690 | 0.02 | 1.43 |
| 2320 | 743.2 | 16.396 | 0.02 | 1.47 |
| 2360 | 732.4 | 16.527 | 0.03 | 2.05 |
| 2400 | 767.0 | 16.934 | 0.02 | 1.69 |
| 2440 | 759.5 | 16.793 | 0.02 | 1.03 |
| 2480 | 749.6 | 16.402 | 0.03 | 1.94 |
| 2520 | 816.1 | 16.726 | 0.04 | 2.34 |
| 2560 | 816.7 | 16.906 | 0.03 | 2.21 |
| 2600 | 832.4 | 16.820 | 0.02 | 4.50 |
| 2640 | 864.2 | 17.556 | 0.02 | 5.29 |

Another run, with the order's mean over the atoms, and the least move among the elements:

| T (K) | Enthalpy (meV/atom) | V (Å³/atom) | Mean order | Move |
| --- | --- | --- | --- | --- |
| 120 | 0.0 | 13.566 | 0.99 | 0.00 |
| 160 | 8.4 | 13.568 | 0.98 | 0.00 |
| 200 | 18.6 | 13.597 | 0.98 | 0.00 |
| 240 | 30.5 | 13.620 | 0.98 | 0.00 |
| 280 | 40.4 | 13.629 | 0.97 | 0.00 |
| 320 | 52.3 | 13.649 | 0.97 | 0.00 |
| 360 | 63.1 | 13.700 | 0.97 | 0.00 |
| 400 | 73.3 | 13.664 | 0.96 | 0.00 |
| 440 | 88.5 | 13.751 | 0.96 | 0.00 |
| 480 | 94.3 | 13.763 | 0.96 | 0.00 |
| 520 | 105.5 | 13.763 | 0.95 | 0.00 |
| 560 | 115.8 | 13.767 | 0.95 | 0.00 |
| 600 | 122.8 | 13.769 | 0.94 | 0.00 |
| 640 | 136.6 | 13.864 | 0.94 | 0.00 |
| 680 | 148.5 | 13.851 | 0.93 | 0.00 |
| 720 | 158.7 | 13.776 | 0.93 | 0.00 |
| 760 | 171.3 | 13.803 | 0.92 | 0.00 |
| 800 | 190.5 | 13.999 | 0.92 | 0.00 |
| 840 | 192.7 | 13.912 | 0.91 | 0.00 |
| 880 | 205.1 | 13.964 | 0.92 | 0.00 |
| 920 | 219.8 | 13.941 | 0.91 | 0.00 |
| 960 | 222.1 | 13.926 | 0.91 | 0.00 |
| 1000 | 239.3 | 14.065 | 0.90 | 0.00 |
| 1040 | 250.0 | 14.046 | 0.90 | 0.00 |
| 1080 | 259.8 | 14.125 | 0.89 | 0.00 |
| 1120 | 268.3 | 14.136 | 0.88 | 0.00 |
| 1160 | 290.8 | 14.191 | 0.87 | 0.00 |
| 1200 | 296.7 | 14.161 | 0.88 | 0.00 |
| 1240 | 316.9 | 14.257 | 0.86 | 0.00 |
| 1280 | 319.9 | 14.378 | 0.86 | 0.00 |
| 1320 | 323.5 | 14.261 | 0.85 | 0.00 |
| 1360 | 332.8 | 14.254 | 0.85 | 0.00 |
| 1400 | 342.1 | 14.227 | 0.83 | 0.00 |
| 1440 | 361.5 | 14.351 | 0.83 | 0.00 |
| 1480 | 387.3 | 14.365 | 0.81 | 0.01 |
| 1520 | 408.4 | 14.501 | 0.78 | 0.00 |
| 1560 | 415.8 | 14.644 | 0.73 | 0.01 |
| 1600 | 446.3 | 14.794 | 0.66 | 0.02 |
| 1640 | 468.4 | 14.915 | 0.56 | 0.04 |
| 1680 | 513.6 | 15.486 | 0.44 | 0.14 |
| 1720 | 538.7 | 15.400 | 0.33 | 0.31 |
| 1760 | 527.0 | 15.431 | 0.30 | 0.29 |
| 1800 | 540.5 | 15.290 | 0.24 | 0.27 |
| 1840 | 573.2 | 15.609 | 0.21 | 0.30 |
| 1880 | 570.2 | 15.397 | 0.18 | 0.65 |
| 1920 | 579.1 | 15.818 | 0.18 | 0.53 |
| 1960 | 592.7 | 16.135 | 0.19 | 0.28 |
| 2000 | 632.4 | 15.978 | 0.16 | 0.28 |
| 2040 | 625.9 | 16.062 | 0.17 | 0.50 |
| 2080 | 659.1 | 16.246 | 0.12 | 0.88 |
| 2120 | 633.9 | 16.092 | 0.10 | 1.29 |
| 2160 | 673.5 | 16.308 | 0.06 | 1.49 |
| 2200 | 711.6 | 16.667 | 0.06 | 1.66 |
| 2240 | 708.0 | 16.268 | 0.01 | 2.57 |
| 2280 | 730.2 | 16.411 | 0.03 | 2.96 |
| 2320 | 777.2 | 16.849 | 0.03 | 2.07 |
| 2360 | 772.9 | 17.702 | 0.01 | 2.48 |

Read in the same way, the runs give:

| Run | Order lost (K) | Flows (K) |
| --- | --- | --- |
| 1 | 1880 | 2320 |
| 2 | 1880 | 2480 |
| 3 | 1800 | 2200 |

Over 3 independent heating runs the order was lost at 1853 ± 27 K. That error is the runs' scatter, and leaves out the potential's own. It is the standard error of the mean, or half the step between rows if that is larger.

### The crystal beside its own melt

A second copy of the box was melted, and cooled to 1520 K. That melt and the crystal were each followed there for 8 ps at zero pressure. The enthalpy is from the crystal at rest. Errors are from five blocks, and are doubled, since blocks so short are correlated.

|  | Enthalpy (meV/atom) | V (Å³/atom) |
| --- | --- | --- |
| Crystal | 440.4 ± 8.7 | 14.529 ± 0.055 |
| Melt | 497.3 ± 8.4 | 15.319 ± 0.134 |

So the heat of melting at that temperature is 497.3 − 440.4 = 57 ± 12 meV per atom, and the volume changes by 15.319/14.529 − 1 = 5%. A melt that is thick at that temperature may not have had time to settle, which those errors leave out.

A surface takes away the barrier to melting, so such a melt was stacked on a slab of the crystal 26.5 Å thick, cut across the c axis where that leaves the least dipole. That gave 792 atoms, 41.4 Å long, with two interfaces of 292 Å². Copies settled for 4 ps at each temperature and then ran for 40 ps at zero pressure. Melting takes up heat and freezing gives it out, so the enthalpy shows which side grows. The table has it in meV per atom, from the mean of each run's first three values.

| Time (ps) | 1210 K | 1360 K | 1510 K | 1660 K | 1810 K | 1970 K |
| --- | --- | --- | --- | --- | --- | --- |
| 1 | 5.0 | 4.9 | -3.6 | -1.0 | -9.5 | 2.2 |
| 3 | -3.1 | -3.3 | 5.6 | 0.1 | -0.2 | -12.3 |
| 5 | -1.8 | -1.6 | -2.0 | 0.9 | 9.7 | 10.1 |
| 7 | -5.3 | -6.9 | -5.0 | 4.8 | 5.5 | 4.2 |
| 9 | -10.2 | 2.3 | -4.4 | 22.3 | 6.7 | 2.4 |
| 11 | -10.3 | -6.5 | -2.4 | 24.5 | 1.8 | -4.7 |
| 13 | -13.2 | -15.4 | 3.6 | 24.4 | -3.1 | 7.8 |
| 15 | -15.9 | -8.8 | 3.2 | 17.3 | 2.9 | 6.1 |
| 17 | -6.4 | 8.6 | 3.8 | 11.0 | 9.0 | -1.4 |
| 19 | -11.5 | 4.1 | -1.5 | 24.1 | 12.4 | 3.1 |
| 21 | -17.5 | -5.6 | 3.9 | 17.7 | 8.1 | 31.6 |
| 23 | -13.5 | -4.2 | 12.9 | 17.9 | 1.4 | 12.3 |
| 25 | -15.4 | -6.0 | 17.6 | 12.7 | 12.8 | 10.1 |
| 27 | -14.9 | -6.8 | 15.2 | 6.9 | 1.0 | 8.7 |
| 29 | -18.4 | 3.5 | 6.8 | 20.0 | 6.8 | 13.7 |
| 31 | -18.9 | -3.4 | 17.1 | 30.6 | 12.3 | 14.0 |
| 33 | -18.5 | -3.0 | 12.9 | 28.7 | 3.5 | 8.0 |
| 35 | -4.1 | -10.3 | 8.1 | 30.6 | 17.8 | 4.2 |
| 37 | -13.1 | 4.4 | 0.0 | 28.5 | 27.2 | 8.7 |
| 39 | -13.1 | -4.1 | 9.6 | 17.3 | 7.9 | 8.1 |

The mean of the last three values, over the heat of melting of 57 meV per atom, is the run's rise, which is about the share of the box that melted between those times. It misses what melted sooner, so it can be small in a hot run whose slab has gone. Its error is from the scatter between successive values, taken 1.6 times since they are correlated. The table also gives the share of each element's atoms in the slab that ended within 1.5 Å of where they began, and the share of the melt's atoms within 0.7 Å of the crystal's lattice, carried on beyond its faces, at the start and at the end. A run melts if its rise is over 6% and over twice its error. If instead no element kept 30% of its places, its slab counts as gone, by melting while it settled, provided that a colder run melted. Otherwise it has only left its places, as sliding would do too. It grows if half the melt ends on the lattice, or if the enthalpy fell by 6% and the share on the lattice rose by 10 points, since a cold melt also gives out heat by relaxing.

| T (K) | Rise (%) | N kept (%) | F kept (%) | Al kept (%) | Dy kept (%) | Melt on the lattice (%) | Verdict |
| --- | --- | --- | --- | --- | --- | --- | --- |
| 1210 | -18 ± 9 | 100 | 64 | 100 | 91 | 3 to 3 | steady |
| 1360 | -6 ± 13 | 100 | 48 | 100 | 92 | 3 to 7 | steady |
| 1510 | 10 ± 10 | 61 | 4 | 56 | 29 | 3 to 3 | steady |
| 1660 | 45 ± 12 | 40 | 1 | 46 | 12 | 3 to 2 | melts |
| 1810 | 31 ± 14 | 14 | 1 | 6 | 9 | 5 to 2 | melts |
| 1970 | 12 ± 18 | 8 | 0 | 4 | 5 | 4 to 7 | slab gone |

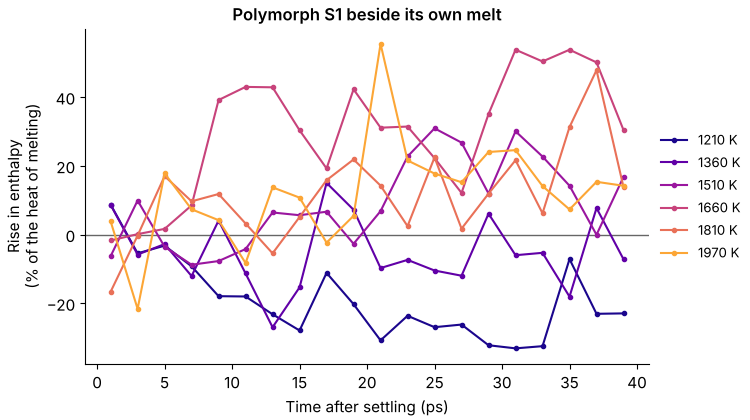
The enthalpy of a box of polymorph S1 and its melt against time, at 6 temperatures, from each run's start and as a share of the heat of melting. A rising line is melting, and a falling one is growth or a relaxing melt. A level line is a slab that neither melts nor grows, or one that has already gone. At 1970 K the slab had gone, but any rise from the run's start to its end is too small or too uncertain to show by itself that it melted.

Beside its own melt it melted from 1660 K, and at 1510 K did not clearly melt in 40 ps. It was never seen to grow, so the melting point may be well below 1660 K, and below runs in which the slab stood. A complex crystal grows far more slowly than it melts, and a slab this thin can melt a little below the bulk. This is melting to a liquid of the same composition, and a real sample may first split into other compounds, which takes longer than any of these runs.

### Runs at fixed temperatures

Independent runs began from the crystal at rest. Each settled for 10 ps and was measured for 20 ps at zero pressure, and then ran for 20 ps in its mean cell with a weak thermostat, so that the vibrations are undisturbed. The temperatures were chosen from the runs above. The enthalpy is measured from the crystal at rest, and errors are from five blocks.

| T set (K) | T found (K) | Enthalpy (meV/atom) | V (Å³/atom) | a (Å) | b (Å) | c (Å) | α (°) | β (°) | γ (°) |
| --- | --- | --- | --- | --- | --- | --- | --- | --- | --- |
| 300 | 300 | 78.3 ± 1.1 | 13.652 ± 0.007 | 5.974 ± 0.002 | 7.908 ± 0.005 | 13.451 ± 0.010 | 72.94 ± 0.08 | 87.45 ± 0.11 | 81.45 ± 0.07 |
| 575 | 569 | 149.9 ± 1.5 | 13.767 ± 0.009 | 5.994 ± 0.002 | 7.930 ± 0.007 | 13.483 ± 0.004 | 72.96 ± 0.05 | 87.37 ± 0.06 | 81.34 ± 0.03 |
| 850 | 857 | 229.3 ± 1.8 | 13.958 ± 0.013 | 6.012 ± 0.003 | 7.967 ± 0.008 | 13.565 ± 0.023 | 72.82 ± 0.18 | 87.27 ± 0.13 | 81.72 ± 0.09 |
| 1125 | 1140 | 311.2 ± 4.1 | 14.157 ± 0.017 | 6.026 ± 0.003 | 8.025 ± 0.012 | 13.615 ± 0.024 | 72.87 ± 0.21 | 87.93 ± 0.28 | 81.96 ± 0.14 |
| 1400 | 1372 | 386.4 ± 5.4 | 14.384 ± 0.018 | 6.033 ± 0.009 | 8.052 ± 0.015 | 13.748 ± 0.030 | 73.20 ± 0.42 | 87.19 ± 0.40 | 82.09 ± 0.26 |

A run that is still changing shows a drift. These are successive tenths of each measured stretch, as the enthalpy in meV per atom and V in Å³ per atom.

| Tenth | 300 K | 575 K | 850 K | 1125 K | 1400 K |
| --- | --- | --- | --- | --- | --- |
| 1 | 76.1, 13.602 | 151.6, 13.773 | 235.1, 13.924 | 294.1, 14.145 | 386.8, 14.462 |
| 2 | 75.4, 13.650 | 158.2, 13.803 | 228.4, 13.979 | 298.0, 14.097 | 387.1, 14.336 |
| 3 | 77.7, 13.672 | 151.1, 13.814 | 221.3, 13.985 | 312.3, 14.094 | 390.5, 14.416 |
| 4 | 80.3, 13.656 | 148.3, 13.715 | 233.3, 14.032 | 312.2, 14.157 | 394.4, 14.473 |
| 5 | 82.7, 13.647 | 151.1, 13.726 | 227.9, 14.009 | 314.2, 14.171 | 413.0, 14.383 |
| 6 | 81.6, 13.666 | 151.2, 13.750 | 226.0, 13.874 | 316.4, 14.116 | 393.1, 14.346 |
| 7 | 78.1, 13.648 | 147.9, 13.788 | 229.8, 13.907 | 326.2, 14.225 | 374.2, 14.296 |
| 8 | 77.3, 13.648 | 148.6, 13.771 | 240.2, 13.958 | 314.4, 14.197 | 374.7, 14.376 |
| 9 | 76.7, 13.695 | 147.6, 13.763 | 228.2, 13.952 | 315.3, 14.276 | 369.5, 14.392 |
| 10 | 77.4, 13.637 | 143.9, 13.764 | 223.2, 13.959 | 309.4, 14.091 | 380.7, 14.359 |

Straight lines were put through the runs at 300, 575, 850 and 1125 K. They take the two coldest runs, and further ones for as long as the framework stands, no element diffuses and the relaxed frame stays within 3 meV per atom of the coldest's (below). A line's slope is Σ (T − T̄) y / Σ (T − T̄)², where T is the temperature found and Σ (T − T̄)² = 394321 K². With y = ln V, the volume's expansion is 17.259/394321 = 44 ± 3 × 10⁻⁶/K. The same for a, b and c gives 10 ± 1, 17 ± 2 and 15 ± 2 × 10⁻⁶/K. With y the enthalpy in meV, the heat capacity is 109282/394321 = 0.2771 meV/K per atom, or 3.22 ± 0.05 k. The errors are from the blocks' errors, or from the points' scatter about the line where that is larger. These are means over that range with classical nuclei, and a classical harmonic crystal has exactly 3 k.

### Whether it survives

The last frame of each run was relaxed at 0 K, cell and all. A crystal that only vibrated returns to its starting energy, one that gathered defects ends above it, and an end below it is a lower structure or distortion that this box can hold. The framework counts as standing if the order's mean over the atoms is over 0.2 and some element's is over 0.3.

| T (K) | N order | F order | Al order | Dy order | Mean order | Relaxed energy (meV/atom) | Relaxed V (Å³/atom) | Atoms off their sites |
| --- | --- | --- | --- | --- | --- | --- | --- | --- |
| 300 | 0.99 | 0.96 | 0.99 | 0.99 | 0.97 | 0.0 | 13.513 | 0 |
| 575 | 0.98 | 0.92 | 0.98 | 0.97 | 0.95 | 0.0 | 13.516 | 0 |
| 850 | 0.97 | 0.87 | 0.97 | 0.96 | 0.91 | 0.0 | 13.513 | 0 |
| 1125 | 0.95 | 0.79 | 0.96 | 0.92 | 0.85 | 0.0 | 13.512 | 0 |
| 1400 | 0.94 | 0.71 | 0.95 | 0.89 | 0.81 | 6.4 | 13.542 | 4 F |

The framework stood for 50 ps at 300, 575, 850, 1125 and 1400 K. Relaxed at 0 K, the last frame from 300, 575, 850 and 1125 K returned to the starting structure. That from 1400 K ended 6.4 meV per atom above the starting structure, with 4 atoms more than 0.7 Å from any starting site of their element. F changed place at 1400 K without travelling far, whether by hops, by groups that turn or by a part that slid.

### Thermal motion

The atoms' paths were followed over the last 40 ps of each run.

The mean squared displacement of N, in Å²:

| Time (ps) | 300 K | 575 K | 850 K | 1125 K | 1400 K |
| --- | --- | --- | --- | --- | --- |
| 0.05 | 0.022 | 0.043 | 0.067 | 0.094 | 0.115 |
| 0.10 | 0.024 | 0.047 | 0.073 | 0.102 | 0.127 |
| 0.15 | 0.030 | 0.057 | 0.088 | 0.123 | 0.152 |
| 0.25 | 0.030 | 0.059 | 0.093 | 0.132 | 0.170 |
| 0.45 | 0.026 | 0.053 | 0.082 | 0.123 | 0.161 |
| 0.75 | 0.027 | 0.051 | 0.080 | 0.115 | 0.150 |
| 1.35 | 0.027 | 0.054 | 0.083 | 0.120 | 0.156 |
| 2.30 | 0.028 | 0.054 | 0.083 | 0.117 | 0.155 |
| 4.00 | 0.026 | 0.052 | 0.081 | 0.116 | 0.160 |
| 6.00 | 0.027 | 0.051 | 0.082 | 0.114 | 0.157 |
| 8.00 | 0.025 | 0.055 | 0.080 | 0.113 | 0.155 |
| 10.00 | 0.027 | 0.051 | 0.083 | 0.120 | 0.155 |
| 12.00 | 0.027 | 0.053 | 0.080 | 0.107 | 0.152 |
| 14.00 | 0.026 | 0.054 | 0.078 | 0.115 | 0.153 |
| 16.00 | 0.024 | 0.054 | 0.088 | 0.114 | 0.161 |

The mean squared displacement of F, in Å²:

| Time (ps) | 300 K | 575 K | 850 K | 1125 K | 1400 K |
| --- | --- | --- | --- | --- | --- |
| 0.05 | 0.054 | 0.104 | 0.157 | 0.215 | 0.258 |
| 0.10 | 0.077 | 0.151 | 0.236 | 0.334 | 0.418 |
| 0.15 | 0.081 | 0.160 | 0.252 | 0.370 | 0.484 |
| 0.25 | 0.078 | 0.156 | 0.248 | 0.380 | 0.539 |
| 0.45 | 0.078 | 0.156 | 0.249 | 0.403 | 0.614 |
| 0.75 | 0.070 | 0.141 | 0.227 | 0.381 | 0.649 |
| 1.35 | 0.078 | 0.153 | 0.239 | 0.407 | 0.766 |
| 2.30 | 0.079 | 0.154 | 0.242 | 0.425 | 0.903 |
| 4.00 | 0.079 | 0.147 | 0.234 | 0.445 | 1.132 |
| 6.00 | 0.074 | 0.149 | 0.240 | 0.465 | 1.409 |
| 8.00 | 0.075 | 0.149 | 0.234 | 0.486 | 1.655 |
| 10.00 | 0.073 | 0.141 | 0.237 | 0.515 | 1.835 |
| 12.00 | 0.076 | 0.148 | 0.245 | 0.546 | 2.075 |
| 14.00 | 0.075 | 0.145 | 0.228 | 0.589 | 2.241 |
| 16.00 | 0.072 | 0.151 | 0.240 | 0.597 | 2.424 |

The mean squared displacement of Al, in Å²:

| Time (ps) | 300 K | 575 K | 850 K | 1125 K | 1400 K |
| --- | --- | --- | --- | --- | --- |
| 0.05 | 0.022 | 0.042 | 0.064 | 0.089 | 0.109 |
| 0.10 | 0.022 | 0.044 | 0.069 | 0.100 | 0.127 |
| 0.15 | 0.025 | 0.049 | 0.077 | 0.112 | 0.146 |
| 0.25 | 0.026 | 0.053 | 0.084 | 0.126 | 0.170 |
| 0.45 | 0.024 | 0.048 | 0.077 | 0.119 | 0.161 |
| 0.75 | 0.024 | 0.047 | 0.073 | 0.111 | 0.152 |
| 1.35 | 0.025 | 0.050 | 0.076 | 0.115 | 0.157 |
| 2.30 | 0.025 | 0.049 | 0.077 | 0.112 | 0.156 |
| 4.00 | 0.023 | 0.047 | 0.073 | 0.112 | 0.163 |
| 6.00 | 0.023 | 0.046 | 0.074 | 0.116 | 0.157 |
| 8.00 | 0.024 | 0.049 | 0.074 | 0.111 | 0.171 |
| 10.00 | 0.026 | 0.046 | 0.073 | 0.122 | 0.162 |
| 12.00 | 0.023 | 0.046 | 0.074 | 0.099 | 0.155 |
| 14.00 | 0.023 | 0.049 | 0.075 | 0.117 | 0.153 |
| 16.00 | 0.022 | 0.051 | 0.076 | 0.105 | 0.164 |

The mean squared displacement of Dy, in Å²:

| Time (ps) | 300 K | 575 K | 850 K | 1125 K | 1400 K |
| --- | --- | --- | --- | --- | --- |
| 0.05 | 0.010 | 0.019 | 0.029 | 0.039 | 0.047 |
| 0.10 | 0.027 | 0.053 | 0.081 | 0.113 | 0.135 |
| 0.15 | 0.039 | 0.077 | 0.120 | 0.171 | 0.210 |
| 0.25 | 0.042 | 0.085 | 0.138 | 0.209 | 0.270 |
| 0.45 | 0.036 | 0.072 | 0.116 | 0.192 | 0.272 |
| 0.75 | 0.032 | 0.063 | 0.101 | 0.165 | 0.247 |
| 1.35 | 0.037 | 0.073 | 0.114 | 0.178 | 0.268 |
| 2.30 | 0.038 | 0.072 | 0.115 | 0.179 | 0.275 |
| 4.00 | 0.038 | 0.068 | 0.107 | 0.178 | 0.282 |
| 6.00 | 0.034 | 0.068 | 0.106 | 0.177 | 0.272 |
| 8.00 | 0.033 | 0.067 | 0.108 | 0.173 | 0.284 |
| 10.00 | 0.032 | 0.065 | 0.112 | 0.176 | 0.278 |
| 12.00 | 0.033 | 0.067 | 0.111 | 0.171 | 0.263 |
| 14.00 | 0.034 | 0.068 | 0.106 | 0.170 | 0.274 |
| 16.00 | 0.031 | 0.067 | 0.106 | 0.173 | 0.279 |

U is the variance of an atom's position along one direction, for the atoms that kept to one site, with their mean position over each picosecond within 1 Å of it, and B = 8π²U is the thermal factor that diffraction would measure. Their errors are from the scatter among copies of one site, and from how far the run was off its temperature, and are doubled, since the copies don't move independently. The counts and the furthest move compare an atom's mean position in the last picosecond with that in the first, so they leave out vibration and fast turning. D is a sixth of the slope of the mean squared displacement, between a tenth and four tenths of the run. It is resolved if it's over three times its error, from resampling the atoms, and ten atoms went beyond 2 Å, or if it's over twice its error and five went beyond 6 Å. The element then diffuses if two went beyond 6 Å, and otherwise D is an upper limit. Short of that, it changes place if any atom went beyond 2 Å, and strays if over a quarter of its atoms didn't keep to one site. Otherwise it vibrates, off its site if half its atoms ended over 0.5 Å from any.

| T (K) | Element | Atoms | Kept one site | Median from a site (Å) | U (Å²) | B (Å²) | Over 2 Å | Over 6 Å | Furthest (Å) | D (cm²/s) | Verdict |
| --- | --- | --- | --- | --- | --- | --- | --- | --- | --- | --- | --- |
| 300 | N | 36 | 36 | 0.02 | 0.0044 ± 0.0001 | 0.34 ± 0.01 | 0 | 0 | 0.1 | not resolved | vibrates |
| 300 | F | 144 | 144 | 0.03 | 0.0123 ± 0.0001 | 0.97 ± 0.01 | 0 | 0 | 0.2 | not resolved | vibrates |
| 300 | Al | 24 | 24 | 0.01 | 0.0039 ± 0.0001 | 0.31 ± 0.01 | 0 | 0 | 0.0 | not resolved | vibrates |
| 300 | Dy | 60 | 60 | 0.02 | 0.0055 ± 0.0001 | 0.44 ± 0.01 | 0 | 0 | 0.1 | not resolved | vibrates |
| 575 | N | 36 | 36 | 0.02 | 0.0086 ± 0.0002 | 0.68 ± 0.02 | 0 | 0 | 0.1 | not resolved | vibrates |
| 575 | F | 144 | 144 | 0.04 | 0.0243 ± 0.0006 | 1.92 ± 0.04 | 0 | 0 | 0.1 | not resolved | vibrates |
| 575 | Al | 24 | 24 | 0.03 | 0.0077 ± 0.0002 | 0.61 ± 0.02 | 0 | 0 | 0.1 | not resolved | vibrates |
| 575 | Dy | 60 | 60 | 0.03 | 0.0111 ± 0.0003 | 0.87 ± 0.02 | 0 | 0 | 0.1 | not resolved | vibrates |
| 850 | N | 36 | 36 | 0.04 | 0.0134 ± 0.0003 | 1.06 ± 0.02 | 0 | 0 | 0.1 | not resolved | vibrates |
| 850 | F | 144 | 144 | 0.06 | 0.0391 ± 0.0008 | 3.09 ± 0.06 | 0 | 0 | 0.4 | not resolved | vibrates |
| 850 | Al | 24 | 24 | 0.03 | 0.0122 ± 0.0003 | 0.97 ± 0.02 | 0 | 0 | 0.1 | not resolved | vibrates |
| 850 | Dy | 60 | 60 | 0.05 | 0.0180 ± 0.0005 | 1.42 ± 0.04 | 0 | 0 | 0.2 | not resolved | vibrates |
| 1125 | N | 36 | 36 | 0.05 | 0.0196 ± 0.0006 | 1.55 ± 0.05 | 0 | 0 | 0.1 | not resolved | vibrates |
| 1125 | F | 144 | 122 | 0.09 | 0.0597 ± 0.0019 | 4.71 ± 0.15 | 14 | 0 | 4.1 | not resolved | changes place |
| 1125 | Al | 24 | 24 | 0.04 | 0.0187 ± 0.0006 | 1.48 ± 0.05 | 0 | 0 | 0.2 | not resolved | vibrates |
| 1125 | Dy | 60 | 60 | 0.06 | 0.0294 ± 0.0012 | 2.32 ± 0.10 | 0 | 0 | 0.4 | not resolved | vibrates |
| 1400 | N | 36 | 36 | 0.08 | 0.0259 ± 0.0011 | 2.05 ± 0.08 | 0 | 0 | 0.2 | not resolved | vibrates |
| 1400 | F | 144 | 72 | 0.18 | 0.0793 ± 0.0037 | 6.26 ± 0.29 | 58 | 1 | 7.0 | at most 1.77e-6 ± 3.01e-7 | changes place |
| 1400 | Al | 24 | 24 | 0.06 | 0.0261 ± 0.0011 | 2.06 ± 0.09 | 0 | 0 | 0.2 | not resolved | vibrates |
| 1400 | Dy | 60 | 60 | 0.11 | 0.0461 ± 0.0022 | 3.64 ± 0.17 | 0 | 0 | 0.4 | not resolved | vibrates |

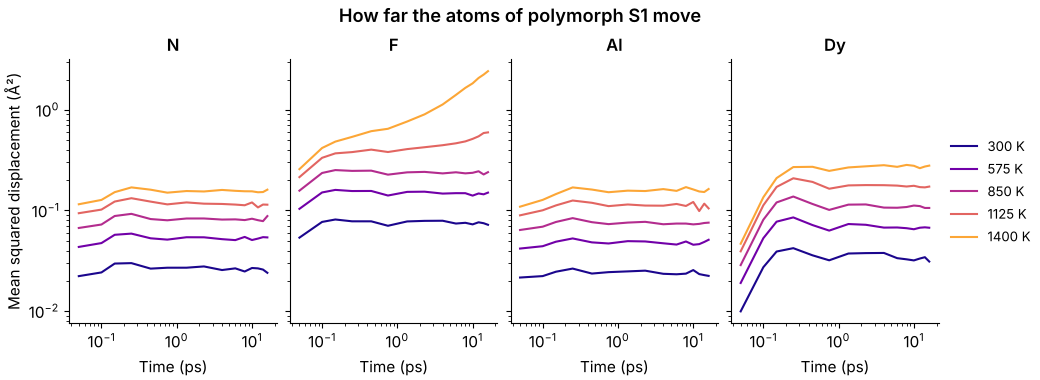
Each element's mean squared displacement against time in polymorph S1, with no defects put in. A level line is bounded motion, such as vibration or a group's turning, and one that keeps rising is hopping, diffusion or the sliding of layers or chains.

### Radial distributions

g(r) is the density of one element's atoms at a distance r from another's, over their mean density. It was gathered in the mean cell in steps of 0.05 Å, and is printed in steps of 0.1 Å from the first that isn't empty.

At 300 K:

| r (Å) | N–N | N–F | N–Al | N–Dy | F–F | F–Al | F–Dy | Al–Al | Al–Dy | Dy–Dy |
| --- | --- | --- | --- | --- | --- | --- | --- | --- | --- | --- |
| 1.65 | 0 | 0 | 0.02 | 0 | 0 | 0.01 | 0 | 0 | 0 | 0 |
| 1.75 | 0 | 0 | 9.55 | 0 | 0 | 1.37 | 0 | 0 | 0 | 0 |
| 1.85 | 0 | 0 | 50.93 | 0 | 0 | 3.21 | 0 | 0 | 0 | 0 |
| 1.95 | 0 | 0 | 9.11 | 0 | 0 | 1.09 | 0 | 0 | 0 | 0 |
| 2.05 | 0 | 0 | 0.21 | 0 | 0 | 0.12 | 0.38 | 0 | 0 | 0 |
| 2.15 | 0 | 0 | 0 | 0.84 | 0 | 0.01 | 3.74 | 0 | 0 | 0 |
| 2.25 | 0 | 0 | 0 | 6.60 | 0.01 | 0 | 7.19 | 0 | 0 | 0 |
| 2.35 | 0 | 0 | 0 | 7.67 | 0.17 | 0 | 6.61 | 0 | 0 | 0 |
| 2.45 | 0 | 0.03 | 0 | 2.41 | 1.06 | 0 | 3.22 | 0 | 0 | 0 |
| 2.55 | 0 | 0.32 | 0 | 0.24 | 2.17 | 0 | 1.09 | 0 | 0 | 0 |
| 2.65 | 0 | 0.64 | 0 | 0 | 2.59 | 0 | 0.28 | 0 | 0 | 0 |
| 2.75 | 0.35 | 0.92 | 0 | 0 | 2.66 | 0.03 | 0.09 | 0.05 | 0.12 | 0 |
| 2.85 | 3.56 | 1.68 | 0 | 0 | 2.47 | 0.12 | 0.06 | 1.72 | 2.31 | 0 |
| 2.95 | 6.73 | 2.26 | 0 | 0 | 2.19 | 0.37 | 0.07 | 12.95 | 3.43 | 0 |
| 3.05 | 8.28 | 2.00 | 0 | 0 | 1.88 | 0.64 | 0.07 | 10.99 | 2.58 | 0 |
| 3.15 | 5.85 | 1.21 | 0 | 0.01 | 1.50 | 0.71 | 0.10 | 0.95 | 1.99 | 0 |
| 3.25 | 3.47 | 0.91 | 0.02 | 0.05 | 1.23 | 0.63 | 0.23 | 0.69 | 1.31 | 0 |
| 3.35 | 4.15 | 0.98 | 0.19 | 0.20 | 1.01 | 0.72 | 0.35 | 4.31 | 2.08 | 0.01 |
| 3.45 | 5.17 | 1.01 | 1.29 | 0.67 | 0.84 | 1.03 | 0.49 | 4.52 | 1.00 | 0.34 |
| 3.55 | 3.34 | 0.93 | 2.46 | 1.20 | 0.79 | 1.29 | 0.54 | 0.78 | 0.56 | 1.61 |
| 3.65 | 0.90 | 0.59 | 1.89 | 1.09 | 0.76 | 1.00 | 0.60 | 0.03 | 1.44 | 1.97 |
| 3.75 | 0.06 | 0.32 | 1.36 | 0.43 | 0.63 | 0.84 | 0.62 | 0.04 | 2.01 | 2.30 |
| 3.85 | 0 | 0.47 | 2.57 | 0.09 | 0.54 | 0.92 | 0.69 | 0.49 | 1.93 | 2.88 |
| 3.95 | 0.06 | 0.71 | 3.71 | 0.03 | 0.58 | 0.92 | 0.77 | 2.56 | 1.35 | 2.85 |
| 4.05 | 0.40 | 0.72 | 3.71 | 0.27 | 0.76 | 0.93 | 0.93 | 3.11 | 1.43 | 2.50 |
| 4.15 | 0.94 | 0.47 | 2.99 | 0.73 | 1.12 | 0.80 | 1.09 | 1.13 | 0.91 | 2.25 |
| 4.25 | 1.15 | 0.29 | 1.56 | 0.94 | 1.39 | 0.80 | 1.20 | 0.13 | 0.54 | 1.95 |
| 4.35 | 0.38 | 0.28 | 1.61 | 0.80 | 1.25 | 0.96 | 1.25 | 0.93 | 0.50 | 1.71 |
| 4.45 | 0.08 | 0.66 | 2.05 | 0.83 | 1.07 | 0.98 | 1.35 | 2.55 | 0.23 | 1.21 |
| 4.55 | 0.40 | 1.02 | 3.23 | 1.34 | 1.00 | 1.07 | 1.50 | 1.99 | 0.06 | 0.78 |
| 4.65 | 0.91 | 0.79 | 3.12 | 1.95 | 0.96 | 0.90 | 1.65 | 0.40 | 0.03 | 0.55 |
| 4.75 | 0.81 | 0.67 | 0.94 | 2.42 | 0.88 | 0.70 | 1.79 | 0.02 | 0.18 | 0.37 |
| 4.85 | 0.27 | 0.66 | 0.16 | 2.95 | 0.91 | 0.79 | 1.83 | 0 | 0.47 | 0.20 |
| 4.95 | 0.24 | 0.68 | 0.80 | 2.82 | 0.90 | 0.81 | 1.58 | 0.01 | 0.76 | 0.43 |
| 5.05 | 1.05 | 0.78 | 2.46 | 1.97 | 0.91 | 0.92 | 1.20 | 0.53 | 1.23 | 0.63 |
| 5.15 | 1.99 | 1.07 | 2.12 | 0.94 | 0.92 | 1.13 | 0.92 | 2.92 | 1.63 | 0.50 |
| 5.25 | 2.03 | 1.38 | 0.61 | 0.32 | 1.00 | 1.14 | 0.77 | 3.74 | 1.24 | 0.48 |
| 5.35 | 2.26 | 1.45 | 0.11 | 0.19 | 1.12 | 0.98 | 0.65 | 1.40 | 0.85 | 0.74 |
| 5.45 | 3.15 | 1.12 | 0.19 | 0.29 | 1.18 | 0.85 | 0.57 | 0.15 | 0.55 | 0.76 |
| 5.55 | 3.21 | 1.03 | 0.67 | 0.29 | 1.16 | 0.72 | 0.54 | 0.01 | 0.34 | 0.64 |
| 5.65 | 1.98 | 1.05 | 0.42 | 0.37 | 1.07 | 0.54 | 0.60 | 0 | 0.57 | 0.63 |
| 5.75 | 1.62 | 0.97 | 0.51 | 0.49 | 1.08 | 0.39 | 0.79 | 0.02 | 1.17 | 0.95 |
| 5.85 | 1.15 | 0.90 | 0.75 | 0.74 | 1.20 | 0.53 | 0.86 | 1.11 | 1.34 | 1.75 |
| 5.95 | 2.19 | 0.95 | 1.09 | 0.75 | 1.22 | 0.86 | 0.93 | 3.12 | 1.23 | 2.37 |

At 575 K:

| r (Å) | N–N | N–F | N–Al | N–Dy | F–F | F–Al | F–Dy | Al–Al | Al–Dy | Dy–Dy |
| --- | --- | --- | --- | --- | --- | --- | --- | --- | --- | --- |
| 1.65 | 0 | 0 | 0.07 | 0 | 0 | 0.11 | 0 | 0 | 0 | 0 |
| 1.75 | 0 | 0 | 14.63 | 0 | 0 | 1.49 | 0 | 0 | 0 | 0 |
| 1.85 | 0 | 0 | 39.81 | 0 | 0 | 2.54 | 0 | 0 | 0 | 0 |
| 1.95 | 0 | 0 | 14.56 | 0 | 0 | 1.23 | 0.03 | 0 | 0 | 0 |
| 2.05 | 0 | 0 | 1.00 | 0.07 | 0 | 0.35 | 0.78 | 0 | 0 | 0 |
| 2.15 | 0 | 0 | 0.03 | 1.52 | 0 | 0.07 | 4.02 | 0 | 0 | 0 |
| 2.25 | 0 | 0 | 0.01 | 5.69 | 0.06 | 0.01 | 6.49 | 0 | 0 | 0 |
| 2.35 | 0 | 0 | 0 | 6.83 | 0.38 | 0.01 | 5.67 | 0 | 0 | 0 |
| 2.45 | 0 | 0.08 | 0 | 2.76 | 1.17 | 0 | 3.27 | 0 | 0 | 0 |
| 2.55 | 0 | 0.34 | 0 | 0.81 | 2.07 | 0.01 | 1.55 | 0 | 0 | 0 |
| 2.65 | 0.09 | 0.67 | 0 | 0.07 | 2.43 | 0.03 | 0.55 | 0 | 0.01 | 0 |
| 2.75 | 0.60 | 1.05 | 0 | 0.02 | 2.56 | 0.08 | 0.24 | 0.16 | 0.33 | 0 |
| 2.85 | 3.37 | 1.64 | 0 | 0 | 2.34 | 0.23 | 0.11 | 3.30 | 2.09 | 0 |
| 2.95 | 6.52 | 1.98 | 0 | 0.01 | 2.10 | 0.37 | 0.09 | 10.55 | 3.24 | 0 |
| 3.05 | 7.75 | 1.81 | 0 | 0.01 | 1.81 | 0.50 | 0.10 | 9.50 | 2.56 | 0 |
| 3.15 | 5.86 | 1.46 | 0.01 | 0.04 | 1.60 | 0.65 | 0.15 | 3.08 | 2.08 | 0 |
| 3.25 | 4.24 | 1.06 | 0.08 | 0.10 | 1.23 | 0.68 | 0.26 | 1.65 | 1.55 | 0 |
| 3.35 | 4.19 | 0.94 | 0.47 | 0.30 | 1.08 | 0.79 | 0.37 | 3.65 | 1.62 | 0.05 |
| 3.45 | 4.35 | 0.89 | 1.17 | 0.61 | 0.93 | 0.99 | 0.41 | 3.71 | 1.16 | 0.44 |
| 3.55 | 3.22 | 0.78 | 2.03 | 0.91 | 0.78 | 1.12 | 0.49 | 1.43 | 0.88 | 1.31 |
| 3.65 | 1.45 | 0.65 | 1.81 | 0.98 | 0.74 | 1.03 | 0.56 | 0.23 | 1.31 | 1.99 |
| 3.75 | 0.37 | 0.48 | 1.85 | 0.53 | 0.66 | 0.92 | 0.62 | 0.14 | 1.89 | 2.44 |
| 3.85 | 0.07 | 0.48 | 2.46 | 0.20 | 0.59 | 0.90 | 0.73 | 0.98 | 1.82 | 2.61 |
| 3.95 | 0.19 | 0.60 | 3.35 | 0.12 | 0.65 | 0.92 | 0.80 | 1.98 | 1.56 | 2.85 |
| 4.05 | 0.49 | 0.62 | 3.65 | 0.32 | 0.83 | 0.85 | 0.94 | 2.46 | 1.23 | 2.62 |
| 4.15 | 0.78 | 0.54 | 2.87 | 0.65 | 1.05 | 0.78 | 1.06 | 1.40 | 1.04 | 2.15 |
| 4.25 | 0.82 | 0.40 | 2.01 | 0.83 | 1.26 | 0.85 | 1.16 | 0.69 | 0.69 | 1.98 |
| 4.35 | 0.48 | 0.41 | 1.72 | 0.87 | 1.23 | 0.98 | 1.21 | 1.08 | 0.41 | 1.61 |
| 4.45 | 0.32 | 0.66 | 1.92 | 0.93 | 1.11 | 1.04 | 1.37 | 1.81 | 0.26 | 1.34 |
| 4.55 | 0.42 | 0.85 | 2.92 | 1.32 | 1.01 | 0.99 | 1.45 | 1.66 | 0.11 | 0.92 |
| 4.65 | 0.65 | 0.82 | 2.81 | 1.93 | 0.95 | 0.90 | 1.61 | 0.87 | 0.08 | 0.54 |
| 4.75 | 0.78 | 0.70 | 1.41 | 2.40 | 0.90 | 0.80 | 1.75 | 0.25 | 0.22 | 0.39 |
| 4.85 | 0.49 | 0.66 | 0.55 | 2.74 | 0.89 | 0.77 | 1.75 | 0.06 | 0.47 | 0.34 |
| 4.95 | 0.41 | 0.70 | 0.91 | 2.53 | 0.94 | 0.83 | 1.54 | 0.15 | 0.76 | 0.45 |
| 5.05 | 1.06 | 0.84 | 1.86 | 1.96 | 0.95 | 0.94 | 1.25 | 0.97 | 1.11 | 0.50 |
| 5.15 | 1.65 | 1.04 | 1.93 | 1.18 | 0.97 | 1.03 | 0.98 | 2.20 | 1.39 | 0.55 |
| 5.25 | 1.87 | 1.25 | 0.94 | 0.53 | 0.99 | 1.04 | 0.85 | 2.73 | 1.28 | 0.59 |
| 5.35 | 2.36 | 1.31 | 0.35 | 0.30 | 1.06 | 1.01 | 0.70 | 2.05 | 0.89 | 0.63 |
| 5.45 | 3.02 | 1.20 | 0.26 | 0.29 | 1.09 | 0.86 | 0.61 | 0.57 | 0.65 | 0.72 |
| 5.55 | 2.89 | 1.13 | 0.47 | 0.30 | 1.13 | 0.71 | 0.57 | 0.09 | 0.50 | 0.68 |
| 5.65 | 2.29 | 1.05 | 0.56 | 0.39 | 1.13 | 0.61 | 0.65 | 0.02 | 0.61 | 0.74 |
| 5.75 | 1.62 | 0.97 | 0.53 | 0.48 | 1.14 | 0.56 | 0.73 | 0.16 | 1.01 | 1.05 |
| 5.85 | 1.46 | 0.95 | 0.78 | 0.61 | 1.14 | 0.61 | 0.83 | 1.01 | 1.20 | 1.59 |
| 5.95 | 1.73 | 0.93 | 0.91 | 0.74 | 1.15 | 0.83 | 0.95 | 2.42 | 1.40 | 1.92 |

At 850 K:

| r (Å) | N–N | N–F | N–Al | N–Dy | F–F | F–Al | F–Dy | Al–Al | Al–Dy | Dy–Dy |
| --- | --- | --- | --- | --- | --- | --- | --- | --- | --- | --- |
| 1.65 | 0 | 0 | 0.44 | 0 | 0 | 0.20 | 0 | 0 | 0 | 0 |
| 1.75 | 0 | 0 | 15.36 | 0 | 0 | 1.51 | 0 | 0 | 0 | 0 |
| 1.85 | 0 | 0 | 35.79 | 0 | 0 | 2.08 | 0 | 0 | 0 | 0 |
| 1.95 | 0 | 0 | 16.05 | 0 | 0 | 1.24 | 0.08 | 0 | 0 | 0 |
| 2.05 | 0 | 0 | 2.69 | 0.21 | 0 | 0.46 | 1.15 | 0 | 0 | 0 |
| 2.15 | 0 | 0 | 0.25 | 1.99 | 0.01 | 0.19 | 4.25 | 0 | 0 | 0 |
| 2.25 | 0 | 0 | 0.03 | 5.17 | 0.13 | 0.06 | 5.80 | 0 | 0 | 0 |
| 2.35 | 0 | 0.01 | 0 | 5.59 | 0.53 | 0.02 | 5.08 | 0 | 0 | 0 |
| 2.45 | 0 | 0.10 | 0 | 3.31 | 1.17 | 0.03 | 3.20 | 0 | 0 | 0 |
| 2.55 | 0 | 0.36 | 0 | 1.16 | 1.96 | 0.05 | 1.68 | 0 | 0 | 0 |
| 2.65 | 0.09 | 0.69 | 0 | 0.39 | 2.34 | 0.11 | 0.90 | 0.09 | 0.03 | 0 |
| 2.75 | 0.82 | 1.17 | 0 | 0.06 | 2.41 | 0.12 | 0.41 | 0.67 | 0.50 | 0 |
| 2.85 | 3.19 | 1.60 | 0 | 0.02 | 2.31 | 0.28 | 0.22 | 3.41 | 1.99 | 0 |
| 2.95 | 6.10 | 1.85 | 0 | 0.02 | 2.02 | 0.33 | 0.15 | 9.02 | 2.75 | 0 |
| 3.05 | 7.09 | 1.78 | 0.01 | 0.05 | 1.76 | 0.47 | 0.13 | 8.50 | 2.55 | 0 |
| 3.15 | 6.51 | 1.38 | 0.03 | 0.10 | 1.52 | 0.58 | 0.17 | 4.22 | 2.06 | 0 |
| 3.25 | 4.41 | 1.20 | 0.14 | 0.14 | 1.34 | 0.65 | 0.23 | 2.78 | 1.81 | 0.01 |
| 3.35 | 4.11 | 0.98 | 0.52 | 0.30 | 1.06 | 0.81 | 0.31 | 3.36 | 1.56 | 0.16 |
| 3.45 | 3.85 | 0.80 | 1.11 | 0.53 | 0.96 | 0.92 | 0.37 | 3.38 | 1.35 | 0.50 |
| 3.55 | 3.08 | 0.76 | 1.68 | 0.69 | 0.82 | 1.03 | 0.49 | 1.32 | 0.97 | 1.21 |
| 3.65 | 1.93 | 0.66 | 1.87 | 0.75 | 0.78 | 1.03 | 0.58 | 0.74 | 1.30 | 1.92 |
| 3.75 | 0.78 | 0.55 | 2.05 | 0.58 | 0.68 | 1.04 | 0.60 | 0.43 | 1.70 | 2.18 |
| 3.85 | 0.34 | 0.54 | 2.38 | 0.39 | 0.66 | 0.87 | 0.73 | 0.96 | 1.79 | 2.55 |
| 3.95 | 0.29 | 0.56 | 2.87 | 0.30 | 0.73 | 0.88 | 0.83 | 1.62 | 1.58 | 2.67 |
| 4.05 | 0.45 | 0.58 | 3.32 | 0.37 | 0.86 | 0.83 | 0.91 | 1.85 | 1.30 | 2.51 |
| 4.15 | 0.63 | 0.52 | 2.95 | 0.57 | 1.03 | 0.86 | 0.99 | 1.73 | 1.02 | 2.38 |
| 4.25 | 0.74 | 0.51 | 2.42 | 0.78 | 1.17 | 0.88 | 1.13 | 1.04 | 0.67 | 1.98 |
| 4.35 | 0.48 | 0.51 | 2.00 | 0.91 | 1.17 | 0.98 | 1.21 | 1.18 | 0.49 | 1.67 |
| 4.45 | 0.48 | 0.62 | 2.10 | 0.99 | 1.13 | 0.98 | 1.33 | 1.57 | 0.31 | 1.38 |
| 4.55 | 0.43 | 0.77 | 2.64 | 1.33 | 1.03 | 0.94 | 1.43 | 1.51 | 0.18 | 1.02 |
| 4.65 | 0.62 | 0.75 | 2.59 | 1.82 | 0.96 | 0.97 | 1.55 | 1.12 | 0.17 | 0.63 |
| 4.75 | 0.63 | 0.74 | 1.66 | 2.20 | 0.94 | 0.84 | 1.67 | 0.32 | 0.25 | 0.47 |
| 4.85 | 0.53 | 0.71 | 0.93 | 2.53 | 0.93 | 0.84 | 1.69 | 0.17 | 0.43 | 0.40 |
| 4.95 | 0.67 | 0.75 | 1.04 | 2.45 | 0.94 | 0.84 | 1.52 | 0.36 | 0.75 | 0.41 |
| 5.05 | 1.02 | 0.83 | 1.37 | 1.97 | 0.92 | 0.90 | 1.31 | 0.87 | 0.98 | 0.55 |
| 5.15 | 1.47 | 0.96 | 1.62 | 1.35 | 0.96 | 0.98 | 1.05 | 1.59 | 1.22 | 0.53 |
| 5.25 | 1.92 | 1.11 | 1.18 | 0.75 | 1.00 | 0.96 | 0.92 | 2.26 | 1.24 | 0.57 |
| 5.35 | 2.26 | 1.23 | 0.66 | 0.47 | 1.05 | 0.92 | 0.76 | 2.01 | 0.96 | 0.57 |
| 5.45 | 2.60 | 1.25 | 0.39 | 0.34 | 1.08 | 0.85 | 0.67 | 1.25 | 0.76 | 0.63 |
| 5.55 | 2.59 | 1.17 | 0.43 | 0.34 | 1.09 | 0.79 | 0.65 | 0.42 | 0.58 | 0.65 |
| 5.65 | 2.40 | 1.08 | 0.53 | 0.38 | 1.12 | 0.71 | 0.66 | 0.08 | 0.68 | 0.79 |
| 5.75 | 2.03 | 0.99 | 0.60 | 0.47 | 1.14 | 0.63 | 0.72 | 0.31 | 0.89 | 1.10 |
| 5.85 | 1.63 | 0.97 | 0.71 | 0.55 | 1.12 | 0.68 | 0.81 | 0.92 | 1.16 | 1.38 |
| 5.95 | 1.62 | 0.94 | 0.86 | 0.70 | 1.12 | 0.80 | 0.90 | 1.96 | 1.34 | 1.70 |

At 1125 K:

| r (Å) | N–N | N–F | N–Al | N–Dy | F–F | F–Al | F–Dy | Al–Al | Al–Dy | Dy–Dy |
| --- | --- | --- | --- | --- | --- | --- | --- | --- | --- | --- |
| 1.55 | 0 | 0 | 0.03 | 0 | 0 | 0.03 | 0 | 0 | 0 | 0 |
| 1.65 | 0 | 0 | 1.21 | 0 | 0 | 0.30 | 0 | 0 | 0 | 0 |
| 1.75 | 0 | 0 | 16.13 | 0 | 0 | 1.45 | 0 | 0 | 0 | 0 |
| 1.85 | 0 | 0 | 31.62 | 0 | 0 | 1.73 | 0.01 | 0 | 0 | 0 |
| 1.95 | 0 | 0 | 17.03 | 0.01 | 0 | 1.14 | 0.23 | 0 | 0 | 0 |
| 2.05 | 0 | 0 | 4.23 | 0.41 | 0 | 0.50 | 1.61 | 0 | 0 | 0 |
| 2.15 | 0 | 0 | 0.89 | 2.31 | 0.05 | 0.29 | 4.24 | 0 | 0 | 0 |
| 2.25 | 0 | 0 | 0.07 | 4.89 | 0.22 | 0.11 | 5.28 | 0 | 0 | 0 |
| 2.35 | 0 | 0.02 | 0 | 4.84 | 0.61 | 0.09 | 4.53 | 0 | 0 | 0 |
| 2.45 | 0 | 0.12 | 0 | 3.22 | 1.25 | 0.09 | 2.93 | 0 | 0 | 0 |
| 2.55 | 0.01 | 0.35 | 0 | 1.45 | 1.78 | 0.09 | 1.85 | 0 | 0.01 | 0 |
| 2.65 | 0.17 | 0.73 | 0 | 0.62 | 2.23 | 0.16 | 1.02 | 0.20 | 0.10 | 0 |
| 2.75 | 0.95 | 1.16 | 0 | 0.19 | 2.25 | 0.18 | 0.60 | 1.22 | 0.56 | 0 |
| 2.85 | 3.26 | 1.64 | 0 | 0.08 | 2.24 | 0.25 | 0.39 | 4.25 | 1.96 | 0 |
| 2.95 | 5.59 | 1.79 | 0 | 0.07 | 2.02 | 0.40 | 0.26 | 7.24 | 2.53 | 0 |
| 3.05 | 6.80 | 1.63 | 0.01 | 0.06 | 1.75 | 0.48 | 0.22 | 7.75 | 2.52 | 0 |
| 3.15 | 6.09 | 1.45 | 0.07 | 0.12 | 1.50 | 0.56 | 0.20 | 5.32 | 2.05 | 0 |
| 3.25 | 5.01 | 1.20 | 0.27 | 0.23 | 1.32 | 0.67 | 0.24 | 3.56 | 1.78 | 0.05 |
| 3.35 | 3.91 | 0.97 | 0.51 | 0.36 | 1.13 | 0.80 | 0.30 | 3.19 | 1.57 | 0.19 |
| 3.45 | 3.69 | 0.87 | 1.04 | 0.52 | 0.98 | 0.78 | 0.37 | 3.00 | 1.33 | 0.62 |
| 3.55 | 2.90 | 0.73 | 1.56 | 0.60 | 0.88 | 1.05 | 0.45 | 1.68 | 1.12 | 1.23 |
| 3.65 | 2.26 | 0.68 | 1.89 | 0.58 | 0.78 | 1.02 | 0.54 | 0.84 | 1.32 | 1.71 |
| 3.75 | 1.12 | 0.62 | 1.92 | 0.55 | 0.72 | 0.93 | 0.63 | 0.63 | 1.56 | 2.07 |
| 3.85 | 0.62 | 0.58 | 2.33 | 0.45 | 0.71 | 0.90 | 0.72 | 1.05 | 1.86 | 2.38 |
| 3.95 | 0.44 | 0.50 | 2.73 | 0.41 | 0.78 | 0.87 | 0.79 | 1.38 | 1.55 | 2.52 |
| 4.05 | 0.42 | 0.53 | 3.14 | 0.40 | 0.89 | 0.88 | 0.93 | 1.83 | 1.33 | 2.41 |
| 4.15 | 0.57 | 0.52 | 2.98 | 0.54 | 1.01 | 0.85 | 1.03 | 1.59 | 1.02 | 2.43 |
| 4.25 | 0.62 | 0.53 | 2.62 | 0.72 | 1.11 | 0.86 | 1.13 | 1.11 | 0.74 | 2.09 |
| 4.35 | 0.63 | 0.54 | 2.21 | 0.89 | 1.14 | 0.95 | 1.22 | 1.12 | 0.50 | 1.78 |
| 4.45 | 0.39 | 0.67 | 2.19 | 1.03 | 1.10 | 1.03 | 1.32 | 1.27 | 0.39 | 1.39 |
| 4.55 | 0.48 | 0.71 | 2.46 | 1.30 | 1.06 | 1.00 | 1.38 | 1.41 | 0.22 | 1.01 |
| 4.65 | 0.56 | 0.80 | 2.56 | 1.68 | 0.96 | 0.92 | 1.51 | 1.26 | 0.25 | 0.73 |
| 4.75 | 0.66 | 0.74 | 1.78 | 2.14 | 0.92 | 0.87 | 1.57 | 0.49 | 0.28 | 0.55 |
| 4.85 | 0.60 | 0.71 | 1.08 | 2.40 | 0.93 | 0.85 | 1.58 | 0.29 | 0.39 | 0.45 |
| 4.95 | 0.69 | 0.76 | 0.99 | 2.34 | 0.94 | 0.86 | 1.46 | 0.35 | 0.70 | 0.43 |
| 5.05 | 0.99 | 0.84 | 1.13 | 1.96 | 0.96 | 0.89 | 1.31 | 0.68 | 0.88 | 0.56 |
| 5.15 | 1.37 | 0.97 | 1.39 | 1.44 | 0.96 | 0.91 | 1.16 | 1.12 | 1.14 | 0.53 |
| 5.25 | 1.83 | 1.05 | 1.29 | 0.95 | 0.99 | 0.94 | 0.98 | 1.84 | 1.15 | 0.57 |
| 5.35 | 2.33 | 1.13 | 0.94 | 0.66 | 1.02 | 0.89 | 0.83 | 2.06 | 1.05 | 0.56 |
| 5.45 | 2.37 | 1.16 | 0.65 | 0.44 | 1.08 | 0.85 | 0.72 | 1.54 | 0.83 | 0.63 |
| 5.55 | 2.37 | 1.18 | 0.46 | 0.38 | 1.07 | 0.80 | 0.69 | 0.72 | 0.69 | 0.71 |
| 5.65 | 2.27 | 1.09 | 0.55 | 0.40 | 1.12 | 0.76 | 0.69 | 0.41 | 0.81 | 0.85 |
| 5.75 | 2.10 | 1.03 | 0.62 | 0.44 | 1.12 | 0.72 | 0.73 | 0.52 | 0.85 | 1.05 |
| 5.85 | 1.93 | 0.97 | 0.70 | 0.56 | 1.12 | 0.72 | 0.82 | 1.05 | 1.04 | 1.32 |
| 5.95 | 1.71 | 0.96 | 0.79 | 0.66 | 1.08 | 0.83 | 0.88 | 1.56 | 1.29 | 1.44 |

At 1400 K:

| r (Å) | N–N | N–F | N–Al | N–Dy | F–F | F–Al | F–Dy | Al–Al | Al–Dy | Dy–Dy |
| --- | --- | --- | --- | --- | --- | --- | --- | --- | --- | --- |
| 1.55 | 0 | 0 | 0.03 | 0 | 0 | 0.04 | 0 | 0 | 0 | 0 |
| 1.65 | 0 | 0 | 1.94 | 0 | 0 | 0.37 | 0 | 0 | 0 | 0 |
| 1.75 | 0 | 0 | 16.60 | 0 | 0 | 1.30 | 0 | 0 | 0 | 0 |
| 1.85 | 0 | 0 | 29.93 | 0.01 | 0 | 1.65 | 0.01 | 0 | 0 | 0 |
| 1.95 | 0 | 0 | 17.01 | 0.01 | 0 | 1.13 | 0.32 | 0 | 0 | 0 |
| 2.05 | 0 | 0 | 5.21 | 0.57 | 0.01 | 0.50 | 1.86 | 0 | 0 | 0 |
| 2.15 | 0 | 0 | 1.13 | 2.58 | 0.07 | 0.31 | 4.14 | 0 | 0 | 0 |
| 2.25 | 0 | 0.01 | 0.19 | 4.42 | 0.27 | 0.18 | 5.12 | 0 | 0 | 0 |
| 2.35 | 0 | 0.04 | 0.02 | 4.45 | 0.74 | 0.15 | 4.31 | 0 | 0 | 0 |
| 2.45 | 0 | 0.13 | 0.02 | 3.18 | 1.25 | 0.09 | 2.84 | 0.07 | 0 | 0 |
| 2.55 | 0 | 0.44 | 0 | 1.55 | 1.87 | 0.14 | 1.84 | 0.13 | 0.02 | 0 |
| 2.65 | 0.28 | 0.77 | 0 | 0.85 | 2.06 | 0.14 | 1.11 | 0.35 | 0.12 | 0 |
| 2.75 | 1.12 | 1.14 | 0 | 0.32 | 2.20 | 0.22 | 0.68 | 1.60 | 0.72 | 0 |
| 2.85 | 3.13 | 1.58 | 0 | 0.17 | 2.02 | 0.21 | 0.47 | 3.71 | 1.82 | 0 |
| 2.95 | 5.42 | 1.64 | 0.02 | 0.12 | 1.93 | 0.36 | 0.32 | 6.75 | 2.41 | 0 |
| 3.05 | 6.93 | 1.55 | 0.04 | 0.13 | 1.75 | 0.44 | 0.26 | 6.34 | 2.38 | 0 |
| 3.15 | 5.96 | 1.39 | 0.11 | 0.15 | 1.52 | 0.56 | 0.26 | 6.35 | 2.26 | 0.01 |
| 3.25 | 5.10 | 1.25 | 0.37 | 0.25 | 1.27 | 0.67 | 0.24 | 4.65 | 1.71 | 0.07 |
| 3.35 | 4.37 | 1.02 | 0.58 | 0.32 | 1.14 | 0.74 | 0.30 | 3.35 | 1.59 | 0.30 |
| 3.45 | 3.74 | 0.85 | 1.03 | 0.47 | 0.99 | 0.84 | 0.37 | 2.38 | 1.39 | 0.62 |
| 3.55 | 2.73 | 0.78 | 1.45 | 0.46 | 0.89 | 0.99 | 0.46 | 1.68 | 1.32 | 1.18 |
| 3.65 | 1.91 | 0.67 | 1.81 | 0.54 | 0.81 | 1.02 | 0.52 | 1.04 | 1.41 | 1.59 |
| 3.75 | 1.42 | 0.61 | 1.97 | 0.51 | 0.76 | 0.98 | 0.59 | 0.82 | 1.49 | 1.90 |
| 3.85 | 0.74 | 0.57 | 2.35 | 0.49 | 0.78 | 0.93 | 0.72 | 1.03 | 1.56 | 2.28 |
| 3.95 | 0.69 | 0.56 | 2.72 | 0.45 | 0.84 | 0.92 | 0.81 | 1.31 | 1.54 | 2.46 |
| 4.05 | 0.46 | 0.56 | 2.83 | 0.50 | 0.89 | 0.84 | 0.89 | 1.73 | 1.41 | 2.42 |
| 4.15 | 0.67 | 0.54 | 2.82 | 0.60 | 1.02 | 0.86 | 0.99 | 1.37 | 1.02 | 2.44 |
| 4.25 | 0.53 | 0.51 | 2.76 | 0.75 | 1.10 | 0.86 | 1.09 | 1.37 | 0.73 | 2.01 |
| 4.35 | 0.52 | 0.62 | 2.34 | 0.91 | 1.08 | 0.98 | 1.14 | 1.21 | 0.57 | 1.83 |
| 4.45 | 0.49 | 0.68 | 2.43 | 1.08 | 1.08 | 0.99 | 1.30 | 1.28 | 0.38 | 1.44 |
| 4.55 | 0.41 | 0.77 | 2.46 | 1.33 | 1.05 | 0.96 | 1.36 | 1.30 | 0.32 | 1.06 |
| 4.65 | 0.52 | 0.74 | 2.35 | 1.72 | 0.98 | 0.97 | 1.48 | 1.06 | 0.30 | 0.83 |
| 4.75 | 0.64 | 0.76 | 1.82 | 2.08 | 0.93 | 0.86 | 1.55 | 0.72 | 0.41 | 0.66 |
| 4.85 | 0.64 | 0.76 | 1.41 | 2.27 | 0.94 | 0.89 | 1.46 | 0.62 | 0.45 | 0.48 |
| 4.95 | 0.71 | 0.75 | 1.13 | 2.17 | 0.97 | 0.87 | 1.47 | 0.62 | 0.63 | 0.48 |
| 5.05 | 1.03 | 0.86 | 1.17 | 1.89 | 0.96 | 0.85 | 1.31 | 0.71 | 0.90 | 0.47 |
| 5.15 | 1.55 | 0.91 | 1.27 | 1.42 | 0.98 | 0.91 | 1.13 | 1.22 | 1.06 | 0.51 |
| 5.25 | 1.75 | 1.02 | 1.22 | 1.04 | 1.02 | 0.94 | 1.02 | 1.46 | 1.02 | 0.59 |
| 5.35 | 2.14 | 1.09 | 0.92 | 0.72 | 0.99 | 0.89 | 0.90 | 1.63 | 0.98 | 0.56 |
| 5.45 | 2.25 | 1.13 | 0.66 | 0.56 | 1.05 | 0.86 | 0.83 | 1.38 | 0.92 | 0.59 |
| 5.55 | 2.40 | 1.13 | 0.57 | 0.50 | 1.05 | 0.85 | 0.76 | 1.08 | 0.84 | 0.77 |
| 5.65 | 2.39 | 1.11 | 0.57 | 0.42 | 1.07 | 0.84 | 0.74 | 0.70 | 0.82 | 0.85 |
| 5.75 | 2.02 | 1.05 | 0.60 | 0.49 | 1.08 | 0.78 | 0.75 | 0.66 | 0.92 | 1.02 |
| 5.85 | 1.86 | 0.99 | 0.68 | 0.54 | 1.08 | 0.78 | 0.82 | 1.04 | 1.04 | 1.28 |
| 5.95 | 1.82 | 0.98 | 0.79 | 0.66 | 1.05 | 0.81 | 0.85 | 1.38 | 1.28 | 1.42 |

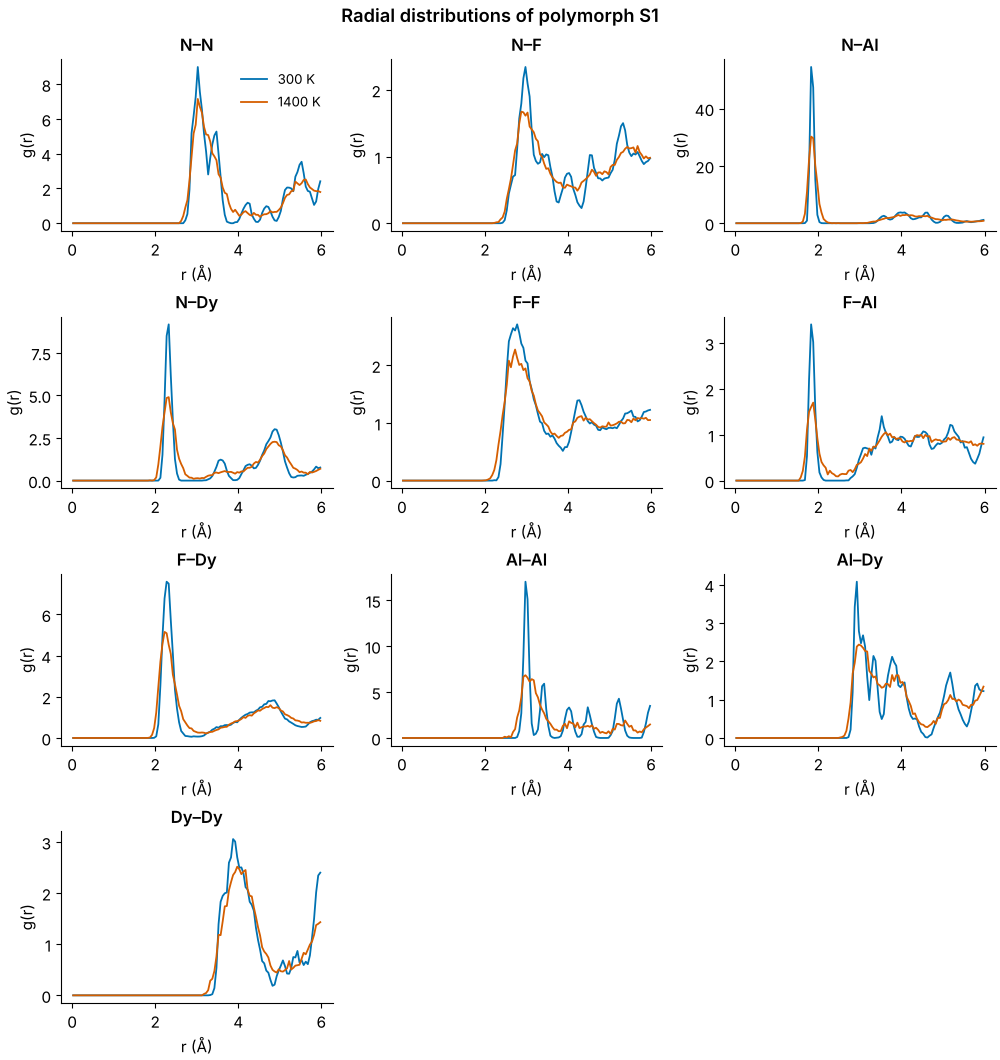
The radial distribution of each pair of elements in polymorph S1, at 300 and 1400 K.

The number of neighbours is the integral of 4πr²ρ g(r) out to the minimum after the first peak, on the finer steps. A peak under 0.8 doesn't count, and a pair is left out unless g(r), smoothed, then falls to under 1 and under 0.6 of the peak within the range gathered.

| T (K) | Pair | Peak (Å) | Height | Minimum (Å) | Of the second round the first | Of the first round the second |
| --- | --- | --- | --- | --- | --- | --- |
| 575 | N–N | 3.03 | 8.2 | 3.90 | 5.34 | 5.34 |
| 850 | N–N | 3.08 | 7.2 | 3.95 | 5.37 | 5.37 |
| 1125 | N–N | 3.03 | 7.0 | 4.05 | 5.44 | 5.44 |
| 1400 | N–N | 3.03 | 7.2 | 4.55 | 6.04 | 6.04 |
| 300 | N–F | 2.98 | 2.3 | 3.80 | 6.74 | 1.69 |
| 575 | N–F | 2.93 | 2.0 | 4.30 | 8.87 | 2.22 |
| 850 | N–F | 2.93 | 1.9 | 4.25 | 8.59 | 2.15 |
| 1125 | N–F | 2.93 | 1.8 | 4.00 | 7.40 | 1.85 |
| 1400 | N–F | 2.88 | 1.7 | 4.20 | 8.14 | 2.04 |
| 300 | N–Al | 1.83 | 54.5 | 2.25 | 2.00 | 3.00 |
| 575 | N–Al | 1.83 | 41.8 | 2.40 | 2.00 | 3.00 |
| 850 | N–Al | 1.83 | 37.0 | 2.40 | 2.00 | 3.00 |
| 1125 | N–Al | 1.83 | 33.2 | 2.45 | 2.00 | 3.00 |
| 1400 | N–Al | 1.83 | 30.2 | 2.65 | 2.00 | 3.00 |
| 300 | N–Dy | 2.33 | 9.2 | 2.75 | 2.00 | 1.20 |
| 575 | N–Dy | 2.33 | 7.3 | 2.90 | 2.00 | 1.20 |
| 850 | N–Dy | 2.33 | 6.3 | 2.95 | 2.00 | 1.20 |
| 1125 | N–Dy | 2.27 | 5.4 | 3.05 | 2.01 | 1.21 |
| 1400 | N–Dy | 2.33 | 4.9 | 3.00 | 2.01 | 1.21 |
| 300 | F–F | 2.78 | 2.7 | 3.90 | 10.17 | 10.17 |
| 575 | F–F | 2.78 | 2.6 | 3.85 | 9.88 | 9.88 |
| 850 | F–F | 2.78 | 2.4 | 3.85 | 9.74 | 9.74 |
| 1125 | F–F | 2.68 | 2.3 | 3.80 | 9.36 | 9.36 |
| 1400 | F–F | 2.73 | 2.3 | 3.80 | 9.15 | 9.15 |
| 300 | F–Al | 1.83 | 3.4 | 2.30 | 0.17 | 1.00 |
| 575 | F–Al | 1.83 | 2.6 | 2.45 | 0.17 | 1.00 |
| 850 | F–Al | 1.88 | 2.1 | 2.40 | 0.17 | 1.00 |
| 1125 | F–Al | 1.83 | 1.9 | 2.40 | 0.16 | 0.97 |
| 1400 | F–Al | 1.88 | 1.7 | 2.50 | 0.17 | 0.99 |
| 300 | F–Dy | 2.27 | 7.6 | 3.00 | 2.55 | 6.12 |
| 575 | F–Dy | 2.27 | 6.6 | 3.00 | 2.55 | 6.13 |
| 850 | F–Dy | 2.27 | 5.9 | 3.05 | 2.57 | 6.16 |
| 1125 | F–Dy | 2.27 | 5.3 | 3.15 | 2.60 | 6.24 |
| 1400 | F–Dy | 2.23 | 5.2 | 3.25 | 2.63 | 6.32 |
| 300 | Al–Al | 2.98 | 17.0 | 3.25 | 2.02 | 2.02 |
| 850 | Al–Al | 3.03 | 10.0 | 3.75 | 3.03 | 3.03 |
| 1125 | Al–Al | 2.98 | 8.3 | 3.75 | 3.06 | 3.06 |
| 1400 | Al–Al | 2.98 | 6.8 | 3.80 | 3.09 | 3.09 |
| 300 | Al–Dy | 2.93 | 4.1 | 3.55 | 3.04 | 1.22 |
| 1400 | Al–Dy | 2.98 | 2.4 | 4.65 | 6.45 | 2.58 |
| 300 | Dy–Dy | 3.88 | 3.1 | 4.85 | 7.96 | 7.96 |
| 575 | Dy–Dy | 3.93 | 2.8 | 4.85 | 7.92 | 7.92 |
| 850 | Dy–Dy | 3.98 | 2.8 | 4.90 | 7.99 | 7.99 |
| 1125 | Dy–Dy | 3.98 | 2.6 | 4.95 | 8.00 | 8.00 |
| 1400 | Dy–Dy | 3.98 | 2.5 | 4.95 | 7.93 | 7.93 |

### Vibrational spectra

Each element's spectrum is the power of the Fourier transform of its velocities, in overlapping windows of 4 ps, with the frequencies corrected for the time step. For comparison the 792 harmonic modes of the same box were found at 0 K by finite displacements, up to 25.7 THz, and none is imaginary beyond 0.3i THz. The difference between the two is from expansion and anharmonic motion.

The spectrum of N in 1/THz, smoothed by a Gaussian of σ = 0.30 THz, up to 29.2 THz and without the empty rows:

| THz | Harmonic | 300 K | 575 K | 850 K | 1125 K | 1400 K |
| --- | --- | --- | --- | --- | --- | --- |
| 0.25 | 0.001 | 0.000 | 0.000 | 0.000 | 0.000 | 0.000 |
| 0.75 | 0.001 | 0.001 | 0.001 | 0.001 | 0.001 | 0.002 |
| 1.25 | 0.002 | 0.003 | 0.003 | 0.003 | 0.004 | 0.004 |
| 1.75 | 0.007 | 0.006 | 0.006 | 0.007 | 0.007 | 0.007 |
| 2.25 | 0.008 | 0.007 | 0.008 | 0.008 | 0.008 | 0.008 |
| 2.75 | 0.008 | 0.008 | 0.009 | 0.009 | 0.009 | 0.009 |
| 3.25 | 0.009 | 0.009 | 0.009 | 0.009 | 0.009 | 0.010 |
| 3.75 | 0.008 | 0.008 | 0.008 | 0.009 | 0.009 | 0.010 |
| 4.25 | 0.008 | 0.008 | 0.008 | 0.009 | 0.010 | 0.011 |
| 4.75 | 0.009 | 0.009 | 0.009 | 0.010 | 0.011 | 0.012 |
| 5.25 | 0.008 | 0.009 | 0.010 | 0.012 | 0.014 | 0.015 |
| 5.75 | 0.009 | 0.010 | 0.012 | 0.015 | 0.017 | 0.019 |
| 6.25 | 0.015 | 0.014 | 0.016 | 0.019 | 0.019 | 0.021 |
| 6.75 | 0.018 | 0.017 | 0.019 | 0.021 | 0.021 | 0.024 |
| 7.25 | 0.019 | 0.019 | 0.021 | 0.023 | 0.025 | 0.028 |
| 7.75 | 0.021 | 0.021 | 0.023 | 0.027 | 0.028 | 0.032 |
| 8.25 | 0.021 | 0.025 | 0.025 | 0.028 | 0.032 | 0.035 |
| 8.75 | 0.023 | 0.027 | 0.029 | 0.033 | 0.039 | 0.040 |
| 9.25 | 0.027 | 0.037 | 0.041 | 0.048 | 0.048 | 0.046 |
| 9.75 | 0.053 | 0.056 | 0.053 | 0.059 | 0.049 | 0.048 |
| 10.25 | 0.062 | 0.056 | 0.049 | 0.054 | 0.045 | 0.049 |
| 10.75 | 0.055 | 0.048 | 0.042 | 0.052 | 0.047 | 0.051 |
| 11.25 | 0.045 | 0.051 | 0.047 | 0.054 | 0.055 | 0.053 |
| 11.75 | 0.057 | 0.064 | 0.057 | 0.058 | 0.060 | 0.051 |
| 12.25 | 0.067 | 0.058 | 0.056 | 0.053 | 0.055 | 0.047 |
| 12.75 | 0.051 | 0.048 | 0.048 | 0.048 | 0.052 | 0.052 |
| 13.25 | 0.041 | 0.049 | 0.050 | 0.052 | 0.052 | 0.054 |
| 13.75 | 0.054 | 0.058 | 0.052 | 0.056 | 0.053 | 0.056 |
| 14.25 | 0.055 | 0.052 | 0.055 | 0.053 | 0.056 | 0.057 |
| 14.75 | 0.048 | 0.046 | 0.053 | 0.055 | 0.058 | 0.053 |
| 15.25 | 0.057 | 0.048 | 0.051 | 0.056 | 0.060 | 0.052 |
| 15.75 | 0.043 | 0.058 | 0.061 | 0.059 | 0.060 | 0.052 |
| 16.25 | 0.065 | 0.074 | 0.061 | 0.057 | 0.053 | 0.052 |
| 16.75 | 0.060 | 0.045 | 0.055 | 0.053 | 0.046 | 0.050 |
| 17.25 | 0.043 | 0.041 | 0.052 | 0.046 | 0.044 | 0.046 |
| 17.75 | 0.057 | 0.041 | 0.040 | 0.036 | 0.042 | 0.047 |
| 18.25 | 0.032 | 0.026 | 0.027 | 0.035 | 0.044 | 0.049 |
| 18.75 | 0.013 | 0.022 | 0.038 | 0.044 | 0.047 | 0.050 |
| 19.25 | 0.021 | 0.038 | 0.058 | 0.051 | 0.049 | 0.054 |
| 19.75 | 0.050 | 0.053 | 0.064 | 0.056 | 0.052 | 0.058 |
| 20.25 | 0.059 | 0.067 | 0.064 | 0.060 | 0.056 | 0.057 |
| 20.75 | 0.073 | 0.066 | 0.057 | 0.056 | 0.052 | 0.052 |
| 21.25 | 0.068 | 0.053 | 0.042 | 0.045 | 0.049 | 0.051 |
| 21.75 | 0.036 | 0.031 | 0.034 | 0.042 | 0.050 | 0.055 |
| 22.25 | 0.020 | 0.024 | 0.037 | 0.050 | 0.058 | 0.061 |
| 22.75 | 0.025 | 0.040 | 0.056 | 0.067 | 0.067 | 0.060 |
| 23.25 | 0.050 | 0.081 | 0.090 | 0.073 | 0.066 | 0.054 |
| 23.75 | 0.108 | 0.111 | 0.089 | 0.068 | 0.056 | 0.047 |
| 24.25 | 0.110 | 0.101 | 0.075 | 0.052 | 0.043 | 0.035 |
| 24.75 | 0.091 | 0.081 | 0.055 | 0.034 | 0.028 | 0.024 |
| 25.25 | 0.079 | 0.040 | 0.029 | 0.019 | 0.018 | 0.017 |
| 25.75 | 0.026 | 0.013 | 0.014 | 0.012 | 0.012 | 0.012 |
| 26.25 | 0.002 | 0.005 | 0.007 | 0.008 | 0.008 | 0.009 |
| 26.75 | 0.000 | 0.003 | 0.005 | 0.005 | 0.006 | 0.006 |
| 27.25 | 0.000 | 0.002 | 0.003 | 0.004 | 0.005 | 0.005 |
| 27.75 | 0.000 | 0.002 | 0.002 | 0.003 | 0.004 | 0.004 |
| 28.25 | 0.000 | 0.001 | 0.002 | 0.002 | 0.003 | 0.003 |
| 28.75 | 0.000 | 0.001 | 0.002 | 0.002 | 0.003 | 0.003 |
| 29.25 | 0.000 | 0.001 | 0.001 | 0.002 | 0.002 | 0.002 |

The spectrum of F in 1/THz, smoothed by a Gaussian of σ = 0.30 THz, up to 29.2 THz and without the empty rows:

| THz | Harmonic | 300 K | 575 K | 850 K | 1125 K | 1400 K |
| --- | --- | --- | --- | --- | --- | --- |
| 0.25 | 0.002 | 0.000 | 0.001 | 0.001 | 0.002 | 0.005 |
| 0.75 | 0.006 | 0.005 | 0.005 | 0.005 | 0.008 | 0.013 |
| 1.25 | 0.009 | 0.012 | 0.013 | 0.013 | 0.018 | 0.024 |
| 1.75 | 0.019 | 0.018 | 0.021 | 0.023 | 0.027 | 0.033 |
| 2.25 | 0.027 | 0.026 | 0.030 | 0.033 | 0.038 | 0.043 |
| 2.75 | 0.049 | 0.045 | 0.047 | 0.047 | 0.050 | 0.055 |
| 3.25 | 0.049 | 0.056 | 0.059 | 0.060 | 0.062 | 0.066 |
| 3.75 | 0.060 | 0.072 | 0.072 | 0.072 | 0.076 | 0.076 |
| 4.25 | 0.078 | 0.088 | 0.084 | 0.084 | 0.089 | 0.087 |
| 4.75 | 0.092 | 0.095 | 0.096 | 0.095 | 0.095 | 0.096 |
| 5.25 | 0.091 | 0.096 | 0.098 | 0.101 | 0.098 | 0.097 |
| 5.75 | 0.093 | 0.096 | 0.097 | 0.099 | 0.096 | 0.094 |
| 6.25 | 0.097 | 0.092 | 0.095 | 0.095 | 0.093 | 0.094 |
| 6.75 | 0.086 | 0.083 | 0.086 | 0.090 | 0.091 | 0.094 |
| 7.25 | 0.068 | 0.078 | 0.085 | 0.094 | 0.092 | 0.094 |
| 7.75 | 0.083 | 0.088 | 0.094 | 0.099 | 0.096 | 0.093 |
| 8.25 | 0.105 | 0.109 | 0.105 | 0.100 | 0.097 | 0.090 |
| 8.75 | 0.119 | 0.112 | 0.102 | 0.094 | 0.091 | 0.089 |
| 9.25 | 0.102 | 0.096 | 0.092 | 0.088 | 0.086 | 0.085 |
| 9.75 | 0.092 | 0.087 | 0.087 | 0.085 | 0.083 | 0.079 |
| 10.25 | 0.091 | 0.083 | 0.081 | 0.080 | 0.080 | 0.078 |
| 10.75 | 0.084 | 0.075 | 0.074 | 0.080 | 0.076 | 0.074 |
| 11.25 | 0.072 | 0.073 | 0.074 | 0.079 | 0.070 | 0.065 |
| 11.75 | 0.071 | 0.078 | 0.075 | 0.071 | 0.063 | 0.058 |
| 12.25 | 0.079 | 0.071 | 0.067 | 0.058 | 0.055 | 0.051 |
| 12.75 | 0.069 | 0.058 | 0.053 | 0.044 | 0.045 | 0.043 |
| 13.25 | 0.049 | 0.041 | 0.040 | 0.038 | 0.039 | 0.036 |
| 13.75 | 0.034 | 0.039 | 0.035 | 0.034 | 0.033 | 0.031 |
| 14.25 | 0.039 | 0.034 | 0.030 | 0.029 | 0.027 | 0.028 |
| 14.75 | 0.031 | 0.025 | 0.025 | 0.025 | 0.023 | 0.023 |
| 15.25 | 0.017 | 0.020 | 0.020 | 0.019 | 0.019 | 0.019 |
| 15.75 | 0.015 | 0.015 | 0.014 | 0.014 | 0.015 | 0.015 |
| 16.25 | 0.011 | 0.009 | 0.009 | 0.010 | 0.012 | 0.012 |
| 16.75 | 0.004 | 0.004 | 0.006 | 0.007 | 0.009 | 0.010 |
| 17.25 | 0.001 | 0.003 | 0.005 | 0.006 | 0.007 | 0.008 |
| 17.75 | 0.001 | 0.002 | 0.004 | 0.004 | 0.006 | 0.006 |
| 18.25 | 0.001 | 0.002 | 0.003 | 0.004 | 0.005 | 0.005 |
| 18.75 | 0.000 | 0.001 | 0.002 | 0.003 | 0.004 | 0.004 |
| 19.25 | 0.000 | 0.001 | 0.002 | 0.003 | 0.003 | 0.004 |
| 19.75 | 0.000 | 0.001 | 0.002 | 0.002 | 0.003 | 0.003 |
| 20.25 | 0.000 | 0.001 | 0.002 | 0.002 | 0.003 | 0.003 |
| 20.75 | 0.001 | 0.001 | 0.001 | 0.002 | 0.002 | 0.002 |
| 21.25 | 0.001 | 0.001 | 0.001 | 0.001 | 0.002 | 0.002 |
| 21.75 | 0.000 | 0.001 | 0.001 | 0.001 | 0.001 | 0.002 |
| 22.25 | 0.000 | 0.000 | 0.001 | 0.001 | 0.001 | 0.001 |
| 22.75 | 0.000 | 0.000 | 0.001 | 0.001 | 0.001 | 0.001 |
| 23.25 | 0.000 | 0.000 | 0.001 | 0.001 | 0.001 | 0.001 |
| 23.75 | 0.000 | 0.000 | 0.001 | 0.001 | 0.001 | 0.001 |
| 24.25 | 0.000 | 0.000 | 0.001 | 0.001 | 0.001 | 0.001 |
| 24.75 | 0.000 | 0.000 | 0.000 | 0.000 | 0.001 | 0.001 |
| 25.25 | 0.000 | 0.000 | 0.000 | 0.000 | 0.000 | 0.001 |

The spectrum of Al in 1/THz, smoothed by a Gaussian of σ = 0.30 THz, up to 29.2 THz and without the empty rows:

| THz | Harmonic | 300 K | 575 K | 850 K | 1125 K | 1400 K |
| --- | --- | --- | --- | --- | --- | --- |
| 0.25 | 0.002 | 0.000 | 0.000 | 0.000 | 0.000 | 0.001 |
| 0.75 | 0.001 | 0.002 | 0.001 | 0.002 | 0.003 | 0.003 |
| 1.25 | 0.004 | 0.005 | 0.006 | 0.006 | 0.008 | 0.009 |
| 1.75 | 0.011 | 0.010 | 0.011 | 0.012 | 0.013 | 0.014 |
| 2.25 | 0.012 | 0.012 | 0.013 | 0.014 | 0.016 | 0.018 |
| 2.75 | 0.014 | 0.014 | 0.016 | 0.017 | 0.020 | 0.021 |
| 3.25 | 0.019 | 0.018 | 0.020 | 0.020 | 0.023 | 0.022 |
| 3.75 | 0.016 | 0.017 | 0.018 | 0.020 | 0.023 | 0.023 |
| 4.25 | 0.018 | 0.020 | 0.020 | 0.023 | 0.025 | 0.026 |
| 4.75 | 0.026 | 0.024 | 0.024 | 0.027 | 0.029 | 0.031 |
| 5.25 | 0.024 | 0.024 | 0.026 | 0.031 | 0.036 | 0.042 |
| 5.75 | 0.025 | 0.029 | 0.036 | 0.046 | 0.049 | 0.059 |
| 6.25 | 0.047 | 0.049 | 0.054 | 0.062 | 0.056 | 0.064 |
| 6.75 | 0.062 | 0.063 | 0.064 | 0.064 | 0.060 | 0.063 |
| 7.25 | 0.066 | 0.068 | 0.066 | 0.062 | 0.064 | 0.064 |
| 7.75 | 0.067 | 0.063 | 0.064 | 0.065 | 0.065 | 0.069 |
| 8.25 | 0.057 | 0.064 | 0.063 | 0.061 | 0.063 | 0.069 |
| 8.75 | 0.060 | 0.063 | 0.062 | 0.059 | 0.067 | 0.070 |
| 9.25 | 0.049 | 0.064 | 0.070 | 0.079 | 0.079 | 0.076 |
| 9.75 | 0.084 | 0.087 | 0.089 | 0.094 | 0.079 | 0.074 |
| 10.25 | 0.092 | 0.083 | 0.074 | 0.079 | 0.068 | 0.072 |
| 10.75 | 0.070 | 0.065 | 0.061 | 0.073 | 0.073 | 0.079 |
| 11.25 | 0.062 | 0.072 | 0.076 | 0.087 | 0.090 | 0.085 |
| 11.75 | 0.088 | 0.094 | 0.095 | 0.095 | 0.090 | 0.078 |
| 12.25 | 0.088 | 0.083 | 0.085 | 0.073 | 0.068 | 0.063 |
| 12.75 | 0.062 | 0.063 | 0.060 | 0.055 | 0.055 | 0.055 |
| 13.25 | 0.053 | 0.054 | 0.048 | 0.047 | 0.052 | 0.049 |
| 13.75 | 0.044 | 0.048 | 0.041 | 0.047 | 0.046 | 0.044 |
| 14.25 | 0.039 | 0.040 | 0.040 | 0.049 | 0.043 | 0.040 |
| 14.75 | 0.042 | 0.044 | 0.046 | 0.047 | 0.042 | 0.036 |
| 15.25 | 0.050 | 0.053 | 0.048 | 0.041 | 0.039 | 0.033 |
| 15.75 | 0.051 | 0.052 | 0.044 | 0.038 | 0.036 | 0.033 |
| 16.25 | 0.060 | 0.049 | 0.038 | 0.035 | 0.031 | 0.033 |
| 16.75 | 0.042 | 0.028 | 0.033 | 0.033 | 0.029 | 0.031 |
| 17.25 | 0.025 | 0.025 | 0.031 | 0.028 | 0.028 | 0.029 |
| 17.75 | 0.033 | 0.022 | 0.023 | 0.020 | 0.026 | 0.029 |
| 18.25 | 0.015 | 0.013 | 0.016 | 0.019 | 0.028 | 0.030 |
| 18.75 | 0.004 | 0.011 | 0.023 | 0.026 | 0.030 | 0.032 |
| 19.25 | 0.011 | 0.022 | 0.036 | 0.031 | 0.030 | 0.032 |
| 19.75 | 0.031 | 0.032 | 0.039 | 0.033 | 0.032 | 0.033 |
| 20.25 | 0.033 | 0.041 | 0.041 | 0.037 | 0.035 | 0.032 |
| 20.75 | 0.050 | 0.051 | 0.040 | 0.034 | 0.031 | 0.028 |
| 21.25 | 0.060 | 0.039 | 0.027 | 0.024 | 0.027 | 0.025 |
| 21.75 | 0.023 | 0.019 | 0.021 | 0.021 | 0.025 | 0.025 |
| 22.25 | 0.013 | 0.015 | 0.020 | 0.022 | 0.024 | 0.024 |
| 22.75 | 0.018 | 0.021 | 0.024 | 0.026 | 0.024 | 0.022 |
| 23.25 | 0.026 | 0.032 | 0.032 | 0.025 | 0.024 | 0.020 |
| 23.75 | 0.040 | 0.036 | 0.030 | 0.023 | 0.021 | 0.018 |
| 24.25 | 0.032 | 0.032 | 0.027 | 0.019 | 0.017 | 0.014 |
| 24.75 | 0.029 | 0.031 | 0.021 | 0.013 | 0.012 | 0.010 |
| 25.25 | 0.033 | 0.017 | 0.012 | 0.008 | 0.008 | 0.008 |
| 25.75 | 0.012 | 0.006 | 0.006 | 0.005 | 0.005 | 0.005 |
| 26.25 | 0.001 | 0.002 | 0.003 | 0.004 | 0.004 | 0.004 |
| 26.75 | 0.000 | 0.001 | 0.002 | 0.002 | 0.003 | 0.003 |
| 27.25 | 0.000 | 0.001 | 0.002 | 0.002 | 0.002 | 0.003 |
| 27.75 | 0.000 | 0.001 | 0.001 | 0.001 | 0.002 | 0.002 |
| 28.25 | 0.000 | 0.001 | 0.001 | 0.001 | 0.002 | 0.002 |
| 28.75 | 0.000 | 0.000 | 0.001 | 0.001 | 0.001 | 0.002 |
| 29.25 | 0.000 | 0.000 | 0.001 | 0.001 | 0.001 | 0.001 |

The spectrum of Dy in 1/THz, smoothed by a Gaussian of σ = 0.30 THz, up to 29.2 THz and without the empty rows:

| THz | Harmonic | 300 K | 575 K | 850 K | 1125 K | 1400 K |
| --- | --- | --- | --- | --- | --- | --- |
| 0.25 | 0.015 | 0.003 | 0.003 | 0.004 | 0.008 | 0.014 |
| 0.75 | 0.036 | 0.030 | 0.030 | 0.032 | 0.049 | 0.063 |
| 1.25 | 0.068 | 0.087 | 0.096 | 0.108 | 0.135 | 0.147 |
| 1.75 | 0.154 | 0.155 | 0.175 | 0.196 | 0.203 | 0.207 |
| 2.25 | 0.195 | 0.197 | 0.225 | 0.238 | 0.241 | 0.239 |
| 2.75 | 0.262 | 0.248 | 0.264 | 0.255 | 0.248 | 0.246 |
| 3.25 | 0.258 | 0.250 | 0.249 | 0.231 | 0.224 | 0.225 |
| 3.75 | 0.202 | 0.212 | 0.209 | 0.203 | 0.196 | 0.191 |
| 4.25 | 0.177 | 0.197 | 0.170 | 0.169 | 0.162 | 0.151 |
| 4.75 | 0.153 | 0.163 | 0.137 | 0.127 | 0.119 | 0.109 |
| 5.25 | 0.106 | 0.104 | 0.093 | 0.088 | 0.080 | 0.076 |
| 5.75 | 0.067 | 0.068 | 0.061 | 0.059 | 0.057 | 0.054 |
| 6.25 | 0.052 | 0.046 | 0.044 | 0.044 | 0.042 | 0.041 |
| 6.75 | 0.034 | 0.032 | 0.033 | 0.034 | 0.033 | 0.034 |
| 7.25 | 0.022 | 0.023 | 0.027 | 0.030 | 0.028 | 0.029 |
| 7.75 | 0.020 | 0.023 | 0.026 | 0.027 | 0.025 | 0.024 |
| 8.25 | 0.027 | 0.027 | 0.025 | 0.024 | 0.022 | 0.021 |
| 8.75 | 0.025 | 0.023 | 0.021 | 0.019 | 0.018 | 0.018 |
| 9.25 | 0.018 | 0.018 | 0.017 | 0.017 | 0.016 | 0.015 |
| 9.75 | 0.018 | 0.017 | 0.016 | 0.016 | 0.014 | 0.014 |
| 10.25 | 0.018 | 0.015 | 0.014 | 0.013 | 0.012 | 0.012 |
| 10.75 | 0.013 | 0.011 | 0.010 | 0.011 | 0.010 | 0.010 |
| 11.25 | 0.008 | 0.009 | 0.009 | 0.010 | 0.010 | 0.009 |
| 11.75 | 0.008 | 0.009 | 0.009 | 0.008 | 0.008 | 0.008 |
| 12.25 | 0.008 | 0.007 | 0.007 | 0.006 | 0.007 | 0.007 |
| 12.75 | 0.006 | 0.005 | 0.005 | 0.005 | 0.005 | 0.006 |
| 13.25 | 0.003 | 0.004 | 0.004 | 0.004 | 0.004 | 0.005 |
| 13.75 | 0.003 | 0.004 | 0.003 | 0.004 | 0.004 | 0.004 |
| 14.25 | 0.003 | 0.003 | 0.003 | 0.003 | 0.003 | 0.003 |
| 14.75 | 0.003 | 0.002 | 0.002 | 0.002 | 0.002 | 0.003 |
| 15.25 | 0.001 | 0.002 | 0.002 | 0.002 | 0.002 | 0.002 |
| 15.75 | 0.001 | 0.001 | 0.001 | 0.002 | 0.002 | 0.002 |
| 16.25 | 0.001 | 0.001 | 0.001 | 0.001 | 0.001 | 0.002 |
| 16.75 | 0.001 | 0.001 | 0.001 | 0.001 | 0.001 | 0.001 |
| 17.25 | 0.000 | 0.001 | 0.001 | 0.001 | 0.001 | 0.001 |
| 17.75 | 0.000 | 0.001 | 0.001 | 0.001 | 0.001 | 0.001 |
| 18.25 | 0.000 | 0.000 | 0.000 | 0.001 | 0.001 | 0.001 |
| 18.75 | 0.000 | 0.000 | 0.000 | 0.001 | 0.001 | 0.001 |
| 19.25 | 0.000 | 0.000 | 0.000 | 0.001 | 0.001 | 0.001 |
| 19.75 | 0.000 | 0.000 | 0.000 | 0.000 | 0.001 | 0.001 |
| 20.25 | 0.000 | 0.000 | 0.000 | 0.000 | 0.001 | 0.001 |
| 20.75 | 0.000 | 0.000 | 0.000 | 0.000 | 0.000 | 0.001 |

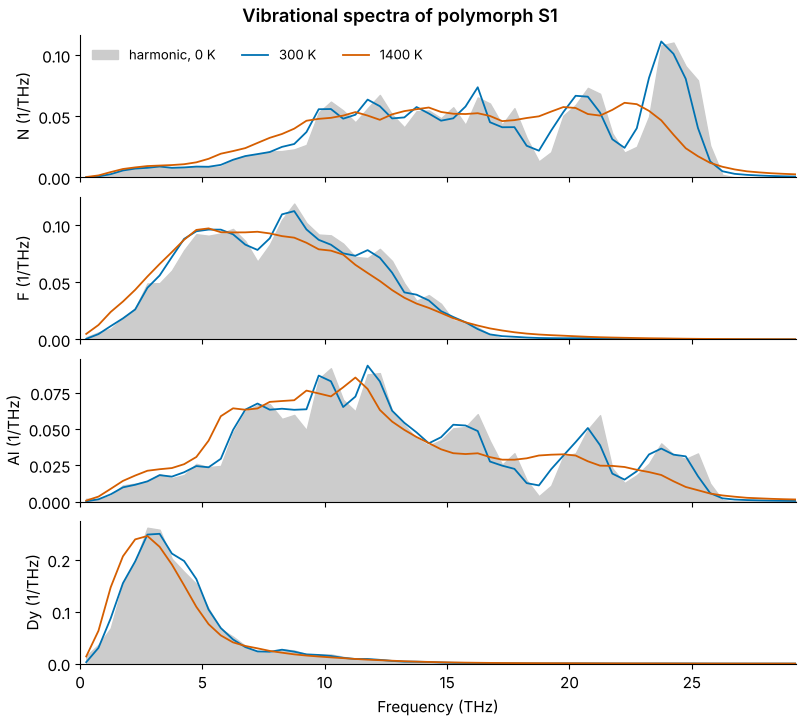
Each element's vibrational spectrum in polymorph S1, from its velocities at 300 and 1400 K, over the harmonic spectrum of the same box at 0 K (grey). Each curve has an area of 1.

Each element's mean frequency is the first moment of its spectrum before smoothing, from 0.2 THz to a quarter above the highest harmonic mode. Broad tails count in it, so it can rise while the peaks fall. The table has it in THz, with the error from the scatter between parts of the run, and its change from the harmonic one.

| Element | Harmonic | 300 K | 575 K | 850 K | 1125 K | 1400 K |
| --- | --- | --- | --- | --- | --- | --- |
| N | 16.77 | 16.65 ± 0.07 (−0.7%) | 16.48 ± 0.10 (−1.7%) | 15.97 ± 0.04 (−4.7%) | 15.88 ± 0.03 (−5.3%) | 15.72 ± 0.08 (−6.2%) |
| F | 8.40 | 8.32 ± 0.04 (−0.9%) | 8.28 ± 0.02 (−1.4%) | 8.24 ± 0.02 (−1.9%) | 8.18 ± 0.02 (−2.6%) | 8.06 ± 0.05 (−4.0%) |
| Al | 13.15 | 12.99 ± 0.13 (−1.2%) | 12.84 ± 0.03 (−2.3%) | 12.42 ± 0.03 (−5.5%) | 12.36 ± 0.09 (−6.0%) | 12.13 ± 0.06 (−7.7%) |
| Dy | 4.09 | 4.13 ± 0.04 (+0.8%) | 4.04 ± 0.03 (−1.2%) | 4.00 ± 0.03 (−2.1%) | 3.90 ± 0.03 (−4.7%) | 3.85 ± 0.05 (−5.9%) |

In the heating the potential warned, for 1% of the configurations, that its answers are less reliable.

In the runs beside the melt the potential warned, for 4% of the configurations, that its answers are less reliable.

## Core-level photoemission of Dy5Al2N3F12, polymorph S1

A core electron's binding energy is the cost of taking it out, and has two parts. The first is the depth of its level in the ground state, which follows the electrostatic potential at the atom. The second is the energy that the other electrons gain as they screen the hole. The second's change between crystals can outweigh the first's, so both are calculated. What the hole adds to the depth is E(hole) − E(ground) + the level in that supercell + the images' correction, or in a metal less the Fermi level in place of that correction. Softer PAW files move the zero of all levels, so a supercell's level differs from that in the crystal's own cell.

The depths come from the crystal's own cell, in r²SCAN at a cutoff of 500 eV, on the structure that r²SCAN+rVV10 relaxed. They are repeated in LAK, a meta-GGA of another design, for an error bar. A level includes exchange and correlation, and feels the potential over its own shell, so its shifts differ from shell to shell, and from those of the electrostatic potential at the core. The holes are made one at a time in supercells, in the same functional at 450 eV with the atoms held, and with softer PAW files for the atoms that only screen. They are made on sites that are picked to differ in depth and in neighbours, and each other site takes the screening of the one that is most like it in both.

Every energy with a hole holds a constant of that atom's PAW file, so the sums below aren't binding energies, and only their differences between crystals or sites have meaning. Each crystal's energies are counted from its own valence top, or from its Fermi level if it has no gap. A spectrometer counts from the Fermi level, whose place in a gap depends on the sample, so a measurement would shift all of one insulator's lines together, and their spacings are the safer test. Spin–orbit partners, multiplets and satellites aren't calculated.

Polymorph S1 has the space group P1 and 44 atoms in its cell. The 4f shell of Dy is frozen in the core, without spin.

They made up the lowest mixture of competing phases at 0 K in the learned potential of the structure search. DFT may favour another mixture, so a sample that split could hold other phases, with other spectra.

### Dy5Al2N3F12, polymorph S1

Within 0.02 Å its space group is P1, and its cell of 44 atoms has these vectors in Å, which fix x, y and z: a₁ = (5.9236, 0.0138, -0.0051); a₂ = (1.1930, 7.7246, 0.0092); a₃ = (0.6558, 3.7981, 12.7270). Each atom's number in VASP's tables for this cell (a supercell has its own), its site and its fractional coordinates are:

```
  1 N1    0.03111 0.55568 0.88480
  2 N2    0.52808 0.43990 0.11948
  3 N3    0.38399 0.18002 0.00465
  4 N4    0.88331 0.18349 0.99844
  5 N5    0.22098 0.79165 0.97648
  6 N6    0.72022 0.76705 0.02671
  7 F1    0.44989 0.03466 0.38442
  8 F2    0.14461 0.75948 0.42386
  9 F3    0.64554 0.17848 0.57837
 10 F4    0.21371 0.32836 0.48795
 11 F5    0.52016 0.73643 0.69207
 12 F6    0.09565 0.69558 0.66372
 13 F7    0.72037 0.81522 0.51571
 14 F8    0.95006 0.41331 0.62113
 15 F9    0.11965 0.28764 0.80090
 16 F10   0.61660 0.08968 0.20310
 17 F11   0.96559 0.10197 0.43346
 18 F12   0.58756 0.36611 0.34027
 19 F13   0.93360 0.81120 0.21598
 20 F14   0.43698 0.02219 0.78629
 21 F15   0.22393 0.01921 0.62518
 22 F16   0.01581 0.43605 0.31146
 23 F17   0.47731 0.52510 0.56468
 24 F18   0.71508 0.65188 0.37680
 25 F19   0.09303 0.09526 0.23653
 26 F20   0.59214 0.32798 0.76578
 27 F21   0.39872 0.76633 0.21550
 28 F22   0.90396 0.97784 0.78733
 29 F23   0.54380 0.59019 0.88377
 30 F24   0.04139 0.47392 0.12029
 31 Al1   0.99390 0.65088 0.99627
 32 Al2   0.49354 0.64506 0.00777
 33 Al3   0.12082 0.31156 0.93757
 34 Al4   0.61903 0.24789 0.06641
 35 Dy1   0.17030 0.96058 0.09005
 36 Dy2   0.67132 0.04819 0.91278
 37 Dy3   0.83586 0.92756 0.35147
 38 Dy4   0.35195 0.82662 0.53113
 39 Dy5   0.84217 0.36479 0.47213
 40 Dy6   0.33597 0.27213 0.65104
 41 Dy7   0.22163 0.79988 0.79857
 42 Dy8   0.71781 0.60075 0.20490
 43 Dy9   0.81994 0.53706 0.75362
 44 Dy10  0.31619 0.29225 0.25232
```

| Site | Atoms in the cell | Neighbours (within 1.2 times either atom's nearest, as they are or scaled by covalent radii, with no atom but hydrogen between; a cation among anions lists only those) |
| --- | --- | --- |
| N1 | 1 | 2 Al at 1.83 Å; 2 Dy at 2.25–2.34 Å |
| N2 | 1 | 2 Al at 1.83 Å; 2 Dy at 2.25–2.35 Å |
| N3 | 1 | 2 Al at 1.84–1.87 Å; 2 Dy at 2.29–2.33 Å |
| N4 | 1 | 2 Al at 1.84–1.87 Å; 2 Dy at 2.29–2.34 Å |
| N5 | 1 | 2 Al at 1.82–1.83 Å; 2 Dy at 2.26–2.35 Å |
| N6 | 1 | 2 Al at 1.82–1.83 Å; 2 Dy at 2.26–2.35 Å |
| F1 | 1 | 3 Dy at 2.26–2.38 Å; 2 F at 2.50–2.50 Å |
| F2 | 1 | 2 Dy at 2.15–2.17 Å |
| F3 | 1 | 2 Dy at 2.15 Å |
| F4 | 1 | 2 Dy at 2.19–2.22 Å; 3 F at 2.47–2.56 Å |
| F5 | 1 | 3 Dy at 2.19–2.30 Å; 4 F at 2.47–2.64 Å |
| F6 | 1 | 3 Dy at 2.28–2.37 Å; 3 F at 2.64–2.70 Å |
| F7 | 1 | 2 Dy at 2.17–2.22 Å; 3 F at 2.50–2.54 Å |
| F8 | 1 | 3 Dy at 2.26–2.38 Å; 3 F at 2.47–2.70 Å |
| F9 | 1 | 1 Al at 1.88 Å; 2 Dy at 2.34–2.38 Å; 2 F at 2.50–2.62 Å |
| F10 | 1 | 1 Al at 1.88 Å; 2 Dy at 2.34–2.39 Å; 2 F at 2.50–2.62 Å |
| F11 | 1 | 2 Dy at 2.22–2.27 Å |
| F12 | 1 | 3 Dy at 2.27–2.37 Å; 2 F at 2.64–2.66 Å |
| F13 | 1 | 3 Dy at 2.26–2.30 Å; 3 F at 2.55–2.63 Å |
| F14 | 1 | 3 Dy at 2.26–2.31 Å; 3 F at 2.55–2.63 Å |
| F15 | 1 | 3 Dy at 2.25–2.44 Å; 4 F at 2.55–2.65 Å |
| F16 | 1 | 3 Dy at 2.19–2.29 Å; 4 F at 2.47–2.66 Å |
| F17 | 1 | 2 Dy at 2.24–2.28 Å |
| F18 | 1 | 3 Dy at 2.26–2.43 Å; 4 F at 2.54–2.64 Å |
| F19 | 1 | 3 Dy at 2.24–2.46 Å; 1 F at 2.63 Å |
| F20 | 1 | 3 Dy at 2.24–2.47 Å; 1 F at 2.63 Å |
| F21 | 1 | 2 Dy at 2.14–2.24 Å |
| F22 | 1 | 2 Dy at 2.14–2.25 Å |
| F23 | 1 | 1 Al at 1.82 Å; 2 Dy at 2.40 Å; 1 F at 2.47 Å |
| F24 | 1 | 1 Al at 1.82 Å; 2 Dy at 2.40–2.42 Å; 1 F at 2.47 Å |
| Al1 | 1 | 3 N at 1.82–1.83 Å; 1 F at 1.82 Å |
| Al2 | 1 | 3 N at 1.82–1.83 Å; 1 F at 1.82 Å |
| Al3 | 1 | 3 N at 1.83–1.87 Å; 1 F at 1.88 Å |
| Al4 | 1 | 3 N at 1.84–1.87 Å; 1 F at 1.88 Å |
| Dy1 | 1 | 3 F at 2.24–2.46 Å; 3 N at 2.26–2.34 Å |
| Dy2 | 1 | 3 F at 2.25–2.47 Å; 3 N at 2.26–2.33 Å |
| Dy3 | 1 | 8 F at 2.17–2.38 Å |
| Dy4 | 1 | 7 F at 2.15–2.37 Å |
| Dy5 | 1 | 7 F at 2.15–2.37 Å |
| Dy6 | 1 | 8 F at 2.16–2.38 Å |
| Dy7 | 1 | 6 F at 2.14–2.44 Å; 2 N at 2.34 Å |
| Dy8 | 1 | 6 F at 2.14–2.43 Å; 2 N at 2.35 Å |
| Dy9 | 1 | 6 F at 2.19–2.40 Å; 1 N at 2.25 Å |
| Dy10 | 1 | 6 F at 2.19–2.42 Å; 1 N at 2.25 Å |

The ground state in r²SCAN, on a 4×3×2 mesh, where the highest filled level is at 2.6752 and the lowest empty one at 6.9469 eV. Its core levels, by atom, are:

```
       N       E                     dE             d eps       ncg     rms          rms(c)
DAV:  10    -0.636072600568E+03    0.87916E-05   -0.45569E-05  5472   0.262E-02
   1 F= -.63607260E+03 E0= -.63607260E+03  d E =-.382807E-29

the core state eigenenergies are
   1-  1s   -381.7477
   2-  1s   -381.7545
   3-  1s   -381.8123
   4-  1s   -381.8275
   5-  1s   -381.6578
   6-  1s   -381.6632
   7-  1s   -667.5623
   8-  1s   -667.0123
   9-  1s   -666.9756
  10-  1s   -666.5687
  11-  1s   -667.6514
  12-  1s   -667.4508
  13-  1s   -666.6067
  14-  1s   -667.5705
  15-  1s   -667.7744
  16-  1s   -667.7614
  17-  1s   -667.0182
  18-  1s   -667.4561
  19-  1s   -667.2208
  20-  1s   -667.2217
  21-  1s   -667.2898
  22-  1s   -667.6200
  23-  1s   -667.1749
  24-  1s   -667.2596
  25-  1s   -667.2250
  26-  1s   -667.1994
  27-  1s   -666.5400
  28-  1s   -666.5546
  29-  1s   -667.7327
  30-  1s   -667.6954
  31-  1s  -1524.9774  2s   -104.9506  2p    -65.8972
  32-  1s  -1524.9824  2s   -104.9552  2p    -65.9018
  33-  1s  -1525.4508  2s   -105.2825  2p    -66.2320
  34-  1s  -1525.4683  2s   -105.2911  2p    -66.2408
  35-  1s -53806.6941  2s  -8992.7346  2p  -7986.3040  3s  -2015.3123  3p  -1705.1374
       3d  -1307.2035  4s   -405.0299  4p   -302.0260  4d   -161.2326  4f     -6.6892
       5s    -46.6527
  36-  1s -53806.7282  2s  -8992.7676  2p  -7986.3371  3s  -2015.3436  3p  -1705.1687
       3d  -1307.2351  4s   -405.0586  4p   -302.0545  4d   -161.2607  4f     -6.7151
       5s    -46.6746
  37-  1s -53808.4809  2s  -8994.5163  2p  -7988.0879  3s  -2017.0556  3p  -1706.8809
       3d  -1308.9529  4s   -406.7095  4p   -303.7000  4d   -162.8988  4f     -8.3042
       5s    -48.1646
  38-  1s -53808.6282  2s  -8994.6605  2p  -7988.2324  3s  -2017.1973  3p  -1707.0226
       3d  -1309.0948  4s   -406.8473  4p   -303.8374  4d   -163.0354  4f     -8.4378
       5s    -48.2925
  39-  1s -53808.6063  2s  -8994.6379  2p  -7988.2099  3s  -2017.1731  3p  -1706.9985
       3d  -1309.0709  4s   -406.8206  4p   -303.8105  4d   -163.0081  4f     -8.4084
       5s    -48.2592
  40-  1s -53808.5480  2s  -8994.5820  2p  -7988.1538  3s  -2017.1192  3p  -1706.9445
       3d  -1309.0168  4s   -406.7698  4p   -303.7600  4d   -162.9583  4f     -8.3608
       5s    -48.2162
  41-  1s -53807.3519  2s  -8993.3947  2p  -7986.9644  3s  -2015.9648  3p  -1705.7900
       3d  -1307.8575  4s   -405.6692  4p   -302.6642  4d   -161.8694  4f     -7.3171
       5s    -47.2595
  42-  1s -53807.3353  2s  -8993.3784  2p  -7986.9480  3s  -2015.9488  3p  -1705.7740
       3d  -1307.8415  4s   -405.6537  4p   -302.6488  4d   -161.8541  4f     -7.3023
       5s    -47.2453
  43-  1s -53808.2938  2s  -8994.3243  2p  -7987.8956  3s  -2016.8726  3p  -1706.6979
       3d  -1308.7682  4s   -406.5419  4p   -303.5336  4d   -162.7336  4f     -8.1512
       5s    -48.0397
  44-  1s -53808.3368  2s  -8994.3658  2p  -7987.9374  3s  -2016.9113  3p  -1706.7366
       3d  -1308.8072  4s   -406.5761  4p   -303.5674  4d   -162.7668  4f     -8.1804
       5s    -48.0620
```

The ground state in LAK, on a 4×3×2 mesh, where the highest filled level is at 2.7969 and the lowest empty one at 6.9981 eV. Its core levels, by atom, are:

```
       N       E                     dE             d eps       ncg     rms          rms(c)
DAV:  11     0.263276507688E+03   -0.55593E-06   -0.12358E-05  4656   0.172E-02
   1 F= 0.26327651E+03 E0= 0.26327651E+03  d E =-.235054E-27

the core state eigenenergies are
   1-  1s   -382.0972
   2-  1s   -382.1048
   3-  1s   -382.1490
   4-  1s   -382.1631
   5-  1s   -381.9987
   6-  1s   -382.0042
   7-  1s   -668.4360
   8-  1s   -667.9040
   9-  1s   -667.8655
  10-  1s   -667.4430
  11-  1s   -668.5128
  12-  1s   -668.3210
  13-  1s   -667.4788
  14-  1s   -668.4430
  15-  1s   -668.6376
  16-  1s   -668.6238
  17-  1s   -667.9128
  18-  1s   -668.3237
  19-  1s   -668.0816
  20-  1s   -668.0825
  21-  1s   -668.1572
  22-  1s   -668.4812
  23-  1s   -668.0661
  24-  1s   -668.1240
  25-  1s   -668.1052
  26-  1s   -668.0809
  27-  1s   -667.4401
  28-  1s   -667.4562
  29-  1s   -668.6049
  30-  1s   -668.5676
  31-  1s  -1527.2147  2s   -106.7419  2p    -67.2913
  32-  1s  -1527.2193  2s   -106.7462  2p    -67.2956
  33-  1s  -1527.6616  2s   -107.0585  2p    -67.6086
  34-  1s  -1527.6791  2s   -107.0676  2p    -67.6179
  35-  1s -53836.8443  2s  -9010.3994  2p  -8005.5068  3s  -2022.4953  3p  -1712.7096
       3d  -1316.0376  4s   -408.6429  4p   -305.6045  4d   -164.5962  4f     -8.7366
       5s    -47.2222
  36-  1s -53836.8789  2s  -9010.4328  2p  -8005.5404  3s  -2022.5269  3p  -1712.7412
       3d  -1316.0695  4s   -408.6717  4p   -305.6330  4d   -164.6243  4f     -8.7623
       5s    -47.2431
  37-  1s -53838.6418  2s  -9012.1913  2p  -8007.3012  3s  -2024.2476  3p  -1714.4620
       3d  -1317.7960  4s   -410.3310  4p   -307.2871  4d   -166.2706  4f    -10.3556
       5s    -48.7230
  38-  1s -53838.7725  2s  -9012.3184  2p  -8007.4286  3s  -2024.3712  3p  -1714.5856
       3d  -1317.9199  4s   -410.4492  4p   -307.4046  4d   -166.3873  4f    -10.4687
       5s    -48.8292
  39-  1s -53838.7542  2s  -9012.2992  2p  -8007.4096  3s  -2024.3505  3p  -1714.5649
       3d  -1317.8993  4s   -410.4259  4p   -307.3811  4d   -166.3634  4f    -10.4425
       5s    -48.7987
  40-  1s -53838.7089  2s  -9012.2568  2p  -8007.3669  3s  -2024.3108  3p  -1714.5252
       3d  -1317.8594  4s   -410.3905  4p   -307.3462  4d   -166.3292  4f    -10.4111
       5s    -48.7724
  41-  1s -53837.5079  2s  -9011.0667  2p  -8006.1743  3s  -2023.1562  3p  -1713.3706
       3d  -1316.6998  4s   -409.2931  4p   -306.2538  4d   -165.2444  4f     -9.3758
       5s    -47.8398
  42-  1s -53837.4909  2s  -9011.0501  2p  -8006.1576  3s  -2023.1400  3p  -1713.3543
       3d  -1316.6836  4s   -409.2775  4p   -306.2383  4d   -165.2290  4f     -9.3609
       5s    -47.8258
  43-  1s -53838.4262  2s  -9011.9709  2p  -8007.0804  3s  -2024.0366  3p  -1714.2510
       3d  -1317.5832  4s   -410.1355  4p   -307.0926  4d   -166.0775  4f    -10.1768
       5s    -48.5791
  44-  1s -53838.4687  2s  -9012.0117  2p  -8007.1215  3s  -2024.0744  3p  -1714.2888
       3d  -1317.6214  4s   -410.1685  4p   -307.1252  4d   -166.1094  4f    -10.2044
       5s    -48.5985
```

A level's depth is the highest filled level less its own energy:

| Site | Shell | Depth in r²SCAN (eV) | Depth in LAK (eV) |
| --- | --- | --- | --- |
| N1 | 1s | 384.423 | 384.894 |
| N2 | 1s | 384.430 | 384.902 |
| N3 | 1s | 384.488 | 384.946 |
| N4 | 1s | 384.503 | 384.960 |
| N5 | 1s | 384.333 | 384.796 |
| N6 | 1s | 384.338 | 384.801 |
| F1 | 1s | 670.238 | 671.233 |
| F2 | 1s | 669.688 | 670.701 |
| F3 | 1s | 669.651 | 670.662 |
| F4 | 1s | 669.244 | 670.240 |
| F5 | 1s | 670.327 | 671.310 |
| F6 | 1s | 670.126 | 671.118 |
| F7 | 1s | 669.282 | 670.276 |
| F8 | 1s | 670.246 | 671.240 |
| F9 | 1s | 670.450 | 671.435 |
| F10 | 1s | 670.437 | 671.421 |
| F11 | 1s | 669.693 | 670.710 |
| F12 | 1s | 670.131 | 671.121 |
| F13 | 1s | 669.896 | 670.879 |
| F14 | 1s | 669.897 | 670.879 |
| F15 | 1s | 669.965 | 670.954 |
| F16 | 1s | 670.295 | 671.278 |
| F17 | 1s | 669.850 | 670.863 |
| F18 | 1s | 669.935 | 670.921 |
| F19 | 1s | 669.900 | 670.902 |
| F20 | 1s | 669.875 | 670.878 |
| F21 | 1s | 669.215 | 670.237 |
| F22 | 1s | 669.230 | 670.253 |
| F23 | 1s | 670.408 | 671.402 |
| F24 | 1s | 670.371 | 671.365 |
| Al1 | 2p | 68.572 | 70.088 |
| Al2 | 2p | 68.577 | 70.092 |
| Al3 | 2p | 68.907 | 70.405 |
| Al4 | 2p | 68.916 | 70.415 |
| Dy1 | 3d | 1309.879 | 1318.835 |
| Dy2 | 3d | 1309.910 | 1318.866 |
| Dy3 | 3d | 1311.628 | 1320.593 |
| Dy4 | 3d | 1311.770 | 1320.717 |
| Dy5 | 3d | 1311.746 | 1320.696 |
| Dy6 | 3d | 1311.692 | 1320.656 |
| Dy7 | 3d | 1310.533 | 1319.497 |
| Dy8 | 3d | 1310.517 | 1319.481 |
| Dy9 | 3d | 1311.443 | 1320.380 |
| Dy10 | 3d | 1311.482 | 1320.418 |

Its holes are made in a supercell of 88 atoms, in which a hole's images lie at least 9.0 Å away. The electron leaves the cell, whose charge a uniform background cancels.

The charge's images are screened by the electrons' permittivity, which r²SCAN gives, for independent particles and at zero frequency, as:

```
  frequency dependent      REAL DIELECTRIC FUNCTION (independent particle, no local field effects) density-density
     E(ev)        X           Y           Z
  ------------------------------------------------
    0.000000    3.028643    3.021617    3.095663
```

Only the diagonal is shown and used.

With it, Ewald's sum for a point charge in this supercell gives 0.620 eV, which the images have taken off the hole's energy and is added back.

A hole in N4's 1s shell, on a 2×2×2 mesh. The settings with the hole are below, and then the last cycles without it and with it.

```
ENCUT = 450
LREAL = Auto
NBANDS = 314
ISMEAR = 0
SIGMA = 0.03
METAGGA = R2SCAN
ICORELEVEL = 2
CLNT = 1
CLN = 1
CLL = 0
CLZ = 1
NELECT = 600.0

       N       E                     dE             d eps       ncg     rms          rms(c)
DAV:   6    -0.127216811591E+04   -0.14848E-03   -0.35499E-03  6040   0.160E-01    0.220E-01
DAV:   7    -0.127216809865E+04    0.17257E-04   -0.61380E-04  4960   0.904E-02
   1 F= -.12721681E+04 E0= -.12721681E+04  d E =-.497908E-13
the core state eigenenergies are
   1-  1s   -382.2294

       N       E                     dE             d eps       ncg     rms          rms(c)
DAV:  15    -0.136046922579E+04    0.52803E-04   -0.21228E-03  5720   0.125E-01    0.736E-02
DAV:  16    -0.136046920205E+04    0.23740E-04   -0.31361E-04  3952   0.664E-02
   1 F= -.13604692E+04 E0= -.13604692E+04  d E =-.663417E-12
```

VASP's list of core levels for the supercell without the hole has it at -382.2294 eV. So the hole adds (-1360.469) − (-1272.168) + (-382.229) + 0.620 = -469.910 eV to the level's depth.

A hole in N5's 1s shell, on a 2×2×2 mesh. The settings with the hole are below, and then the last cycles without it and with it.

```
ENCUT = 450
LREAL = Auto
NBANDS = 314
ISMEAR = 0
SIGMA = 0.03
METAGGA = R2SCAN
ICORELEVEL = 2
CLNT = 1
CLN = 1
CLL = 0
CLZ = 1
NELECT = 600.0

       N       E                     dE             d eps       ncg     rms          rms(c)
DAV:   6    -0.127217053948E+04   -0.11267E-03   -0.32001E-03  6184   0.157E-01    0.223E-01
DAV:   7    -0.127217051030E+04    0.29180E-04   -0.70515E-04  5160   0.104E-01
   1 F= -.12721705E+04 E0= -.12721705E+04  d E =-.542402E-14
the core state eigenenergies are
   1-  1s   -382.0593

       N       E                     dE             d eps       ncg     rms          rms(c)
DAV:  17    -0.136056554809E+04    0.18536E-03   -0.15591E-03  5816   0.112E-01    0.611E-02
DAV:  18    -0.136056552054E+04    0.27549E-04   -0.17463E-04  3592   0.355E-02
   1 F= -.13605655E+04 E0= -.13605655E+04  d E =-.196961E-21
```

VASP's list of core levels for the supercell without the hole has it at -382.0593 eV. So the hole adds (-1360.566) − (-1272.171) + (-382.059) + 0.620 = -469.834 eV to the level's depth.

A hole in F9's 1s shell, on a 2×2×2 mesh. The settings with the hole are below, and then the last cycles without it and with it.

```
ENCUT = 450
LREAL = Auto
NBANDS = 314
ISMEAR = 0
SIGMA = 0.03
METAGGA = R2SCAN
ICORELEVEL = 2
CLNT = 2
CLN = 1
CLL = 0
CLZ = 1
NELECT = 600.0

       N       E                     dE             d eps       ncg     rms          rms(c)
DAV:   7    -0.127214845645E+04   -0.72508E-05   -0.10098E-03  5344   0.117E-01    0.787E-02
DAV:   8    -0.127214839892E+04    0.57533E-04   -0.27835E-04  3680   0.674E-02
   1 F= -.12721484E+04 E0= -.12721484E+04  d E =-.288379E-14
the core state eigenenergies are
  13-  1s   -668.4358

       N       E                     dE             d eps       ncg     rms          rms(c)
DAV:  14    -0.144931855459E+04    0.98643E-04   -0.46129E-04  4240   0.125E-01    0.652E-02
DAV:  15    -0.144931850904E+04    0.45553E-04   -0.36863E-04  4192   0.689E-02
   1 F= -.14493185E+04 E0= -.14493185E+04  d E =-.279014E-16
```

VASP's list of core levels for the supercell without the hole has it at -668.4358 eV. So the hole adds (-1449.319) − (-1272.148) + (-668.436) + 0.620 = -844.986 eV to the level's depth.

A hole in F16's 1s shell, on a 2×2×2 mesh. The settings with the hole are below, and then the last cycles without it and with it.

```
ENCUT = 450
LREAL = Auto
NBANDS = 314
ISMEAR = 0
SIGMA = 0.03
METAGGA = R2SCAN
ICORELEVEL = 2
CLNT = 2
CLN = 1
CLL = 0
CLZ = 1
NELECT = 600.0

       N       E                     dE             d eps       ncg     rms          rms(c)
DAV:   7    -0.127214680627E+04   -0.83120E-04   -0.19974E-03  6320   0.152E-01    0.987E-02
DAV:   8    -0.127214673643E+04    0.69845E-04   -0.47300E-04  4552   0.790E-02
   1 F= -.12721467E+04 E0= -.12721467E+04  d E =-.624795E-13
the core state eigenenergies are
  13-  1s   -668.2732

       N       E                     dE             d eps       ncg     rms          rms(c)
DAV:  13    -0.144939450329E+04    0.12009E-03   -0.83192E-04  5608   0.856E-02    0.106E-01
DAV:  14    -0.144939444747E+04    0.55818E-04   -0.21648E-04  3512   0.539E-02
   1 F= -.14493944E+04 E0= -.14493944E+04  d E =-.489936E-11
```

VASP's list of core levels for the supercell without the hole has it at -668.2732 eV. So the hole adds (-1449.394) − (-1272.147) + (-668.273) + 0.620 = -844.901 eV to the level's depth.

A hole in F17's 1s shell, on a 2×2×2 mesh. The settings with the hole are below, and then the last cycles without it and with it.

```
ENCUT = 450
LREAL = Auto
NBANDS = 314
ISMEAR = 0
SIGMA = 0.03
METAGGA = R2SCAN
ICORELEVEL = 2
CLNT = 2
CLN = 1
CLL = 0
CLZ = 1
NELECT = 600.0

       N       E                     dE             d eps       ncg     rms          rms(c)
DAV:   7    -0.127214271718E+04   -0.48027E-04   -0.19149E-03  5464   0.154E-01    0.968E-02
DAV:   8    -0.127214265291E+04    0.64272E-04   -0.46998E-04  4496   0.749E-02
   1 F= -.12721427E+04 E0= -.12721427E+04  d E =-.235627E-14
the core state eigenenergies are
  13-  1s   -667.8360

       N       E                     dE             d eps       ncg     rms          rms(c)
DAV:  13    -0.144987877251E+04    0.21857E-03   -0.11216E-03  5488   0.120E-01    0.992E-02
DAV:  14    -0.144987869441E+04    0.78103E-04   -0.56184E-04  5176   0.725E-02
   1 F= -.14498787E+04 E0= -.14498787E+04  d E =-.730286E-18
```

VASP's list of core levels for the supercell without the hole has it at -667.8360 eV. So the hole adds (-1449.879) − (-1272.143) + (-667.836) + 0.620 = -844.952 eV to the level's depth.

A hole in F18's 1s shell, on a 2×2×2 mesh. The settings with the hole are below, and then the last cycles without it and with it.

```
ENCUT = 450
LREAL = Auto
NBANDS = 314
ISMEAR = 0
SIGMA = 0.03
METAGGA = R2SCAN
ICORELEVEL = 2
CLNT = 2
CLN = 1
CLL = 0
CLZ = 1
NELECT = 600.0

       N       E                     dE             d eps       ncg     rms          rms(c)
DAV:   7    -0.127214763622E+04   -0.90497E-04   -0.20953E-03  5568   0.152E-01    0.100E-01
DAV:   8    -0.127214756278E+04    0.73431E-04   -0.47808E-04  4584   0.760E-02
   1 F= -.12721476E+04 E0= -.12721476E+04  d E =-.329365E-13
the core state eigenenergies are
  13-  1s   -667.9163

       N       E                     dE             d eps       ncg     rms          rms(c)
DAV:  12    -0.144980362530E+04    0.12818E-03   -0.17694E-03  5904   0.135E-01    0.137E-01
DAV:  13    -0.144980353760E+04    0.87706E-04   -0.54754E-04  4976   0.736E-02
   1 F= -.14498035E+04 E0= -.14498035E+04  d E =-.824932E-27
```

VASP's list of core levels for the supercell without the hole has it at -667.9163 eV. So the hole adds (-1449.804) − (-1272.148) + (-667.916) + 0.620 = -844.952 eV to the level's depth.

A hole in F21's 1s shell, on a 2×2×2 mesh. The settings with the hole are below, and then the last cycles without it and with it.

```
ENCUT = 450
LREAL = Auto
NBANDS = 314
ISMEAR = 0
SIGMA = 0.03
METAGGA = R2SCAN
ICORELEVEL = 2
CLNT = 2
CLN = 1
CLL = 0
CLZ = 1
NELECT = 600.0

       N       E                     dE             d eps       ncg     rms          rms(c)
DAV:   7    -0.127215272630E+04   -0.91152E-04   -0.19604E-03  5816   0.149E-01    0.945E-02
DAV:   8    -0.127215265664E+04    0.69667E-04   -0.47900E-04  4472   0.764E-02
   1 F= -.12721527E+04 E0= -.12721527E+04  d E =-.295198E-13
the core state eigenenergies are
  13-  1s   -667.1910

       N       E                     dE             d eps       ncg     rms          rms(c)
DAV:  13    -0.145068504505E+04    0.95505E-04   -0.79275E-04  5056   0.815E-02    0.102E-01
DAV:  14    -0.145068502247E+04    0.22576E-04   -0.31202E-04  4040   0.549E-02
   1 F= -.14506850E+04 E0= -.14506850E+04  d E =-.235237E-25
```

VASP's list of core levels for the supercell without the hole has it at -667.1910 eV. So the hole adds (-1450.685) − (-1272.153) + (-667.191) + 0.620 = -845.103 eV to the level's depth.

A hole in Al1's 2p shell, on a 2×2×2 mesh. The settings with the hole are below, and then the last cycles without it and with it.

```
ENCUT = 450
LREAL = Auto
NBANDS = 314
ISMEAR = 0
SIGMA = 0.03
METAGGA = R2SCAN
ICORELEVEL = 2
CLNT = 3
CLN = 2
CLL = 1
CLZ = 1
NELECT = 600.0

       N       E                     dE             d eps       ncg     rms          rms(c)
DAV:   7    -0.127216396443E+04   -0.36579E-04   -0.12713E-03  5248   0.127E-01    0.851E-02
DAV:   8    -0.127216390364E+04    0.60786E-04   -0.31148E-04  3800   0.698E-02
   1 F= -.12721639E+04 E0= -.12721639E+04  d E =-.125049E-12
the core state eigenenergies are
  61-  1s  -1525.3877  2s   -105.3627  2p    -66.3093

       N       E                     dE             d eps       ncg     rms          rms(c)
DAV:  16    -0.127791091999E+04   -0.10201E-04   -0.12235E-03  5672   0.909E-02    0.893E-02
DAV:  17    -0.127791085143E+04    0.68561E-04   -0.23829E-04  3488   0.538E-02
   1 F= -.12779109E+04 E0= -.12779109E+04  d E =-.821261E-19
```

VASP's list of core levels for the supercell without the hole has it at -66.3093 eV. So the hole adds (-1277.911) − (-1272.164) + (-66.309) + 0.620 = -71.436 eV to the level's depth.

A hole in Al4's 2p shell, on a 2×2×2 mesh. The settings with the hole are below, and then the last cycles without it and with it.

```
ENCUT = 450
LREAL = Auto
NBANDS = 314
ISMEAR = 0
SIGMA = 0.03
METAGGA = R2SCAN
ICORELEVEL = 2
CLNT = 3
CLN = 2
CLL = 1
CLZ = 1
NELECT = 600.0

       N       E                     dE             d eps       ncg     rms          rms(c)
DAV:   7    -0.127216273645E+04   -0.32084E-04   -0.11337E-03  5264   0.118E-01    0.875E-02
DAV:   8    -0.127216267050E+04    0.65948E-04   -0.26351E-04  3504   0.686E-02
   1 F= -.12721627E+04 E0= -.12721627E+04  d E =-.599003E-12
the core state eigenenergies are
  61-  1s  -1525.8723  2s   -105.6965  2p    -66.6462

       N       E                     dE             d eps       ncg     rms          rms(c)
DAV:  16    -0.127755516956E+04   -0.34398E-06   -0.11241E-03  5616   0.816E-02    0.826E-02
DAV:  17    -0.127755516543E+04    0.41289E-05   -0.81685E-05  3072   0.234E-02
   1 F= -.12775552E+04 E0= -.12775552E+04  d E =-.262756E-19
```

VASP's list of core levels for the supercell without the hole has it at -66.6462 eV. So the hole adds (-1277.555) − (-1272.163) + (-66.646) + 0.620 = -71.419 eV to the level's depth.

A hole in Dy1's 3d shell, on a 2×2×2 mesh. The settings with the hole are below, and then the last cycles without it and with it.

```
ENCUT = 450
LREAL = Auto
NBANDS = 314
ISMEAR = 0
SIGMA = 0.03
METAGGA = R2SCAN
ICORELEVEL = 2
CLNT = 4
CLN = 3
CLL = 2
CLZ = 1
NELECT = 600.0

       N       E                     dE             d eps       ncg     rms          rms(c)
DAV:   7    -0.127217531573E+04   -0.41607E-04   -0.11536E-03  5352   0.117E-01    0.885E-02
DAV:   8    -0.127217524816E+04    0.67568E-04   -0.25350E-04  3464   0.687E-02
   1 F= -.12721752E+04 E0= -.12721752E+04  d E =-.328485E-12
the core state eigenenergies are
  69-  1s -53807.0774  2s  -8993.1180  2p  -7986.6874  3s  -2015.6958  3p  -1705.5209
       3d  -1307.5871  4s   -405.4136  4p   -302.4097  4d   -161.6163  4f     -7.0731
       5s    -47.0368

       N       E                     dE             d eps       ncg     rms          rms(c)
DAV:  14    -0.126533545334E+04    0.57048E-03   -0.17559E-03  5256   0.147E-01    0.120E-01
DAV:  15    -0.126533537694E+04    0.76405E-04   -0.61993E-04  5240   0.973E-02
   1 F= -.12653354E+04 E0= -.12653354E+04  d E =-.842334E-17
```

VASP's list of core levels for the supercell without the hole has it at -1307.5871 eV. So the hole adds (-1265.335) − (-1272.175) + (-1307.587) + 0.620 = -1300.127 eV to the level's depth.

A hole in Dy3's 3d shell, on a 2×2×2 mesh. The settings with the hole are below, and then the last cycles without it and with it.

```
ENCUT = 450
LREAL = Auto
NBANDS = 314
ISMEAR = 0
SIGMA = 0.03
METAGGA = R2SCAN
ICORELEVEL = 2
CLNT = 4
CLN = 3
CLL = 2
CLZ = 1
NELECT = 600.0

       N       E                     dE             d eps       ncg     rms          rms(c)
DAV:   7    -0.127217531573E+04   -0.41608E-04   -0.11536E-03  5352   0.117E-01    0.885E-02
DAV:   8    -0.127217524816E+04    0.67569E-04   -0.25350E-04  3464   0.687E-02
   1 F= -.12721752E+04 E0= -.12721752E+04  d E =-.328485E-12
the core state eigenenergies are
  69-  1s -53808.8650  2s  -8994.9005  2p  -7988.4721  3s  -2017.4403  3p  -1707.2656
       3d  -1309.3375  4s   -407.0949  4p   -304.0855  4d   -163.2844  4f     -8.6903
       5s    -48.5518

       N       E                     dE             d eps       ncg     rms          rms(c)
DAV:  17    -0.126272791483E+04    0.22664E-03   -0.48233E-04  4768   0.759E-02    0.201E-01
DAV:  18    -0.126272784522E+04    0.69613E-04   -0.14453E-04  2816   0.415E-02
   1 F= -.12627278E+04 E0= -.12627278E+04  d E =-.169707E-10
```

VASP's list of core levels for the supercell without the hole has it at -1309.3375 eV. So the hole adds (-1262.728) − (-1272.175) + (-1309.338) + 0.620 = -1299.270 eV to the level's depth.

A hole in Dy4's 3d shell, on a 2×2×2 mesh. The settings with the hole are below, and then the last cycles without it and with it.

```
ENCUT = 450
LREAL = Auto
NBANDS = 314
ISMEAR = 0
SIGMA = 0.03
METAGGA = R2SCAN
ICORELEVEL = 2
CLNT = 4
CLN = 3
CLL = 2
CLZ = 1
NELECT = 600.0

       N       E                     dE             d eps       ncg     rms          rms(c)
DAV:   7    -0.127217531573E+04   -0.41608E-04   -0.11536E-03  5352   0.117E-01    0.885E-02
DAV:   8    -0.127217524816E+04    0.67568E-04   -0.25350E-04  3464   0.687E-02
   1 F= -.12721752E+04 E0= -.12721752E+04  d E =-.328485E-12
the core state eigenenergies are
  69-  1s -53809.0142  2s  -8995.0467  2p  -7988.6185  3s  -2017.5838  3p  -1707.4091
       3d  -1309.4812  4s   -407.2343  4p   -304.2245  4d   -163.4226  4f     -8.8254
       5s    -48.6809

       N       E                     dE             d eps       ncg     rms          rms(c)
DAV:  21    -0.126252596493E+04    0.21232E-03   -0.89438E-05  2984   0.410E-02    0.151E-01
DAV:  22    -0.126252592325E+04    0.41682E-04   -0.64936E-05  2816   0.235E-02
   1 F= -.12625259E+04 E0= -.12625259E+04  d E =-.517971E-06
```

VASP's list of core levels for the supercell without the hole has it at -1309.4812 eV. So the hole adds (-1262.526) − (-1272.175) + (-1309.481) + 0.620 = -1299.212 eV to the level's depth.

A hole in Dy8's 3d shell, on a 2×2×2 mesh. The settings with the hole are below, and then the last cycles without it and with it.

```
ENCUT = 450
LREAL = Auto
NBANDS = 314
ISMEAR = 0
SIGMA = 0.03
METAGGA = R2SCAN
ICORELEVEL = 2
CLNT = 4
CLN = 3
CLL = 2
CLZ = 1
NELECT = 600.0

       N       E                     dE             d eps       ncg     rms          rms(c)
DAV:   7    -0.127217531573E+04   -0.41609E-04   -0.11536E-03  5352   0.117E-01    0.885E-02
DAV:   8    -0.127217524816E+04    0.67568E-04   -0.25350E-04  3464   0.687E-02
   1 F= -.12721752E+04 E0= -.12721752E+04  d E =-.328485E-12
the core state eigenenergies are
  69-  1s -53807.7212  2s  -8993.7645  2p  -7987.3341  3s  -2016.3352  3p  -1706.1604
       3d  -1308.2279  4s   -406.0407  4p   -303.0358  4d   -162.2412  4f     -7.6898
       5s    -47.6337

       N       E                     dE             d eps       ncg     rms          rms(c)
DAV:  15    -0.126444399526E+04   -0.94327E-04   -0.22947E-03  6344   0.128E-01    0.760E-02
DAV:  16    -0.126444400326E+04   -0.80023E-05   -0.25478E-04  3824   0.404E-02
   1 F= -.12644440E+04 E0= -.12644440E+04  d E =-.868716E-16
```

VASP's list of core levels for the supercell without the hole has it at -1308.2279 eV. So the hole adds (-1264.444) − (-1272.175) + (-1308.228) + 0.620 = -1299.877 eV to the level's depth.

A hole in Dy9's 3d shell, on a 2×2×2 mesh. The settings with the hole are below, and then the last cycles without it and with it.

```
ENCUT = 450
LREAL = Auto
NBANDS = 314
ISMEAR = 0
SIGMA = 0.03
METAGGA = R2SCAN
ICORELEVEL = 2
CLNT = 4
CLN = 3
CLL = 2
CLZ = 1
NELECT = 600.0

       N       E                     dE             d eps       ncg     rms          rms(c)
DAV:   7    -0.127217531573E+04   -0.41608E-04   -0.11536E-03  5352   0.117E-01    0.885E-02
DAV:   8    -0.127217524816E+04    0.67568E-04   -0.25350E-04  3464   0.687E-02
   1 F= -.12721752E+04 E0= -.12721752E+04  d E =-.328485E-12
the core state eigenenergies are
  69-  1s -53808.6761  2s  -8994.7068  2p  -7988.2780  3s  -2017.2554  3p  -1707.0807
       3d  -1309.1509  4s   -406.9252  4p   -303.9169  4d   -163.1171  4f     -8.5350
       5s    -48.4244

       N       E                     dE             d eps       ncg     rms          rms(c)
DAV:  16    -0.126339972313E+04    0.11396E-03   -0.59494E-04  4784   0.123E-01    0.421E-02
DAV:  17    -0.126339976617E+04   -0.43044E-04   -0.52854E-04  4480   0.560E-02
   1 F= -.12633998E+04 E0= -.12633998E+04  d E =-.206028E-32
```

VASP's list of core levels for the supercell without the hole has it at -1309.1509 eV. So the hole adds (-1263.400) − (-1272.175) + (-1309.151) + 0.620 = -1299.755 eV to the level's depth.

| Site | Depth (eV) | Hole taken from | What it adds (eV) | Sum (eV) |
| --- | --- | --- | --- | --- |
| N1 | 384.423 | N4 | -469.910 | -85.488 |
| N2 | 384.430 | N4 | -469.910 | -85.481 |
| N3 | 384.488 | N4 | -469.910 | -85.423 |
| N4 | 384.503 | N4 | -469.910 | -85.408 |
| N5 | 384.333 | N5 | -469.834 | -85.501 |
| N6 | 384.338 | N5 | -469.834 | -85.496 |
| F1 | 670.238 | F16 | -844.901 | -174.663 |
| F2 | 669.688 | F17 | -844.952 | -175.265 |
| F3 | 669.651 | F17 | -844.952 | -175.301 |
| F4 | 669.244 | F21 | -845.103 | -175.859 |
| F5 | 670.327 | F16 | -844.901 | -174.574 |
| F6 | 670.126 | F16 | -844.901 | -174.775 |
| F7 | 669.282 | F21 | -845.103 | -175.821 |
| F8 | 670.246 | F16 | -844.901 | -174.655 |
| F9 | 670.450 | F9 | -844.986 | -174.536 |
| F10 | 670.437 | F9 | -844.986 | -174.549 |
| F11 | 669.693 | F17 | -844.952 | -175.259 |
| F12 | 670.131 | F16 | -844.901 | -174.770 |
| F13 | 669.896 | F18 | -844.952 | -175.056 |
| F14 | 669.897 | F18 | -844.952 | -175.055 |
| F15 | 669.965 | F18 | -844.952 | -174.987 |
| F16 | 670.295 | F16 | -844.901 | -174.606 |
| F17 | 669.850 | F17 | -844.952 | -175.102 |
| F18 | 669.935 | F18 | -844.952 | -175.017 |
| F19 | 669.900 | F18 | -844.952 | -175.052 |
| F20 | 669.875 | F18 | -844.952 | -175.078 |
| F21 | 669.215 | F21 | -845.103 | -175.888 |
| F22 | 669.230 | F21 | -845.103 | -175.874 |
| F23 | 670.408 | F9 | -844.986 | -174.578 |
| F24 | 670.371 | F9 | -844.986 | -174.615 |
| Al1 | 68.572 | Al1 | -71.436 | -2.864 |
| Al2 | 68.577 | Al1 | -71.436 | -2.859 |
| Al3 | 68.907 | Al4 | -71.419 | -2.511 |
| Al4 | 68.916 | Al4 | -71.419 | -2.503 |
| Dy1 | 1309.879 | Dy1 | -1300.127 | 9.751 |
| Dy2 | 1309.910 | Dy1 | -1300.127 | 9.783 |
| Dy3 | 1311.628 | Dy3 | -1299.270 | 12.358 |
| Dy4 | 1311.770 | Dy4 | -1299.212 | 12.558 |
| Dy5 | 1311.746 | Dy4 | -1299.212 | 12.534 |
| Dy6 | 1311.692 | Dy3 | -1299.270 | 12.422 |
| Dy7 | 1310.533 | Dy8 | -1299.877 | 10.656 |
| Dy8 | 1310.517 | Dy8 | -1299.877 | 10.640 |
| Dy9 | 1311.443 | Dy9 | -1299.755 | 11.688 |
| Dy10 | 1311.482 | Dy9 | -1299.755 | 11.727 |

### AlN, a competing phase

Within 0.02 Å its space group is P63mc, and its cell of 4 atoms has these vectors in Å, which fix x, y and z: a₁ = (3.1020, 0.0000, 0.0000); a₂ = (-1.5510, 2.6864, 0.0000); a₃ = (0.0000, 0.0000, 4.9678). Each atom's number in VASP's tables for this cell (a supercell has its own), its site and its fractional coordinates are:

```
  1 N1    0.66667 0.33333 0.88091
  2 N1    0.33333 0.66667 0.38091
  3 Al1   0.66667 0.33333 0.49909
  4 Al1   0.33333 0.66667 0.99909
```

| Site | Atoms in the cell | Neighbours (within 1.2 times either atom's nearest, as they are or scaled by covalent radii, with no atom but hydrogen between; a cation among anions lists only those) |
| --- | --- | --- |
| N1 | 2 | 4 Al at 1.88–1.90 Å |
| Al1 | 2 | 4 N at 1.88–1.90 Å |

The ground state in r²SCAN, on a 9×9×5 mesh, where the highest filled level is at 5.6593 and the lowest empty one at 10.5952 eV. Its core levels, by atom, are:

```
       N       E                     dE             d eps       ncg     rms          rms(c)
DAV:   7    -0.384040220484E+02   -0.62816E-06   -0.49336E-07  1272   0.995E-03
   1 F= -.38404022E+02 E0= -.38404022E+02  d E =-.967736E-25

the core state eigenenergies are
   1-  1s   -378.9636
   2-  1s   -378.9636
   3-  1s  -1522.0464  2s   -101.9177  2p    -62.8661
   4-  1s  -1522.0464  2s   -101.9177  2p    -62.8661
```

The ground state in LAK, on a 9×9×5 mesh, where the highest filled level is at 5.7361 and the lowest empty one at 11.1588 eV. Its core levels, by atom, are:

```
       N       E                     dE             d eps       ncg     rms          rms(c)
DAV:   8    -0.286433011274E+02   -0.13222E-06   -0.13173E-06  1544   0.967E-03
   1 F= -.28643301E+02 E0= -.28643301E+02  d E =-.211844E-21

the core state eigenenergies are
   1-  1s   -379.3215
   2-  1s   -379.3215
   3-  1s  -1524.2637  2s   -103.6980  2p    -64.2480
   4-  1s  -1524.2637  2s   -103.6980  2p    -64.2480
```

A level's depth is the highest filled level less its own energy:

| Site | Shell | Depth in r²SCAN (eV) | Depth in LAK (eV) |
| --- | --- | --- | --- |
| N1 | 1s | 384.623 | 385.058 |
| Al1 | 2p | 68.525 | 69.984 |

Its holes are made in a supercell of 64 atoms, in which a hole's images lie at least 9.6 Å away. The electron leaves the cell, whose charge a uniform background cancels.

The charge's images are screened by the electrons' permittivity, which r²SCAN gives, for independent particles and at zero frequency, as:

```
  frequency dependent      REAL DIELECTRIC FUNCTION (independent particle, no local field effects) density-density
     E(ev)        X           Y           Z
  ------------------------------------------------
    0.000000    4.107125    4.107125    4.271210
```

Only the diagonal is shown and used.

With it, Ewald's sum for a point charge in this supercell gives 0.573 eV, which the images have taken off the hole's energy and is added back.

A hole in N1's 1s shell, on a 3×2×2 mesh. The settings with the hole are below, and then the last cycles without it and with it.

```
ENCUT = 450
LREAL = Auto
NBANDS = 138
ISMEAR = 0
SIGMA = 0.03
METAGGA = R2SCAN
ICORELEVEL = 2
CLNT = 1
CLN = 1
CLL = 0
CLZ = 1
NELECT = 256.0

       N       E                     dE             d eps       ncg     rms          rms(c)
DAV:   9    -0.615149010881E+03    0.16566E-03   -0.10574E-04  1328   0.343E-02    0.172E-02
DAV:  10    -0.615149021675E+03   -0.10794E-04   -0.25164E-05  1272   0.336E-02
   1 F= -.61514902E+03 E0= -.61514902E+03  d E =-.120488E-18
the core state eigenenergies are
   1-  1s   -378.6424

       N       E                     dE             d eps       ncg     rms          rms(c)
DAV:  14    -0.706847285777E+03    0.16498E-03   -0.43696E-04  1912   0.964E-02    0.237E-02
DAV:  15    -0.706847292748E+03   -0.69707E-05   -0.16487E-04  1624   0.345E-02
   1 F= -.70684729E+03 E0= -.70684729E+03  d E =-.542365E-15
```

VASP's list of core levels for the supercell without the hole has it at -378.6424 eV. So the hole adds (-706.847) − (-615.149) + (-378.642) + 0.573 = -469.768 eV to the level's depth.

A hole in Al1's 2p shell, on a 3×2×2 mesh. The settings with the hole are below, and then the last cycles without it and with it.

```
ENCUT = 450
LREAL = Auto
NBANDS = 138
ISMEAR = 0
SIGMA = 0.03
METAGGA = R2SCAN
ICORELEVEL = 2
CLNT = 2
CLN = 2
CLL = 1
CLZ = 1
NELECT = 256.0

       N       E                     dE             d eps       ncg     rms          rms(c)
DAV:   9    -0.615137964108E+03    0.67591E-04   -0.23878E-05  1270   0.152E-02    0.111E-02
DAV:  10    -0.615137983804E+03   -0.19695E-04   -0.46523E-06  1270   0.975E-03
   1 F= -.61513798E+03 E0= -.61513798E+03  d E =-.106951E-17
the core state eigenenergies are
  33-  1s  -1521.7487  2s   -101.6212  2p    -62.5695

       N       E                     dE             d eps       ncg     rms          rms(c)
DAV:  13    -0.624815106226E+03   -0.66763E-04   -0.14928E-03  2616   0.122E-01    0.481E-02
DAV:  14    -0.624815068586E+03    0.37640E-04   -0.11614E-04  1448   0.498E-02
   1 F= -.62481507E+03 E0= -.62481507E+03  d E =-.437191E-16
```

VASP's list of core levels for the supercell without the hole has it at -62.5695 eV. So the hole adds (-624.815) − (-615.138) + (-62.569) + 0.573 = -71.674 eV to the level's depth.

| Site | Depth (eV) | Hole taken from | What it adds (eV) | Sum (eV) |
| --- | --- | --- | --- | --- |
| N1 | 384.623 | N1 | -469.768 | -85.145 |
| Al1 | 68.525 | Al1 | -71.674 | -3.148 |

### Shifts

The mean of N's sums in AlN, weighted by atoms, is -85.145 eV. So N1's line lies at -85.488 − (-85.145) = -0.34 eV from it. The column without the hole is the same difference of the depths alone, and the error bar is how much that changes in LAK.

| Element | Reference | Mean of its sums (eV) |
| --- | --- | --- |
| N | AlN | -85.145 |
| Al | AlN | -3.148 |

| Line | Phase | Site | Atoms | Reference | Shift (eV) | That shell's level, without the hole (eV) | Own hole |
| --- | --- | --- | --- | --- | --- | --- | --- |
| N 1s | S1 | N1 | 1 | AlN | -0.34 ± 0.04 | -0.20 | no |
| N 1s | S1 | N2 | 1 | AlN | -0.34 ± 0.04 | -0.19 | no |
| N 1s | S1 | N3 | 1 | AlN | -0.28 ± 0.02 | -0.14 | no |
| N 1s | S1 | N4 | 1 | AlN | -0.26 ± 0.02 | -0.12 | yes |
| N 1s | S1 | N5 | 1 | AlN | -0.36 ± 0.03 | -0.29 | yes |
| N 1s | S1 | N6 | 1 | AlN | -0.35 ± 0.03 | -0.28 | no |
| Al 2p | S1 | Al1 | 1 | AlN | +0.28 ± 0.06 | +0.05 | yes |
| Al 2p | S1 | Al2 | 1 | AlN | +0.29 ± 0.06 | +0.05 | no |
| Al 2p | S1 | Al3 | 1 | AlN | +0.64 ± 0.04 | +0.38 | no |
| Al 2p | S1 | Al4 | 1 | AlN | +0.65 ± 0.04 | +0.39 | yes |

The spacing of two elements' lines needs no valence top, and no correction for images while both holes stay compact, so its change from a competing phase is the surer mark. Its error bar is how much the same change, taken from the depths alone, differs in LAK.

| Lines | Phase | Competing phase | Difference of the mean sums (eV) | The same in the competing phase (eV) | Change (eV) |
| --- | --- | --- | --- | --- | --- |
| Al 2p − N 1s | S1 | AlN | 82.782 | 81.997 | +0.79 ± 0.02 |

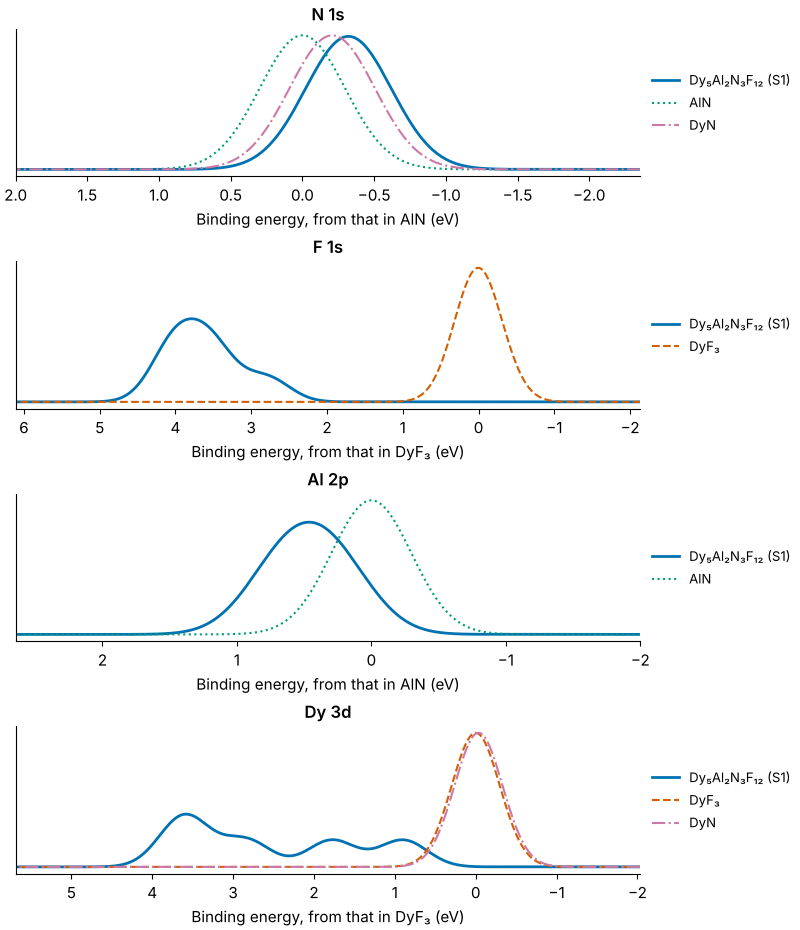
The core-level photoemission lines of Dy5Al2N3F12 (S1) and of its competing phases, with a core hole, in r²SCAN. Each crystal's energies are counted from its own valence top, or Fermi level if it has no gap, so unless both are metals, an offset between two crystals' lines includes the difference between those zeros. Each panel's zero is the mean line of the phase that its axis names. Lines are drawn 0.7 eV wide, without spin–orbit partners or satellites.

Each is the whole time from the start to the converged result. Like runs can differ several times over from one machine to another.

```
```

## Valence photoemission of Dy5Al2N3F12, polymorph S1

An X-ray ejects a valence electron from close to a nucleus, where its orbital is much as in the free atom. So the spectrum is the density of filled states, with each element's s, p, d and f parts weighted by that atomic shell's cross-section: I(E) = Σ (σ/s) × D(E), with s the share that is explained below. The weights fall at different rates as the photons harden, so two photon energies tell the orbitals apart.

The states are from r²SCAN, at a cutoff of 500 eV, on the structure that r²SCAN+rVV10 relaxed, and are repeated in LAK, a meta-GGA of another design, for an error bar. Their energies are Kohn–Sham levels, which put localised bands at too small a binding energy. Spin–orbit splitting, satellites, lifetimes and the angle of emission are left out. Spectra are broadened to 0.6 eV at half height.

A cross-section is for a whole electron, while D(E) counts only the part of each state that lies inside the atoms' spheres. So each cross-section is divided by the share of the free atom's orbital that lies inside the same sphere. That is rough where the share is small, as for a cation's empty outer shells.

Nothing bound by more than 34 eV is shown. The line of Dy 4f is missing too, since that shell is frozen, though it would lie among these bands and could be the tallest.

Polymorph S1 has the space group P1 and 44 atoms in its cell. The 4f shell of Dy is frozen in the core, without spin.

They made up the lowest mixture of competing phases at 0 K in the learned potential of the structure search. DFT may favour another mixture, so a sample that split could hold other phases, with other spectra.

The cross-sections are calculated for free atoms in their ground configurations, in the Hartree–Fock–Slater model, without relativity. For each electron of a shell l they are σ = (4π²αω/3)[l R(l − 1)² + (l + 1) R(l + 1)²]/(2l + 1), with R the radial dipole integral to the continuum. Each orbital is given the cross-section of the element's outermost shell of that kind. Where the filled s or p shell beneath is in the valence too, states within 6 eV of that deep band's peak are given the deep shell's cross-section instead. A d or f part with no such shell in the valence is mostly the neighbours' tails, and gets no weight.

| Shell | Level in the free atom (eV) | Barns per electron at 1.5 keV | Barns per electron at 6 keV | Radius set for the sphere (Å) | Share inside it |
| --- | --- | --- | --- | --- | --- |
| N 2s | -23.1 | 576 | 10.3 | 0.85 | 0.757 |
| N 2p | -11.5 | 28.1 | 0.124 | 0.85 | 0.681 |
| F 2s | -35.9 | 1400 | 29.8 | 0.85 | 0.908 |
| F 2p | -17.0 | 126 | 0.679 | 0.85 | 0.846 |
| Al 3s | -10.1 | 357 | 10.2 | 1.21 | 0.498 |
| Al 3p | -4.9 | 43.9 | 0.338 | 1.21 | 0.254 |
| Dy 6s | -5.0 | 167 | 12.3 | 1.45 | 0.133 |
| Dy 6p | -2.9 | 72.3 | 4.29 | 1.45 | 0.0329 |
| Dy 5p | -28.9 | 1870 | 111 | 1.45 | 0.968 |
| Dy 5d | -4.3 | 709 | 17.2 | 1.45 | 0.621 |

### Dy5Al2N3F12, polymorph S1

In r²SCAN, on a 5×4×2 mesh, the highest filled level is at 2.8274 eV. The settings and the last cycles are below, and then, as a sample of VASP's projections, those of the highest filled band at the first k-point. The atoms are 6 N, 24 F, 4 Al, 10 Dy, in that order.

```
ENCUT = 500
ISMEAR = 0
SIGMA = 0.03
METAGGA = R2SCAN
LORBIT = 1
RWIGS = 0.85 0.85 1.21 1.45

       N       E                     dE             d eps       ncg     rms          rms(c)
DAV:   6    -0.636118469844E+03   -0.16286E-03   -0.23906E-03 12168   0.199E-01    0.123E-01
DAV:   7    -0.636118450021E+03    0.19823E-04   -0.19786E-04  8680   0.682E-02
   1 F= -.63611845E+03 E0= -.63611845E+03  d E =-.166404E-15

band   150 # energy    2.82730250 # occ.  2.00000000
ion      s     py     pz     px    dxy    dyz    dz2    dxz  x2-y2    tot
    1  0.000  0.000  0.003  0.123  0.000  0.000  0.000  0.000  0.000  0.126
    2  0.000  0.000  0.003  0.124  0.000  0.000  0.000  0.000  0.000  0.127
    3  0.000  0.073  0.002  0.000  0.000  0.000  0.000  0.000  0.000  0.075
    4  0.000  0.075  0.001  0.000  0.000  0.000  0.000  0.000  0.000  0.076
    5  0.000  0.041  0.002  0.000  0.000  0.000  0.000  0.000  0.000  0.044
    6  0.000  0.039  0.002  0.001  0.000  0.000  0.000  0.000  0.000  0.042
    7  0.000  0.000  0.000  0.000  0.000  0.000  0.000  0.000  0.000  0.001
    8  0.000  0.000  0.000  0.000  0.000  0.000  0.000  0.000  0.000  0.000
    9  0.000  0.000  0.000  0.000  0.000  0.000  0.000  0.000  0.000  0.000
   10  0.000  0.000  0.000  0.000  0.000  0.000  0.000  0.000  0.000  0.000
   11  0.000  0.000  0.000  0.000  0.000  0.000  0.000  0.000  0.000  0.000
   12  0.000  0.000  0.001  0.000  0.000  0.000  0.000  0.000  0.000  0.001
   13  0.000  0.000  0.000  0.000  0.000  0.000  0.000  0.000  0.000  0.000
   14  0.000  0.000  0.000  0.000  0.000  0.000  0.000  0.000  0.000  0.001
   15  0.000  0.000  0.000  0.000  0.000  0.000  0.000  0.000  0.000  0.001
   16  0.000  0.001  0.000  0.000  0.000  0.000  0.000  0.000  0.000  0.001
   17  0.000  0.000  0.000  0.000  0.000  0.000  0.000  0.000  0.000  0.000
   18  0.000  0.000  0.001  0.000  0.000  0.000  0.000  0.000  0.000  0.001
   19  0.000  0.001  0.000  0.003  0.000  0.000  0.000  0.000  0.000  0.004
   20  0.000  0.001  0.000  0.003  0.000  0.000  0.000  0.000  0.000  0.004
   21  0.000  0.000  0.000  0.000  0.000  0.000  0.000  0.000  0.000  0.000
   22  0.000  0.000  0.000  0.000  0.000  0.000  0.000  0.000  0.000  0.000
   23  0.000  0.000  0.000  0.000  0.000  0.000  0.000  0.000  0.000  0.000
   24  0.000  0.000  0.000  0.000  0.000  0.000  0.000  0.000  0.000  0.000
   25  0.000  0.000  0.000  0.000  0.000  0.000  0.000  0.000  0.000  0.000
   26  0.000  0.000  0.000  0.000  0.000  0.000  0.000  0.000  0.000  0.000
   27  0.000  0.001  0.001  0.000  0.000  0.000  0.000  0.000  0.000  0.003
   28  0.000  0.001  0.001  0.000  0.000  0.000  0.000  0.000  0.000  0.003
   29  0.000  0.000  0.000  0.003  0.000  0.000  0.000  0.000  0.000  0.003
   30  0.000  0.000  0.000  0.003  0.000  0.000  0.000  0.000  0.000  0.004
   31  0.000  0.001  0.000  0.002  0.003  0.000  0.000  0.002  0.000  0.008
   32  0.000  0.001  0.000  0.002  0.003  0.000  0.000  0.002  0.000  0.008
   33  0.000  0.000  0.000  0.002  0.001  0.000  0.000  0.004  0.000  0.008
   34  0.000  0.000  0.000  0.002  0.001  0.000  0.000  0.004  0.001  0.008
   35  0.001  0.000  0.001  0.004  0.003  0.002  0.001  0.008  0.000  0.018
   36  0.001  0.000  0.001  0.003  0.002  0.001  0.001  0.008  0.000  0.017
   37  0.000  0.000  0.000  0.000  0.000  0.000  0.000  0.000  0.000  0.000
   38  0.000  0.000  0.000  0.000  0.000  0.000  0.000  0.000  0.000  0.000
   39  0.000  0.000  0.000  0.000  0.000  0.000  0.000  0.000  0.000  0.000
   40  0.000  0.000  0.000  0.000  0.000  0.000  0.000  0.000  0.000  0.000
   41  0.001  0.001  0.000  0.001  0.002  0.001  0.000  0.001  0.003  0.011
   42  0.001  0.001  0.000  0.001  0.001  0.001  0.000  0.001  0.003  0.011
   43  0.001  0.000  0.001  0.000  0.000  0.001  0.006  0.003  0.000  0.013
   44  0.001  0.000  0.001  0.000  0.000  0.001  0.006  0.002  0.000  0.013
tot    0.007  0.239  0.024  0.278  0.017  0.008  0.015  0.036  0.009  0.633
```

In LAK, on a 5×4×2 mesh, the highest filled level is at 2.9472 eV. The settings and the last cycles are below, and then, as a sample of VASP's projections, those of the highest filled band at the first k-point. The atoms are 6 N, 24 F, 4 Al, 10 Dy, in that order.

```
ENCUT = 500
ISMEAR = 0
SIGMA = 0.03
METAGGA = LAK
LORBIT = 1
RWIGS = 0.85 0.85 1.21 1.45

       N       E                     dE             d eps       ncg     rms          rms(c)
DAV:   7     0.263288826413E+03    0.31965E-04   -0.60824E-04 12928   0.131E-01    0.575E-02
DAV:   8     0.263288859815E+03    0.33402E-04   -0.12937E-04  8008   0.893E-02
   1 F= 0.26328886E+03 E0= 0.26328886E+03  d E =-.204886E-12

band   150 # energy    2.94714389 # occ.  2.00000000
ion      s     py     pz     px    dxy    dyz    dz2    dxz  x2-y2    tot
    1  0.000  0.000  0.003  0.123  0.000  0.000  0.000  0.000  0.000  0.126
    2  0.000  0.000  0.003  0.126  0.000  0.000  0.000  0.000  0.000  0.129
    3  0.000  0.073  0.001  0.000  0.000  0.000  0.000  0.000  0.000  0.075
    4  0.000  0.075  0.001  0.000  0.000  0.000  0.000  0.000  0.000  0.076
    5  0.000  0.040  0.002  0.000  0.000  0.000  0.000  0.000  0.000  0.043
    6  0.000  0.038  0.002  0.000  0.000  0.000  0.000  0.000  0.000  0.041
    7  0.000  0.000  0.000  0.000  0.000  0.000  0.000  0.000  0.000  0.001
    8  0.000  0.000  0.000  0.000  0.000  0.000  0.000  0.000  0.000  0.000
    9  0.000  0.000  0.000  0.000  0.000  0.000  0.000  0.000  0.000  0.000
   10  0.000  0.000  0.000  0.000  0.000  0.000  0.000  0.000  0.000  0.000
   11  0.000  0.000  0.000  0.000  0.000  0.000  0.000  0.000  0.000  0.000
   12  0.000  0.000  0.001  0.000  0.000  0.000  0.000  0.000  0.000  0.001
   13  0.000  0.000  0.000  0.000  0.000  0.000  0.000  0.000  0.000  0.000
   14  0.000  0.000  0.000  0.000  0.000  0.000  0.000  0.000  0.000  0.001
   15  0.000  0.000  0.000  0.000  0.000  0.000  0.000  0.000  0.000  0.001
   16  0.000  0.000  0.000  0.000  0.000  0.000  0.000  0.000  0.000  0.001
   17  0.000  0.000  0.000  0.000  0.000  0.000  0.000  0.000  0.000  0.000
   18  0.000  0.000  0.001  0.000  0.000  0.000  0.000  0.000  0.000  0.001
   19  0.000  0.001  0.000  0.003  0.000  0.000  0.000  0.000  0.000  0.004
   20  0.000  0.001  0.000  0.003  0.000  0.000  0.000  0.000  0.000  0.004
   21  0.000  0.000  0.000  0.000  0.000  0.000  0.000  0.000  0.000  0.000
   22  0.000  0.000  0.000  0.000  0.000  0.000  0.000  0.000  0.000  0.000
   23  0.000  0.000  0.000  0.000  0.000  0.000  0.000  0.000  0.000  0.000
   24  0.000  0.000  0.000  0.000  0.000  0.000  0.000  0.000  0.000  0.000
   25  0.000  0.000  0.000  0.000  0.000  0.000  0.000  0.000  0.000  0.000
   26  0.000  0.000  0.000  0.000  0.000  0.000  0.000  0.000  0.000  0.000
   27  0.000  0.001  0.001  0.000  0.000  0.000  0.000  0.000  0.000  0.003
   28  0.000  0.001  0.001  0.000  0.000  0.000  0.000  0.000  0.000  0.002
   29  0.000  0.000  0.000  0.003  0.000  0.000  0.000  0.000  0.000  0.003
   30  0.000  0.000  0.000  0.003  0.000  0.000  0.000  0.000  0.000  0.004
   31  0.000  0.001  0.000  0.002  0.003  0.000  0.000  0.002  0.000  0.008
   32  0.000  0.001  0.000  0.002  0.003  0.000  0.000  0.002  0.000  0.008
   33  0.000  0.000  0.000  0.002  0.001  0.000  0.000  0.004  0.000  0.008
   34  0.000  0.000  0.000  0.002  0.001  0.000  0.000  0.005  0.001  0.009
   35  0.001  0.000  0.001  0.004  0.003  0.002  0.001  0.008  0.000  0.018
   36  0.001  0.000  0.001  0.003  0.002  0.001  0.001  0.007  0.000  0.017
   37  0.000  0.000  0.000  0.000  0.000  0.000  0.000  0.000  0.000  0.000
   38  0.000  0.000  0.000  0.000  0.000  0.000  0.000  0.000  0.000  0.000
   39  0.000  0.000  0.000  0.000  0.000  0.000  0.000  0.000  0.000  0.000
   40  0.000  0.000  0.000  0.000  0.000  0.000  0.000  0.000  0.000  0.000
   41  0.001  0.001  0.000  0.001  0.002  0.001  0.000  0.001  0.003  0.011
   42  0.001  0.001  0.000  0.001  0.001  0.001  0.000  0.001  0.003  0.011
   43  0.001  0.000  0.001  0.000  0.000  0.001  0.006  0.003  0.000  0.013
   44  0.001  0.000  0.001  0.000  0.000  0.001  0.006  0.002  0.000  0.013
tot    0.007  0.236  0.024  0.279  0.017  0.008  0.015  0.035  0.009  0.630
```

The filled states of r²SCAN, per eV and atom, summed from VASP's projections with a Gaussian of standard deviation 0.15 eV, and the two spectra in barns per eV and atom, are below. Rows with next to no filled states are left out.

| Binding energy (eV) | N s | N p | F s | F p | Al s | Al p | Al d | Dy s | Dy p | Dy d | At 1.5 keV | At 6 keV |
| --- | --- | --- | --- | --- | --- | --- | --- | --- | --- | --- | --- | --- |
| -0.4 | 0.000 | 0.001 | 0.000 | 0.000 | 0.000 | 0.000 | 0.000 | 0.000 | 0.000 | 0.000 | 2.56 | 0.079 |
| -0.2 | 0.000 | 0.014 | 0.000 | 0.001 | 0.000 | 0.000 | 0.001 | 0.000 | 0.000 | 0.002 | 9.17 | 0.284 |
| 0.0 | 0.000 | 0.073 | 0.000 | 0.003 | 0.000 | 0.001 | 0.004 | 0.001 | 0.002 | 0.010 | 20.4 | 0.637 |
| 0.2 | 0.000 | 0.117 | 0.000 | 0.005 | 0.000 | 0.003 | 0.007 | 0.002 | 0.003 | 0.017 | 31.4 | 0.995 |
| 0.4 | 0.000 | 0.128 | 0.000 | 0.006 | 0.001 | 0.005 | 0.009 | 0.003 | 0.004 | 0.016 | 39.5 | 1.28 |
| 0.6 | 0.001 | 0.160 | 0.000 | 0.009 | 0.001 | 0.010 | 0.012 | 0.003 | 0.005 | 0.019 | 45.6 | 1.49 |
| 0.8 | 0.001 | 0.159 | 0.000 | 0.011 | 0.001 | 0.012 | 0.011 | 0.003 | 0.006 | 0.020 | 47.9 | 1.58 |
| 1.0 | 0.001 | 0.131 | 0.000 | 0.011 | 0.001 | 0.011 | 0.009 | 0.003 | 0.005 | 0.017 | 44.7 | 1.46 |
| 1.2 | 0.001 | 0.108 | 0.000 | 0.011 | 0.001 | 0.011 | 0.007 | 0.002 | 0.004 | 0.014 | 39.4 | 1.25 |
| 1.4 | 0.001 | 0.103 | 0.000 | 0.011 | 0.001 | 0.014 | 0.006 | 0.002 | 0.003 | 0.013 | 35.6 | 1.08 |
| 1.6 | 0.001 | 0.100 | 0.000 | 0.012 | 0.002 | 0.017 | 0.005 | 0.001 | 0.003 | 0.013 | 33.3 | 0.977 |
| 1.8 | 0.001 | 0.089 | 0.000 | 0.014 | 0.002 | 0.018 | 0.004 | 0.001 | 0.003 | 0.010 | 30.9 | 0.891 |
| 2.0 | 0.001 | 0.076 | 0.000 | 0.015 | 0.002 | 0.018 | 0.004 | 0.001 | 0.003 | 0.007 | 29.2 | 0.854 |
| 2.2 | 0.001 | 0.078 | 0.000 | 0.016 | 0.003 | 0.019 | 0.004 | 0.002 | 0.003 | 0.008 | 29.2 | 0.875 |
| 2.4 | 0.002 | 0.060 | 0.000 | 0.015 | 0.006 | 0.011 | 0.003 | 0.001 | 0.003 | 0.007 | 29.2 | 0.88 |
| 2.6 | 0.003 | 0.050 | 0.000 | 0.014 | 0.010 | 0.007 | 0.002 | 0.001 | 0.002 | 0.006 | 28.4 | 0.842 |
| 2.8 | 0.003 | 0.048 | 0.000 | 0.016 | 0.012 | 0.007 | 0.002 | 0.001 | 0.002 | 0.005 | 26.5 | 0.766 |
| 3.0 | 0.002 | 0.043 | 0.000 | 0.016 | 0.012 | 0.007 | 0.002 | 0.001 | 0.002 | 0.004 | 23 | 0.637 |
| 3.2 | 0.001 | 0.027 | 0.000 | 0.012 | 0.009 | 0.005 | 0.002 | 0.000 | 0.001 | 0.002 | 20.6 | 0.514 |
| 3.4 | 0.001 | 0.024 | 0.000 | 0.030 | 0.009 | 0.004 | 0.002 | 0.000 | 0.001 | 0.002 | 26.2 | 0.527 |
| 3.6 | 0.001 | 0.026 | 0.000 | 0.137 | 0.010 | 0.005 | 0.001 | 0.000 | 0.001 | 0.003 | 45.5 | 0.755 |
| 3.8 | 0.000 | 0.025 | 0.000 | 0.334 | 0.010 | 0.005 | 0.001 | 0.001 | 0.003 | 0.006 | 77.7 | 1.18 |
| 4.0 | 0.000 | 0.016 | 0.001 | 0.594 | 0.006 | 0.003 | 0.001 | 0.001 | 0.006 | 0.010 | 114 | 1.67 |
| 4.2 | 0.000 | 0.009 | 0.001 | 0.764 | 0.003 | 0.002 | 0.000 | 0.002 | 0.007 | 0.014 | 143 | 2.1 |
| 4.4 | 0.000 | 0.009 | 0.001 | 0.809 | 0.003 | 0.002 | 0.000 | 0.002 | 0.008 | 0.016 | 163 | 2.47 |
| 4.6 | 0.001 | 0.008 | 0.001 | 0.871 | 0.003 | 0.002 | 0.000 | 0.002 | 0.010 | 0.021 | 175 | 2.84 |
| 4.8 | 0.000 | 0.005 | 0.001 | 0.825 | 0.002 | 0.002 | 0.000 | 0.003 | 0.012 | 0.023 | 181 | 3.17 |
| 5.0 | 0.000 | 0.004 | 0.001 | 0.784 | 0.001 | 0.001 | 0.001 | 0.003 | 0.014 | 0.025 | 184 | 3.47 |
| 5.2 | 0.001 | 0.003 | 0.001 | 0.766 | 0.001 | 0.002 | 0.001 | 0.003 | 0.015 | 0.026 | 189 | 3.76 |
| 5.4 | 0.001 | 0.004 | 0.001 | 0.803 | 0.002 | 0.002 | 0.001 | 0.004 | 0.017 | 0.030 | 196 | 3.99 |
| 5.6 | 0.001 | 0.005 | 0.001 | 0.795 | 0.002 | 0.003 | 0.002 | 0.005 | 0.015 | 0.034 | 197 | 4.07 |
| 5.8 | 0.001 | 0.005 | 0.001 | 0.753 | 0.002 | 0.003 | 0.002 | 0.006 | 0.014 | 0.035 | 190 | 3.97 |
| 6.0 | 0.001 | 0.004 | 0.001 | 0.638 | 0.002 | 0.003 | 0.001 | 0.006 | 0.012 | 0.035 | 177 | 3.76 |
| 6.2 | 0.001 | 0.003 | 0.001 | 0.578 | 0.002 | 0.002 | 0.001 | 0.007 | 0.010 | 0.036 | 167 | 3.61 |
| 6.4 | 0.001 | 0.003 | 0.001 | 0.581 | 0.002 | 0.002 | 0.001 | 0.009 | 0.010 | 0.039 | 156 | 3.45 |
| 6.6 | 0.001 | 0.002 | 0.001 | 0.475 | 0.002 | 0.002 | 0.001 | 0.008 | 0.008 | 0.035 | 133 | 3.01 |
| 6.8 | 0.001 | 0.002 | 0.001 | 0.295 | 0.002 | 0.002 | 0.001 | 0.006 | 0.005 | 0.023 | 103 | 2.37 |
| 7.0 | 0.001 | 0.002 | 0.001 | 0.218 | 0.004 | 0.004 | 0.001 | 0.004 | 0.004 | 0.015 | 80.7 | 1.85 |
| 7.2 | 0.003 | 0.003 | 0.001 | 0.248 | 0.010 | 0.009 | 0.003 | 0.004 | 0.003 | 0.012 | 68.5 | 1.52 |
| 7.4 | 0.002 | 0.003 | 0.000 | 0.210 | 0.010 | 0.007 | 0.003 | 0.004 | 0.002 | 0.011 | 52 | 1.12 |
| 7.6 | 0.000 | 0.001 | 0.000 | 0.062 | 0.003 | 0.002 | 0.001 | 0.001 | 0.001 | 0.003 | 27.8 | 0.593 |
| 7.8 | 0.000 | 0.000 | 0.000 | 0.005 | 0.000 | 0.000 | 0.000 | 0.000 | 0.000 | 0.000 | 9.3 | 0.197 |
| 12.2 | 0.010 | 0.000 | 0.000 | 0.000 | 0.000 | 0.001 | 0.000 | 0.000 | 0.000 | 0.000 | 31.2 | 0.715 |
| 12.4 | 0.079 | 0.000 | 0.000 | 0.000 | 0.000 | 0.007 | 0.003 | 0.000 | 0.004 | 0.002 | 76.1 | 1.75 |
| 12.6 | 0.170 | 0.001 | 0.000 | 0.001 | 0.001 | 0.017 | 0.006 | 0.001 | 0.008 | 0.005 | 113 | 2.63 |
| 12.8 | 0.122 | 0.001 | 0.000 | 0.000 | 0.003 | 0.012 | 0.004 | 0.001 | 0.006 | 0.003 | 116 | 2.72 |
| 13.0 | 0.088 | 0.001 | 0.000 | 0.001 | 0.007 | 0.006 | 0.003 | 0.001 | 0.005 | 0.002 | 103 | 2.48 |
| 13.2 | 0.104 | 0.001 | 0.000 | 0.001 | 0.012 | 0.006 | 0.003 | 0.001 | 0.006 | 0.002 | 93.3 | 2.31 |
| 13.4 | 0.074 | 0.001 | 0.000 | 0.001 | 0.010 | 0.004 | 0.002 | 0.001 | 0.005 | 0.001 | 79.9 | 2.01 |
| 13.6 | 0.057 | 0.001 | 0.000 | 0.001 | 0.010 | 0.002 | 0.001 | 0.001 | 0.004 | 0.001 | 62 | 1.58 |
| 13.8 | 0.042 | 0.001 | 0.000 | 0.000 | 0.009 | 0.001 | 0.001 | 0.001 | 0.003 | 0.001 | 41.4 | 1.07 |
| 14.0 | 0.010 | 0.000 | 0.000 | 0.000 | 0.002 | 0.000 | 0.000 | 0.000 | 0.001 | 0.000 | 20.1 | 0.521 |
| 14.2 | 0.001 | 0.000 | 0.000 | 0.000 | 0.000 | 0.000 | 0.000 | 0.000 | 0.000 | 0.000 | 6.16 | 0.16 |
| 20.8 | 0.000 | 0.000 | 0.000 | 0.000 | 0.000 | 0.000 | 0.000 | 0.000 | 0.001 | 0.000 | 44.3 | 2.36 |
| 21.0 | 0.000 | 0.000 | 0.008 | 0.000 | 0.000 | 0.000 | 0.000 | 0.000 | 0.033 | 0.000 | 154 | 8.23 |
| 21.2 | 0.000 | 0.000 | 0.038 | 0.000 | 0.000 | 0.000 | 0.000 | 0.000 | 0.164 | 0.000 | 333 | 17.9 |
| 21.4 | 0.001 | 0.000 | 0.047 | 0.000 | 0.000 | 0.000 | 0.000 | 0.000 | 0.223 | 0.000 | 537 | 29 |
| 21.6 | 0.002 | 0.001 | 0.055 | 0.000 | 0.000 | 0.000 | 0.000 | 0.000 | 0.317 | 0.000 | 793 | 43.1 |
| 21.8 | 0.003 | 0.001 | 0.096 | 0.001 | 0.000 | 0.000 | 0.000 | 0.000 | 0.526 | 0.001 | 1110 | 60.5 |
| 22.0 | 0.003 | 0.001 | 0.126 | 0.003 | 0.000 | 0.000 | 0.000 | 0.000 | 0.682 | 0.001 | 1350 | 73.4 |
| 22.2 | 0.002 | 0.001 | 0.108 | 0.003 | 0.000 | 0.000 | 0.000 | 0.000 | 0.682 | 0.001 | 1360 | 74.5 |
| 22.4 | 0.002 | 0.000 | 0.090 | 0.003 | 0.000 | 0.000 | 0.000 | 0.000 | 0.529 | 0.000 | 1230 | 67.2 |
| 22.6 | 0.001 | 0.000 | 0.085 | 0.003 | 0.000 | 0.000 | 0.000 | 0.000 | 0.478 | 0.001 | 1110 | 60.7 |
| 22.8 | 0.001 | 0.000 | 0.076 | 0.003 | 0.000 | 0.000 | 0.000 | 0.000 | 0.487 | 0.001 | 1050 | 58.3 |
| 23.0 | 0.001 | 0.000 | 0.053 | 0.004 | 0.000 | 0.000 | 0.000 | 0.000 | 0.484 | 0.000 | 1020 | 57.2 |
| 23.2 | 0.000 | 0.000 | 0.036 | 0.005 | 0.000 | 0.000 | 0.000 | 0.000 | 0.529 | 0.000 | 903 | 51.4 |
| 23.4 | 0.000 | 0.000 | 0.015 | 0.004 | 0.000 | 0.000 | 0.000 | 0.000 | 0.340 | 0.000 | 620 | 35.7 |
| 23.6 | 0.000 | 0.000 | 0.002 | 0.001 | 0.000 | 0.000 | 0.000 | 0.000 | 0.064 | 0.000 | 283 | 16.4 |
| 23.8 | 0.000 | 0.000 | 0.000 | 0.000 | 0.000 | 0.000 | 0.000 | 0.000 | 0.003 | 0.000 | 79.5 | 4.59 |
| 24.2 | 0.000 | 0.000 | 0.003 | 0.000 | 0.000 | 0.000 | 0.000 | 0.000 | 0.000 | 0.000 | 60.5 | 1.76 |
| 24.4 | 0.000 | 0.000 | 0.052 | 0.000 | 0.000 | 0.000 | 0.000 | 0.000 | 0.009 | 0.001 | 211 | 6.04 |
| 24.6 | 0.000 | 0.000 | 0.254 | 0.001 | 0.000 | 0.000 | 0.000 | 0.001 | 0.049 | 0.003 | 461 | 13.2 |
| 24.8 | 0.000 | 0.000 | 0.429 | 0.001 | 0.000 | 0.000 | 0.000 | 0.001 | 0.083 | 0.004 | 662 | 18.9 |
| 25.0 | 0.000 | 0.000 | 0.374 | 0.001 | 0.000 | 0.000 | 0.000 | 0.001 | 0.068 | 0.004 | 718 | 20.5 |
| 25.2 | 0.000 | 0.000 | 0.340 | 0.000 | 0.000 | 0.000 | 0.000 | 0.001 | 0.064 | 0.003 | 736 | 21.1 |
| 25.4 | 0.000 | 0.000 | 0.420 | 0.001 | 0.001 | 0.001 | 0.000 | 0.001 | 0.086 | 0.003 | 809 | 23.8 |
| 25.6 | 0.000 | 0.000 | 0.465 | 0.001 | 0.001 | 0.001 | 0.001 | 0.001 | 0.113 | 0.002 | 886 | 26.7 |
| 25.8 | 0.000 | 0.000 | 0.449 | 0.001 | 0.001 | 0.001 | 0.001 | 0.001 | 0.126 | 0.002 | 885 | 27.5 |
| 26.0 | 0.000 | 0.000 | 0.397 | 0.001 | 0.001 | 0.001 | 0.001 | 0.001 | 0.128 | 0.001 | 769 | 24.5 |
| 26.2 | 0.000 | 0.000 | 0.235 | 0.000 | 0.000 | 0.000 | 0.000 | 0.001 | 0.078 | 0.001 | 571 | 18.4 |
| 26.4 | 0.000 | 0.000 | 0.173 | 0.000 | 0.000 | 0.000 | 0.000 | 0.000 | 0.058 | 0.001 | 368 | 12 |
| 26.6 | 0.000 | 0.000 | 0.073 | 0.000 | 0.000 | 0.000 | 0.000 | 0.000 | 0.025 | 0.000 | 194 | 6.31 |
| 26.8 | 0.000 | 0.000 | 0.007 | 0.000 | 0.000 | 0.000 | 0.000 | 0.000 | 0.002 | 0.000 | 70.4 | 2.3 |

The peaks at 1.5 keV are below. A peak's place in LAK is the energy that has the same share of the electrons above it.

| Phase | Binding energy (eV) | In LAK (eV) | Height (b/eV per atom) | Made of |
| --- | --- | --- | --- | --- |
| S1 | 0.8 ± <0.1 | 0.8 | 47.9 | Dy d 44%, Dy p 24%, N p 13% |
| S1 | 5.5 ± 0.1 | 5.6 | 197 | F p 59%, Dy d 18%, Dy p 17% |
| S1 | 12.7 ± 0.4 | 13.1 | 118 | N s 80%, Dy p 12% |
| S1 | 22.1 ± <0.1 | 22.1 | 1380 | Dy p 88%, F s 12% |
| S1 | 25.7 ± 0.6 | 26.3 | 898 | F s 75%, Dy p 24% |

### AlN, a competing phase

In r²SCAN, on a 10×10×6 mesh, the highest filled level is at 6.6627 eV. The settings and the last cycles are below, and then, as a sample of VASP's projections, those of the highest filled band at the first k-point. The atoms are 2 N, 2 Al, in that order.

```
ENCUT = 500
ISMEAR = 0
SIGMA = 0.03
METAGGA = R2SCAN
LORBIT = 1
RWIGS = 0.85 1.21

       N       E                     dE             d eps       ncg     rms          rms(c)
DAV:   7    -0.384395371465E+02    0.20390E-04   -0.12250E-06  1488   0.116E-02    0.255E-03
DAV:   8    -0.384395393062E+02   -0.21597E-05   -0.26948E-07  1312   0.810E-03
   1 F= -.38439539E+02 E0= -.38439539E+02  d E =-.274602E-12

band     8 # energy    6.66267266 # occ.  2.00000000
ion      s     py     pz     px    dxy    dyz    dz2    dxz  x2-y2    tot
    1  0.000  0.000  0.301  0.000  0.000  0.000  0.000  0.000  0.000  0.301
    2  0.000  0.000  0.301  0.000  0.000  0.000  0.000  0.000  0.000  0.301
    3  0.000  0.000  0.014  0.000  0.000  0.000  0.050  0.000  0.000  0.064
    4  0.000  0.000  0.014  0.000  0.000  0.000  0.050  0.000  0.000  0.064
tot    0.000  0.000  0.629  0.000  0.000  0.000  0.101  0.000  0.000  0.730
```

In LAK, on a 10×10×6 mesh, the highest filled level is at 6.7521 eV. The settings and the last cycles are below, and then, as a sample of VASP's projections, those of the highest filled band at the first k-point. The atoms are 2 N, 2 Al, in that order.

```
ENCUT = 500
ISMEAR = 0
SIGMA = 0.03
METAGGA = LAK
LORBIT = 1
RWIGS = 0.85 1.21

       N       E                     dE             d eps       ncg     rms          rms(c)
DAV:  15    -0.286551108383E+02    0.64771E-05   -0.36373E-06  1120   0.173E-02    0.109E-02
DAV:  16    -0.286551089637E+02    0.18746E-05   -0.67427E-07  1064   0.131E-02
   1 F= -.28655109E+02 E0= -.28655109E+02  d E =-.273133E-12

band     8 # energy    6.75208721 # occ.  2.00000000
ion      s     py     pz     px    dxy    dyz    dz2    dxz  x2-y2    tot
    1  0.000  0.000  0.298  0.000  0.000  0.000  0.000  0.000  0.000  0.298
    2  0.000  0.000  0.298  0.000  0.000  0.000  0.000  0.000  0.000  0.298
    3  0.000  0.000  0.014  0.000  0.000  0.000  0.051  0.000  0.000  0.065
    4  0.000  0.000  0.014  0.000  0.000  0.000  0.051  0.000  0.000  0.065
tot    0.000  0.000  0.624  0.000  0.000  0.000  0.102  0.000  0.000  0.726
```

The filled states of r²SCAN, per eV and atom, summed from VASP's projections with a Gaussian of standard deviation 0.15 eV, and the two spectra in barns per eV and atom, are below. Rows with next to no filled states are left out.

| Binding energy (eV) | N s | N p | Al s | Al p | Al d | At 1.5 keV | At 6 keV |
| --- | --- | --- | --- | --- | --- | --- | --- |
| -0.2 | 0.000 | 0.003 | 0.000 | 0.000 | 0.000 | 0.803 | 0.00449 |
| 0.0 | 0.000 | 0.025 | 0.000 | 0.002 | 0.004 | 2.9 | 0.0169 |
| 0.2 | 0.000 | 0.103 | 0.000 | 0.008 | 0.016 | 7.61 | 0.0472 |
| 0.4 | 0.000 | 0.221 | 0.001 | 0.022 | 0.032 | 15.7 | 0.107 |
| 0.6 | 0.001 | 0.369 | 0.002 | 0.050 | 0.048 | 26.9 | 0.202 |
| 0.8 | 0.001 | 0.543 | 0.005 | 0.088 | 0.062 | 38.1 | 0.316 |
| 1.0 | 0.003 | 0.567 | 0.009 | 0.102 | 0.061 | 44.1 | 0.405 |
| 1.2 | 0.003 | 0.468 | 0.010 | 0.091 | 0.049 | 44 | 0.444 |
| 1.4 | 0.002 | 0.376 | 0.011 | 0.081 | 0.037 | 42.1 | 0.466 |
| 1.6 | 0.002 | 0.378 | 0.015 | 0.088 | 0.035 | 41.5 | 0.498 |
| 1.8 | 0.003 | 0.330 | 0.015 | 0.081 | 0.030 | 41.2 | 0.533 |
| 2.0 | 0.006 | 0.279 | 0.017 | 0.069 | 0.026 | 40.9 | 0.575 |
| 2.2 | 0.006 | 0.269 | 0.022 | 0.069 | 0.023 | 40 | 0.601 |
| 2.4 | 0.003 | 0.232 | 0.020 | 0.064 | 0.018 | 37.5 | 0.589 |
| 2.6 | 0.004 | 0.189 | 0.018 | 0.052 | 0.016 | 35.3 | 0.589 |
| 2.8 | 0.006 | 0.158 | 0.023 | 0.040 | 0.014 | 35.1 | 0.63 |
| 3.0 | 0.006 | 0.149 | 0.025 | 0.039 | 0.013 | 36.7 | 0.693 |
| 3.2 | 0.005 | 0.166 | 0.030 | 0.046 | 0.013 | 39.4 | 0.766 |
| 3.4 | 0.008 | 0.157 | 0.033 | 0.041 | 0.013 | 40.9 | 0.82 |
| 3.6 | 0.010 | 0.129 | 0.031 | 0.031 | 0.013 | 39.9 | 0.828 |
| 3.8 | 0.008 | 0.095 | 0.028 | 0.021 | 0.009 | 39.9 | 0.86 |
| 4.0 | 0.010 | 0.115 | 0.040 | 0.024 | 0.010 | 44.6 | 0.992 |
| 4.2 | 0.011 | 0.128 | 0.046 | 0.026 | 0.012 | 52 | 1.18 |
| 4.4 | 0.011 | 0.137 | 0.057 | 0.026 | 0.012 | 60.5 | 1.39 |
| 4.6 | 0.014 | 0.156 | 0.065 | 0.032 | 0.014 | 71 | 1.65 |
| 4.8 | 0.012 | 0.195 | 0.084 | 0.044 | 0.014 | 81.3 | 1.9 |
| 5.0 | 0.010 | 0.216 | 0.099 | 0.050 | 0.014 | 83.3 | 1.97 |
| 5.2 | 0.006 | 0.158 | 0.077 | 0.036 | 0.009 | 72.9 | 1.74 |
| 5.4 | 0.004 | 0.121 | 0.061 | 0.029 | 0.006 | 56.7 | 1.36 |
| 5.6 | 0.002 | 0.088 | 0.046 | 0.021 | 0.004 | 39.1 | 0.945 |
| 5.8 | 0.001 | 0.035 | 0.019 | 0.009 | 0.001 | 21.4 | 0.521 |
| 6.0 | 0.000 | 0.009 | 0.005 | 0.003 | 0.000 | 8.61 | 0.209 |
| 6.2 | 0.000 | 0.002 | 0.001 | 0.001 | 0.000 | 2.5 | 0.0604 |
| 13.0 | 0.014 | 0.000 | 0.000 | 0.002 | 0.001 | 57 | 1.01 |
| 13.2 | 0.158 | 0.000 | 0.002 | 0.021 | 0.009 | 159 | 2.81 |
| 13.4 | 0.432 | 0.000 | 0.008 | 0.056 | 0.024 | 276 | 4.92 |
| 13.6 | 0.469 | 0.001 | 0.017 | 0.058 | 0.025 | 334 | 5.99 |
| 13.8 | 0.393 | 0.001 | 0.025 | 0.045 | 0.019 | 320 | 5.8 |
| 14.0 | 0.335 | 0.001 | 0.031 | 0.036 | 0.014 | 272 | 5 |
| 14.2 | 0.237 | 0.001 | 0.028 | 0.024 | 0.009 | 216 | 4.02 |
| 14.4 | 0.182 | 0.001 | 0.027 | 0.017 | 0.006 | 168 | 3.17 |
| 14.6 | 0.144 | 0.001 | 0.025 | 0.012 | 0.004 | 133 | 2.54 |
| 14.8 | 0.110 | 0.001 | 0.022 | 0.008 | 0.003 | 108 | 2.08 |
| 15.0 | 0.096 | 0.001 | 0.022 | 0.006 | 0.002 | 89.7 | 1.76 |
| 15.2 | 0.079 | 0.000 | 0.020 | 0.004 | 0.001 | 74.4 | 1.47 |
| 15.4 | 0.059 | 0.000 | 0.017 | 0.002 | 0.001 | 59.7 | 1.19 |
| 15.6 | 0.049 | 0.000 | 0.015 | 0.002 | 0.000 | 45.5 | 0.916 |
| 15.8 | 0.030 | 0.000 | 0.010 | 0.001 | 0.000 | 30.2 | 0.612 |
| 16.0 | 0.013 | 0.000 | 0.004 | 0.000 | 0.000 | 15.8 | 0.321 |
| 16.2 | 0.002 | 0.000 | 0.001 | 0.000 | 0.000 | 5.84 | 0.119 |

The peaks at 1.5 keV are below. A peak's place in LAK is the energy that has the same share of the electrons above it.

| Phase | Binding energy (eV) | In LAK (eV) | Height (b/eV per atom) | Made of |
| --- | --- | --- | --- | --- |
| AlN | 1.1 ± <0.1 | 1.1 | 44.6 | N p 46%, Al p 36%, Al s 15% |
| AlN | 4.9 ± 0.1 | 4.8 | 83.9 | Al s 72% |
| AlN | 13.6 ± 0.4 | 14.0 | 334 | N s 94% |

Each is the whole time from the start to the converged result. Like runs can differ several times over from one machine to another.

```
```

## X-ray absorption at the K edges of Dy5Al2N3F12, polymorph S1

At a K edge an X-ray lifts a 1s electron into the empty states that have p character at the same atom. The edge's place follows the atom's charge, and its shape the neighbours' arrangement, so it is a fingerprint of the site that needs no long-range order. An electron-loss spectrum at small angles has the same shape.

The hole pulls those states down, so it is put in. For each absorbing site a supercell is converged in r²SCAN at a cutoff of 450 eV, with the atoms held and one electron taken from that atom's 1s shell. With that density held, many more bands are found on a mesh at least as fine, and VASP sums the dipole transitions into the imaginary permittivity ε₂. It prints that multiplied by the factor CH_AMPLIFICATION, and the cross-section is σ = ωε₂V/c, with V the supercell's volume.

A transition's energy is the cost of making the hole, plus the empty level's own energy, which in a metal is counted from the Fermi level. That holds a constant of the absorber's PAW file, so only differences between crystals have meaning. The absorbing atom can have a fuller PAW file than the others, with its hole or without, so one supercell's energy and count of electrons can differ from one absorbing element to the next. The holes are made on sites that are picked to differ in the ground state's core levels and in neighbours, and each stands for the sites that are most like it in both. Quadrupole transitions, spin–orbit coupling, vibrations, multiplets and the hole's lifetime are left out.

Polymorph S1 has the space group P1 and 44 atoms in its cell. The 4f shell of Dy is frozen in the core, without spin.

They made up the lowest mixture of competing phases at 0 K in the learned potential of the structure search. DFT may favour another mixture, so a sample that split could hold other phases, with other spectra.

### Dy5Al2N3F12, polymorph S1

Within 0.02 Å its space group is P1, and its cell of 44 atoms has these vectors in Å, which fix x, y and z: a₁ = (5.9236, 0.0138, -0.0051); a₂ = (1.1930, 7.7246, 0.0092); a₃ = (0.6558, 3.7981, 12.7270). Each atom's number in VASP's tables for this cell (a supercell has its own), its site and its fractional coordinates are:

(This output is printed above, under “Core-level photoemission of Dy5Al2N3F12, polymorph S1”.)

(This table is printed above, under “Core-level photoemission of Dy5Al2N3F12, polymorph S1”.)

Its holes are made in a supercell of 88 atoms, in which a hole's images lie at least 9.0 Å away. The electron leaves the cell, whose charge a uniform background cancels.

With this electronic permittivity, from r²SCAN for independent particles, the images' energy is 0.620 eV.

```
  frequency dependent      REAL DIELECTRIC FUNCTION (independent particle, no local field effects) density-density
     E(ev)        X           Y           Z
  ------------------------------------------------
    0.000000    3.028643    3.021617    3.095663
```

Only the diagonal is shown and used.

A hole in N4's 1s shell, on a 2×2×2 mesh. The settings with the hole are below, and then the last cycles without it and with it.

(This output is printed above, under “Core-level photoemission of Dy5Al2N3F12, polymorph S1”.)

The transitions use 960 bands on a 3×3×2 mesh, and are amplified 6000 times. These are VASP's rows round the strongest, with the energy in eV on its own scale and ε₂ along xx, yy and zz, cut of the off-diagonal columns, which aren't used:

```
    391.584896917881      0.005685416543      0.034359931953      0.061400416631
    391.605530512950      0.018954138810      0.113371009850      0.209284756267
    391.626164108018      0.049399950510      0.290768839832      0.537876255540
    391.646797703087      0.100510125816      0.557598873313      1.053481429424
    391.667431298155      0.166181132147      0.806072868526      1.602414184324
    391.688064893224      0.237628283083      0.900004594403      1.944662042097
    391.708698488293      0.318526346574      0.828474984091      1.960116879513
    391.729332083361      0.425203122791      0.718906691743      1.746854995072
    391.749965678430      0.558171274467      0.664692367347      1.499041669473
    391.770599273498      0.679420159864      0.623028175848      1.317308317470
    391.791232868567      0.746742215730      0.522802052963      1.169947101857
    391.811866463636      0.758966078857      0.394331233590      1.012047774390
    391.832500058704      0.732049478000      0.335799923287      0.852827255270
```

In the strongest row the mean of xx, yy and zz is 1.04, so before any further broadening σ = 391.7 eV × (1.04/6000) × 1164 Å³/(ħc = 1973.3 eV Å) = 3.99 Mb, as 1 Å² is 100 Mb. The table's scale differs from the bands' by a constant, and on theirs that row is at 6.98 eV.

With the PAW file's arbitrary constant, the hole changes the energy by (-1360.469) − (-1272.168) = -88.301 eV, and the lowest empty level is at 6.278 eV. So on the scale with that constant, which isn't the photon's energy, the transitions begin at -82.023 eV. This site stands for N1, N2, N3, N4.

A hole in N5's 1s shell, on a 2×2×2 mesh. The settings with the hole are below, and then the last cycles without it and with it.

(This output is printed above, under “Core-level photoemission of Dy5Al2N3F12, polymorph S1”.)

The transitions use 960 bands on a 3×3×2 mesh, and are amplified 6000 times. These are VASP's rows round the strongest, with the energy in eV on its own scale and ε₂ along xx, yy and zz, cut of the off-diagonal columns, which aren't used:

```
    391.662469711336      0.359972358679      0.194934885765      1.257757894186
    391.683129211408      0.582478291238      0.152549296742      1.208288197112
    391.703788711481      0.920292909282      0.105443891642      0.973141391704
    391.724448211553      1.399141856944      0.064581450300      0.673586428197
    391.745107711626      1.996092933671      0.043227840547      0.445819720590
    391.765767211698      2.542590402522      0.045775432728      0.341582950216
    391.786426711770      2.722019908182      0.072274499604      0.322590837043
    391.807086211843      2.350429634614      0.121416502285      0.316204396802
    391.827745711915      1.623620906539      0.194081734918      0.279997802526
    391.848405211988      0.923731258406      0.305276014326      0.225207788558
    391.869064712060      0.470505121179      0.474253856528      0.192493818969
    391.889724212132      0.252453563608      0.666302360423      0.205887818902
    391.910383712205      0.165419464691      0.775639810163      0.246917189334
```

In the strongest row the mean of xx, yy and zz is 1.04, so before any further broadening σ = 391.8 eV × (1.04/6000) × 1164 Å³/(ħc = 1973.3 eV Å) = 4 Mb, as 1 Å² is 100 Mb. The table's scale differs from the bands' by a constant, and on theirs that row is at 7.06 eV.

With the PAW file's arbitrary constant, the hole changes the energy by (-1360.566) − (-1272.171) = -88.395 eV, and the lowest empty level is at 6.351 eV. So on the scale with that constant, which isn't the photon's energy, the transitions begin at -82.044 eV. This site stands for N5, N6.

A hole in F9's 1s shell, on a 2×2×2 mesh. The settings with the hole are below, and then the last cycles without it and with it.

(This output is printed above, under “Core-level photoemission of Dy5Al2N3F12, polymorph S1”.)

The transitions use 960 bands on a 3×3×2 mesh, and are amplified 20000 times. These are VASP's rows round the strongest, with the energy in eV on its own scale and ε₂ along xx, yy and zz, cut of the off-diagonal columns, which aren't used:

```
    669.284140940154      0.001424982873      0.000213155671      0.000441908835
    669.307272374978      0.012268005740      0.002376231479      0.003894281134
    669.330403809803      0.075668441282      0.017656519046      0.024546576411
    669.353535244627      0.328693056049      0.087305440502      0.108589061634
    669.376666679452      0.985844072879      0.287659347401      0.330521694995
    669.399798114276      2.009345349457      0.635536650074      0.681947930897
    669.422929549100      2.755652069897      0.958730800731      0.945814341242
    669.446060983925      2.533297910251      1.040091118862      0.880858670141
    669.469192418749      1.567009863733      0.934866601496      0.556845501556
    669.492323853573      0.665301338765      0.902530225235      0.249105404403
    669.515455288398      0.209987686053      1.055295035954      0.090019978345
    669.538586723222      0.067050798230      1.241596598413      0.034959734242
    669.561718158046      0.034804536447      1.210152979679      0.017236254914
```

In the strongest row the mean of xx, yy and zz is 1.55, so before any further broadening σ = 669.4 eV × (1.55/20000) × 1164 Å³/(ħc = 1973.3 eV Å) = 3.07 Mb, as 1 Å² is 100 Mb. The table's scale differs from the bands' by a constant, and on theirs that row is at 6.04 eV.

With the PAW file's arbitrary constant, the hole changes the energy by (-1449.319) − (-1272.148) = -177.170 eV, and the lowest empty level is at 6.009 eV. So on the scale with that constant, which isn't the photon's energy, the transitions begin at -171.162 eV. This site stands for F9, F10, F23, F24.

A hole in F16's 1s shell, on a 2×2×2 mesh. The settings with the hole are below, and then the last cycles without it and with it.

(This output is printed above, under “Core-level photoemission of Dy5Al2N3F12, polymorph S1”.)

The transitions use 960 bands on a 3×3×2 mesh, and are amplified 20000 times. These are VASP's rows round the strongest, with the energy in eV on its own scale and ε₂ along xx, yy and zz, cut of the off-diagonal columns, which aren't used:

```
    669.290163174801      0.008313090665      0.007413746774      0.000072522400
    669.313326205641      0.051161252699      0.045758178327      0.000521747306
    669.336489236482      0.218685324929      0.196039138038      0.002635685584
    669.359652267322      0.655678032900      0.588667580353      0.009315097674
    669.382815298163      1.385214636758      1.244530150524      0.022796328636
    669.405978329003      2.054828351775      1.846289770479      0.038108608643
    669.429141359843      2.117305222944      1.901899480013      0.042942542809
    669.452304390684      1.493799320355      1.341292874155      0.032263946831
    669.475467421524      0.711521492896      0.638641225054      0.016033325462
    669.498630452365      0.226188537319      0.202961037980      0.005240939019
    669.521793483205      0.047586193197      0.042690849544      0.001122888992
    669.544956514045      0.006587708841      0.005909162022      0.000160676171
    669.568119544886      0.000602324843      0.000539493518      0.000083309019
```

In the strongest row the mean of xx, yy and zz is 1.35, so before any further broadening σ = 669.4 eV × (1.35/20000) × 1164 Å³/(ħc = 1973.3 eV Å) = 2.67 Mb, as 1 Å² is 100 Mb. The table's scale differs from the bands' by a constant, and on theirs that row is at 6.05 eV.

With the PAW file's arbitrary constant, the hole changes the energy by (-1449.394) − (-1272.147) = -177.248 eV, and the lowest empty level is at 6.003 eV. So on the scale with that constant, which isn't the photon's energy, the transitions begin at -171.245 eV. This site stands for F1, F5, F6, F8, F12, F16.

A hole in F17's 1s shell, on a 2×2×2 mesh. The settings with the hole are below, and then the last cycles without it and with it.

(This output is printed above, under “Core-level photoemission of Dy5Al2N3F12, polymorph S1”.)

The transitions use 960 bands on a 3×3×2 mesh, and are amplified 20000 times. These are VASP's rows round the strongest, with the energy in eV on its own scale and ε₂ along xx, yy and zz, cut of the off-diagonal columns, which aren't used:

```
    669.246231376733      0.004833702227      0.003691629820      0.001182259731
    669.269284237970      0.036961973498      0.028249042697      0.008852947880
    669.292337099206      0.192787075137      0.147465004196      0.045378037602
    669.315389960443      0.679819690722      0.520461993708      0.157857381720
    669.338442821680      1.607326683700      1.231631835058      0.369454529206
    669.361495682916      2.531202528891      1.941159546676      0.577415781931
    669.384548544153      2.643663981221      2.028754578028      0.599213955186
    669.407601405390      1.832824251942      1.406513811238      0.411435508294
    669.430654266626      0.863101456801      0.660036790371      0.187109400861
    669.453707127863      0.315514488786      0.236997872745      0.057865256893
    669.476759989099      0.137419387537      0.101608458132      0.015302302778
    669.499812850336      0.089766856455      0.075124378362      0.008783573351
    669.522865711573      0.060318592305      0.068690394447      0.010938846515
```

In the strongest row the mean of xx, yy and zz is 1.76, so before any further broadening σ = 669.4 eV × (1.76/20000) × 1164 Å³/(ħc = 1973.3 eV Å) = 3.47 Mb, as 1 Å² is 100 Mb. The table's scale differs from the bands' by a constant, and on theirs that row is at 6.00 eV.

With the PAW file's arbitrary constant, the hole changes the energy by (-1449.879) − (-1272.143) = -177.736 eV, and the lowest empty level is at 5.967 eV. So on the scale with that constant, which isn't the photon's energy, the transitions begin at -171.769 eV. This site stands for F2, F3, F11, F17.

A hole in F18's 1s shell, on a 2×2×2 mesh. The settings with the hole are below, and then the last cycles without it and with it.

(This output is printed above, under “Core-level photoemission of Dy5Al2N3F12, polymorph S1”.)

The transitions use 960 bands on a 3×3×2 mesh, and are amplified 20000 times. These are VASP's rows round the strongest, with the energy in eV on its own scale and ε₂ along xx, yy and zz, cut of the off-diagonal columns, which aren't used:

```
    669.373549052575      0.004052397420      0.000003638821      0.000492733590
    669.396620465356      0.035673956654      0.000033141964      0.004357688904
    669.419691878137      0.207384467039      0.000198963278      0.025450296356
    669.442763290918      0.796170104459      0.000787011437      0.098151829930
    669.465834703700      2.018275639711      0.002050257541      0.249903742582
    669.488906116481      3.377272169943      0.003516677717      0.419901439874
    669.511977529262      3.728820441383      0.003980298552      0.465385042356
    669.535048942043      2.715515181497      0.003060808636      0.340179815487
    669.558120354824      1.307162914589      0.002069293139      0.164773432626
    669.581191767605      0.428453549255      0.002673904005      0.055961093308
    669.604263180386      0.126297736842      0.005221789970      0.020535792995
    669.627334593168      0.084491851358      0.008285628384      0.017905218497
    669.650406005949      0.121799537884      0.011148183340      0.024053386768
```

In the strongest row the mean of xx, yy and zz is 1.4, so before any further broadening σ = 669.5 eV × (1.4/20000) × 1164 Å³/(ħc = 1973.3 eV Å) = 2.76 Mb, as 1 Å² is 100 Mb. The table's scale differs from the bands' by a constant, and on theirs that row is at 6.13 eV.

With the PAW file's arbitrary constant, the hole changes the energy by (-1449.804) − (-1272.148) = -177.656 eV, and the lowest empty level is at 6.112 eV. So on the scale with that constant, which isn't the photon's energy, the transitions begin at -171.544 eV. This site stands for F13, F14, F15, F18, F19, F20.

A hole in F21's 1s shell, on a 2×2×2 mesh. The settings with the hole are below, and then the last cycles without it and with it.

(This output is printed above, under “Core-level photoemission of Dy5Al2N3F12, polymorph S1”.)

The transitions use 960 bands on a 3×3×2 mesh, and are amplified 20000 times. These are VASP's rows round the strongest, with the energy in eV on its own scale and ε₂ along xx, yy and zz, cut of the off-diagonal columns, which aren't used:

```
    669.455781997308      0.004084797408      0.018213845994      0.000013697766
    669.478696906173      0.018470480000      0.076578383444      0.000126997949
    669.501611815038      0.070365858787      0.266374256721      0.000819770286
    669.524526723903      0.226307547878      0.796128663350      0.003605883922
    669.547441632768      0.569724514286      1.926413581842      0.010695537099
    669.570356541633      1.039830731032      3.458711252210      0.021284307638
    669.593271450498      1.316352864354      4.352992027977      0.028345624205
    669.616186359363      1.132345017823      3.737506695935      0.025229118600
    669.639101268228      0.656018364087      2.163608755297      0.015004457215
    669.662016177093      0.256250316166      0.841230717810      0.006048435818
    669.684931085958      0.075254980102      0.226517252947      0.002162969618
    669.707845994823      0.045733065379      0.069875514447      0.002502528476
    669.730760903689      0.087247788583      0.084345308906      0.005659495343
```

In the strongest row the mean of xx, yy and zz is 1.9, so before any further broadening σ = 669.6 eV × (1.9/20000) × 1164 Å³/(ħc = 1973.3 eV Å) = 3.75 Mb, as 1 Å² is 100 Mb. The table's scale differs from the bands' by a constant, and on theirs that row is at 6.21 eV.

With the PAW file's arbitrary constant, the hole changes the energy by (-1450.685) − (-1272.153) = -178.532 eV, and the lowest empty level is at 6.148 eV. So on the scale with that constant, which isn't the photon's energy, the transitions begin at -172.384 eV. This site stands for F4, F7, F21, F22.

A hole in Al1's 1s shell, on a 2×2×2 mesh. The settings with the hole are below, and then the last cycles without it and with it.

```
ENCUT = 450
LREAL = Auto
NBANDS = 318
ISMEAR = 0
SIGMA = 0.03
NELECT = 608.0
METAGGA = R2SCAN
ICORELEVEL = 2
CLNT = 3
CLN = 1
CLL = 0
CLZ = 1

       N       E                     dE             d eps       ncg     rms          rms(c)
DAV:   7    -0.127211331019E+04   -0.27317E-03   -0.71018E-04  4888   0.760E-02    0.104E-01
DAV:   8    -0.127211330090E+04    0.92821E-05   -0.14300E-04  3016   0.805E-02
   1 F= -.12721133E+04 E0= -.12721133E+04  d E =-.309839E-49
the core state eigenenergies are
  61-  1s  -1525.0672

       N       E                     dE             d eps       ncg     rms          rms(c)
DAV:  21    -0.166211895235E+04    0.16748E-03   -0.49444E-04  4744   0.594E-02    0.798E-01
DAV:  22    -0.166211886604E+04    0.86306E-04   -0.11228E-04  3376   0.261E-02
   1 F= -.16621189E+04 E0= -.16621189E+04  d E =-.875755E-91
```

The transitions use 960 bands on a 3×3×2 mesh, and are amplified 90000 times. These are VASP's rows round the strongest, with the energy in eV on its own scale and ε₂ along xx, yy and zz, cut of the off-diagonal columns, which aren't used:

```
   1517.718362984199      0.000034724477      0.070870223170      0.121106497247
   1517.753544026625      0.000104254834      0.121132360510      0.200275104475
   1517.788725069051      0.000353909894      0.232441945104      0.367156638364
   1517.823906111477      0.000933875806      0.394746716866      0.614263322760
   1517.859087153903      0.002361122965      0.557211818984      0.877671397745
   1517.894268196329      0.004642945564      0.910385816093      1.432697205342
   1517.929449238755      0.005069833355      1.107877208241      1.718276573707
   1517.964630281181      0.002687759572      0.649880066330      0.998175617181
   1517.999811323607      0.000618608485      0.157167802565      0.240338634831
   1518.034992366034      0.000056893334      0.014743597588      0.022504047901
   1518.070173408460      0.000002276967      0.000681116121      0.000926533821
   1518.105354450886      0.000005446998      0.003150171201      0.002566942180
   1518.140535493312      0.000040558688      0.023535155937      0.019073171587
```

In the strongest row the mean of xx, yy and zz is 0.944, so before any further broadening σ = 1517.9 eV × (0.944/90000) × 1164 Å³/(ħc = 1973.3 eV Å) = 0.939 Mb, as 1 Å² is 100 Mb. The table's scale differs from the bands' by a constant, and on theirs that row is at 6.39 eV.

With the PAW file's arbitrary constant, the hole changes the energy by (-1662.119) − (-1272.113) = -390.006 eV, and the lowest empty level is at 6.181 eV. So on the scale with that constant, which isn't the photon's energy, the transitions begin at -383.825 eV. This site stands for Al1, Al2.

A hole in Al4's 1s shell, on a 2×2×2 mesh. The settings with the hole are below, and then the last cycles without it and with it.

```
ENCUT = 450
LREAL = Auto
NBANDS = 318
ISMEAR = 0
SIGMA = 0.03
NELECT = 608.0
METAGGA = R2SCAN
ICORELEVEL = 2
CLNT = 3
CLN = 1
CLL = 0
CLZ = 1

       N       E                     dE             d eps       ncg     rms          rms(c)
DAV:   9    -0.127211984005E+04   -0.11747E-03   -0.26728E-04  3560   0.547E-02    0.356E-02
DAV:  10    -0.127211988170E+04   -0.41654E-04   -0.61457E-05  2944   0.286E-02
   1 F= -.12721199E+04 E0= -.12721199E+04  d E =-.400973E-36
the core state eigenenergies are
  61-  1s  -1525.4775

       N       E                     dE             d eps       ncg     rms          rms(c)
DAV:  41    -0.166174728721E+04   -0.57550E-03   -0.49196E-03  6376   0.154E-01    0.780E-01
DAV:  42    -0.166174731297E+04   -0.25766E-04   -0.52195E-04  3784   0.432E-02
   1 F= -.16617473E+04 E0= -.16617473E+04  d E =-.120562E-61
```

The transitions use 960 bands on a 3×3×2 mesh, and are amplified 90000 times. These are VASP's rows round the strongest, with the energy in eV on its own scale and ε₂ along xx, yy and zz, cut of the off-diagonal columns, which aren't used:

```
   1517.910393415187      0.220821519604      0.372152628411      0.055946763873
   1517.945593784385      0.084770749007      0.144266808653      0.023449727398
   1517.980794153583      0.014128325177      0.026227305540      0.013165887850
   1518.015994522781      0.004899163569      0.030068310973      0.110765289160
   1518.051194891978      0.018301960898      0.148548145143      0.648885727372
   1518.086395261176      0.040812522610      0.377270286484      1.811570408924
   1518.121595630374      0.042824438984      0.435502640335      2.222989573294
   1518.156795999572      0.019541561983      0.212623674678      1.131586524975
   1518.191996368770      0.003676898800      0.042177090627      0.231975026750
   1518.227196737968      0.000277927013      0.003332673275      0.018848631917
   1518.262397107166      0.000008325006      0.000110348022      0.000599914138
   1518.297597476364      0.000000209572      0.000263601632      0.000008999380
   1518.332797845562      0.000004792722      0.004042381316      0.000065957415
```

In the strongest row the mean of xx, yy and zz is 0.9, so before any further broadening σ = 1518.1 eV × (0.9/90000) × 1164 Å³/(ħc = 1973.3 eV Å) = 0.896 Mb, as 1 Å² is 100 Mb. The table's scale differs from the bands' by a constant, and on theirs that row is at 6.58 eV.

With the PAW file's arbitrary constant, the hole changes the energy by (-1661.747) − (-1272.120) = -389.627 eV, and the lowest empty level is at 6.109 eV. So on the scale with that constant, which isn't the photon's energy, the transitions begin at -383.518 eV. This site stands for Al3, Al4.

### AlN, a competing phase

Within 0.02 Å its space group is P63mc, and its cell of 4 atoms has these vectors in Å, which fix x, y and z: a₁ = (3.1020, 0.0000, 0.0000); a₂ = (-1.5510, 2.6864, 0.0000); a₃ = (0.0000, 0.0000, 4.9678). Each atom's number in VASP's tables for this cell (a supercell has its own), its site and its fractional coordinates are:

```
  1 N1    0.66667 0.33333 0.88091
  2 N1    0.33333 0.66667 0.38091
  3 Al1   0.66667 0.33333 0.49909
  4 Al1   0.33333 0.66667 0.99909
```

| Site | Atoms in the cell | Neighbours (within 1.2 times either atom's nearest, as they are or scaled by covalent radii, with no atom but hydrogen between; a cation among anions lists only those) |
| --- | --- | --- |
| N1 | 2 | 4 Al at 1.88–1.90 Å |
| Al1 | 2 | 4 N at 1.88–1.90 Å |

Its holes are made in a supercell of 64 atoms, in which a hole's images lie at least 9.6 Å away. The electron leaves the cell, whose charge a uniform background cancels.

With this electronic permittivity, from r²SCAN for independent particles, the images' energy is 0.573 eV.

```
  frequency dependent      REAL DIELECTRIC FUNCTION (independent particle, no local field effects) density-density
     E(ev)        X           Y           Z
  ------------------------------------------------
    0.000000    4.107125    4.107125    4.271210
```

Only the diagonal is shown and used.

A hole in N1's 1s shell, on a 3×2×2 mesh. The settings with the hole are below, and then the last cycles without it and with it.

(This output is printed above, under “Core-level photoemission of Dy5Al2N3F12, polymorph S1”.)

The transitions use 512 bands on a 4×3×3 mesh, and are amplified 6000 times. These are VASP's rows round the strongest, with the energy in eV on its own scale and ε₂ along xx, yy and zz, cut of the off-diagonal columns, which aren't used:

```
    397.088602906615      1.448639709277      1.532672692253      1.963846539948
    397.107458883749      1.318940188240      1.397492268720      1.750108780748
    397.126314860884      1.258839299714      1.336669671680      1.469145261294
    397.145170838018      1.406889299952      1.440644399101      1.221179038491
    397.164026815153      1.759768754249      1.649843853086      1.091818536200
    397.182882792287      2.141132615300      1.807385705151      1.067926546035
    397.201738769422      2.335576092996      1.807990789399      1.082588701119
    397.220594746556      2.266121019788      1.671803587347      1.121430283848
    397.239450723691      2.020039138796      1.481486598086      1.217675526173
    397.258306700825      1.721328601298      1.297625238512      1.351575185855
    397.277162677959      1.439215796024      1.153040242384      1.430411086057
    397.296018655094      1.208804657231      1.081006372903      1.386582477224
    397.314874632228      1.058053364182      1.098020184268      1.243312958692
```

In the strongest row the mean of xx, yy and zz is 1.74, so before any further broadening σ = 397.2 eV × (1.74/6000) × 662 Å³/(ħc = 1973.3 eV Å) = 3.87 Mb, as 1 Å² is 100 Mb. The table's scale differs from the bands' by a constant, and on theirs that row is at 12.48 eV.

With the PAW file's arbitrary constant, the hole changes the energy by (-706.847) − (-615.149) = -91.698 eV, and the lowest empty level is at 10.738 eV. So on the scale with that constant, which isn't the photon's energy, the transitions begin at -80.960 eV. This site stands for N1.

A hole in Al1's 1s shell, on a 3×2×2 mesh. The settings with the hole are below, and then the last cycles without it and with it.

```
ENCUT = 450
LREAL = Auto
NBANDS = 142
ISMEAR = 0
SIGMA = 0.03
NELECT = 264.0
METAGGA = R2SCAN
ICORELEVEL = 2
CLNT = 2
CLN = 1
CLL = 0
CLZ = 1

       N       E                     dE             d eps       ncg     rms          rms(c)
DAV:   9    -0.615099889063E+03   -0.81195E-04   -0.36034E-05  1322   0.435E-02    0.260E-02
DAV:  10    -0.615099867195E+03    0.21868E-04   -0.19471E-05  1286   0.215E-02
   1 F= -.61509987E+03 E0= -.61509987E+03  d E =-.262285E-50
the core state eigenenergies are
  33-  1s  -1521.3893

       N       E                     dE             d eps       ncg     rms          rms(c)
DAV:  18    -0.100903065750E+04    0.16176E-03   -0.69336E-04  2360   0.734E-02    0.132E+00
DAV:  19    -0.100903061854E+04    0.38956E-04   -0.24501E-05  1376   0.209E-02
   1 F= -.10090306E+04 E0= -.10090306E+04  d E =-.100573E-18
```

The transitions use 512 bands on a 4×3×3 mesh, and are amplified 90000 times. These are VASP's rows round the strongest, with the energy in eV on its own scale and ε₂ along xx, yy and zz, cut of the off-diagonal columns, which aren't used:

```
   1523.021964163657      0.396692711975      0.323315511313      0.082135925847
   1523.056939050304      0.522427922263      0.573876755197      0.129103161866
   1523.091913936951      0.775335605068      0.904565433844      0.245953030585
   1523.126888823598      0.992441737764      1.209073662033      0.421964945947
   1523.161863710245      1.223761065119      1.541415305950      0.609653907946
   1523.196838596892      1.580294184548      2.015585158154      0.668288995386
   1523.231813483539      1.846759463848      2.395587627147      0.602682125970
   1523.266788370187      1.882408374451      2.171881784849      0.551255828104
   1523.301763256834      1.725440224972      1.595932922892      0.610004448707
   1523.336738143481      1.823174766421      1.467246368139      0.888537519455
   1523.371713030128      1.908530445738      1.477724990914      1.115835287708
   1523.406687916775      1.437370686614      1.001142111054      1.183076590582
   1523.441662803422      0.884970821145      0.516983955673      1.282593389653
```

In the strongest row the mean of xx, yy and zz is 1.62, so before any further broadening σ = 1523.2 eV × (1.62/90000) × 662 Å³/(ħc = 1973.3 eV Å) = 0.918 Mb, as 1 Å² is 100 Mb. The table's scale differs from the bands' by a constant, and on theirs that row is at 11.69 eV.

With the PAW file's arbitrary constant, the hole changes the energy by (-1009.031) − (-615.100) = -393.931 eV, and the lowest empty level is at 10.782 eV. So on the scale with that constant, which isn't the photon's energy, the transitions begin at -383.148 eV. This site stands for Al1.

### The spectra

Each is the mean over directions and sites, broadened by a Gaussian of 0.7 eV and a Lorentzian of 0.4 eV. Energies are counted from where the reference's curve first reaches half its greatest height. Two crystals' maxima need not be the same features. So the reference's whole curve is moved, in steps of 0.01 eV up to 4 either way, and scaled, until it fits the other best by least squares, leaving out the last 4 eV. The misfit is the root mean square of what is left, as a share of the curve's own, and the shift is given only where that is under 15%. Transitions are kept up to 20 eV above the lowest empty level, or until bands run out, so an edge with weak low states ends soon after its main peak. A charged cell's images would raise a tightly bound final state by their energy and lower a free one by as much, so they aren't corrected for. The error bar is the largest of the difference between two crystals' image energies, the fit's own uncertainty, taken as half the range of shifts whose misfit is within a tenth of the best, and the spectra's step of 0.05 eV. Dy's edge in Dy5Al2N3F12 wasn't calculated. In S1 these sites' edges stand in for their element's other sites: N4 and N5 (of 6 sites); F9, F16, F17, F18 and F21 (of 24 sites); Al1 and Al4 (of 4 sites).

#### N

The curves' zero, the half height of AlN's, lies at -79.84 eV on the scale with the file's constant. The cross-sections are in Mb per atom.

| Energy (eV) | Dy5Al2N3F12 (S1) | AlN |
| --- | --- | --- |
| -8.30 | 0 | 0 |
| -8.05 | 0 | 0 |
| -7.80 | 0 | 0 |
| -7.55 | 0 | 0 |
| -7.30 | 0.00219 | 0 |
| -7.05 | 0.00322 | 0 |
| -6.80 | 0.00418 | 0 |
| -6.55 | 0.00507 | 0 |
| -6.30 | 0.00619 | 0 |
| -6.05 | 0.00741 | 0 |
| -5.80 | 0.00874 | 0 |
| -5.55 | 0.0103 | 0 |
| -5.30 | 0.0121 | 0.00283 |
| -5.05 | 0.0141 | 0.00427 |
| -4.80 | 0.0166 | 0.00567 |
| -4.55 | 0.0197 | 0.00697 |
| -4.30 | 0.0238 | 0.00826 |
| -4.05 | 0.029 | 0.0097 |
| -3.80 | 0.0358 | 0.0114 |
| -3.55 | 0.0451 | 0.0131 |
| -3.30 | 0.0585 | 0.0152 |
| -3.05 | 0.0803 | 0.0182 |
| -2.80 | 0.122 | 0.0218 |
| -2.55 | 0.211 | 0.0265 |
| -2.30 | 0.396 | 0.0319 |
| -2.05 | 0.706 | 0.0389 |
| -1.80 | 1.08 | 0.048 |
| -1.55 | 1.35 | 0.0607 |
| -1.30 | 1.41 | 0.0806 |
| -1.05 | 1.3 | 0.114 |
| -0.80 | 1.17 | 0.173 |
| -0.55 | 1.1 | 0.286 |
| -0.30 | 1.06 | 0.506 |
| -0.05 | 1.03 | 0.891 |
| +0.20 | 0.992 | 1.4 |
| +0.45 | 0.962 | 1.81 |
| +0.70 | 0.955 | 1.93 |
| +0.95 | 0.997 | 1.78 |
| +1.20 | 1.1 | 1.53 |
| +1.45 | 1.23 | 1.32 |
| +1.70 | 1.34 | 1.19 |
| +1.95 | 1.38 | 1.12 |
| +2.20 | 1.36 | 1.1 |
| +2.45 | 1.32 | 1.2 |
| +2.70 | 1.32 | 1.44 |
| +2.95 | 1.36 | 1.7 |
| +3.20 | 1.43 | 1.84 |
| +3.45 | 1.52 | 1.82 |
| +3.70 | 1.59 | 1.72 |
| +3.95 | 1.66 | 1.62 |
| +4.20 | 1.72 | 1.56 |
| +4.45 | 1.72 | 1.51 |
| +4.70 | 1.61 | 1.46 |
| +4.95 | 1.42 | 1.38 |
| +5.20 | 1.25 | 1.33 |
| +5.45 | 1.11 | 1.38 |
| +5.70 | 1 | 1.54 |
| +5.95 | 0.901 | 1.68 |
| +6.20 | 0.816 | 1.7 |
| +6.45 | 0.752 | 1.6 |
| +6.70 | 0.711 | 1.4 |
| +6.95 | 0.677 | 1.16 |
| +7.20 | 0.64 | 0.963 |
| +7.45 | 0.602 | 0.816 |
| +7.70 | 0.562 | 0.685 |
| +7.95 | 0.523 | 0.564 |
| +8.20 | 0.491 | 0.471 |
| +8.45 | 0.477 | 0.416 |
| +8.70 | 0.474 | 0.395 |
| +8.95 | 0.474 | 0.405 |
| +9.20 | 0.477 | 0.434 |
| +9.45 | 0.482 | 0.473 |
| +9.70 | 0.485 | 0.52 |
| +9.95 | 0.482 | 0.562 |
| +10.20 | 0.479 | 0.588 |
| +10.45 | 0.483 | 0.606 |
| +10.70 | 0.495 | 0.63 |
| +10.95 | 0.511 | 0.643 |
| +11.20 | 0.529 | 0.618 |
| +11.45 | 0.549 | 0.547 |
| +11.70 | 0.568 | 0.455 |
| +11.95 | 0.578 | 0.374 |
| +12.20 | 0.575 | 0.324 |
| +12.45 | 0.567 | 0.306 |
| +12.70 | 0.565 | 0.314 |
| +12.95 | 0.571 | 0.343 |
| +13.20 | 0.579 | 0.391 |
| +13.45 | 0.589 | 0.449 |
| +13.70 | 0.6 | 0.514 |
| +13.95 | 0.615 | 0.566 |
| +14.20 | 0.631 | 0.586 |
| +14.45 | 0.643 | 0.572 |
| +14.70 | 0.646 | 0.536 |
| +14.95 | 0.642 | 0.496 |
| +15.20 | 0.642 | 0.476 |
| +15.45 | 0.654 | 0.482 |
| +15.70 | 0.671 | 0.506 |
| +15.95 | 0.684 | 0.542 |
| +16.20 | 0.689 | 0.588 |
| +16.45 | 0.69 | 0.651 |
| +16.70 | 0.689 | 0.744 |
| +16.95 |  | 0.857 |
| +17.20 |  | 0.964 |
| +17.45 |  | 1.06 |
| +17.70 |  | 1.14 |

#### F

The cross-sections are in Mb per atom.

| Energy (eV) | Dy5Al2N3F12 (S1) |
| --- | --- |
| -4.65 | 0.00451 |
| -4.40 | 0.00542 |
| -4.15 | 0.00653 |
| -3.90 | 0.00787 |
| -3.65 | 0.00946 |
| -3.40 | 0.0114 |
| -3.15 | 0.0138 |
| -2.90 | 0.0171 |
| -2.65 | 0.0222 |
| -2.40 | 0.0314 |
| -2.15 | 0.0494 |
| -1.90 | 0.0821 |
| -1.65 | 0.129 |
| -1.40 | 0.187 |
| -1.15 | 0.259 |
| -0.90 | 0.341 |
| -0.65 | 0.417 |
| -0.40 | 0.473 |
| -0.15 | 0.51 |
| +0.10 | 0.545 |
| +0.35 | 0.582 |
| +0.60 | 0.613 |
| +0.85 | 0.63 |
| +1.10 | 0.639 |
| +1.35 | 0.651 |
| +1.60 | 0.666 |
| +1.85 | 0.669 |
| +2.10 | 0.637 |
| +2.35 | 0.569 |
| +2.60 | 0.488 |
| +2.85 | 0.418 |
| +3.10 | 0.369 |
| +3.35 | 0.34 |
| +3.60 | 0.321 |
| +3.85 | 0.306 |
| +4.10 | 0.297 |
| +4.35 | 0.295 |
| +4.60 | 0.296 |
| +4.85 | 0.298 |
| +5.10 | 0.303 |
| +5.35 | 0.312 |
| +5.60 | 0.324 |
| +5.85 | 0.342 |
| +6.10 | 0.36 |
| +6.35 | 0.374 |
| +6.60 | 0.381 |
| +6.85 | 0.382 |
| +7.10 | 0.379 |
| +7.35 | 0.374 |
| +7.60 | 0.369 |
| +7.85 | 0.365 |
| +8.10 | 0.363 |
| +8.35 | 0.363 |
| +8.60 | 0.363 |
| +8.85 | 0.363 |
| +9.10 | 0.362 |
| +9.35 | 0.36 |
| +9.60 | 0.358 |
| +9.85 | 0.357 |
| +10.10 | 0.356 |
| +10.35 | 0.352 |
| +10.60 | 0.346 |
| +10.85 | 0.338 |
| +11.10 | 0.332 |
| +11.35 | 0.326 |
| +11.60 | 0.32 |
| +11.85 | 0.314 |
| +12.10 | 0.311 |
| +12.35 | 0.311 |
| +12.60 | 0.313 |
| +12.85 | 0.316 |
| +13.10 | 0.316 |
| +13.35 | 0.312 |
| +13.60 | 0.309 |
| +13.85 | 0.307 |
| +14.10 | 0.302 |
| +14.35 | 0.296 |
| +14.60 | 0.291 |
| +14.85 | 0.289 |
| +15.10 | 0.288 |
| +15.35 | 0.285 |
| +15.60 | 0.28 |
| +15.85 | 0.276 |
| +16.10 | 0.274 |
| +16.35 | 0.275 |
| +16.60 | 0.278 |
| +16.85 | 0.282 |
| +17.10 | 0.289 |
| +17.35 |  |
| +17.60 |  |
| +17.85 |  |
| +18.10 |  |
| +18.35 |  |

#### Al

The curves' zero, the half height of AlN's, lies at -382.58 eV on the scale with the file's constant. The cross-sections are in Mb per atom.

| Energy (eV) | Dy5Al2N3F12 (S1) | AlN |
| --- | --- | --- |
| -4.25 | 0.00192 | 0.00146 |
| -4.00 | 0.00227 | 0.00169 |
| -3.75 | 0.0027 | 0.00194 |
| -3.50 | 0.00323 | 0.00223 |
| -3.25 | 0.0039 | 0.00258 |
| -3.00 | 0.00476 | 0.00299 |
| -2.75 | 0.00592 | 0.00349 |
| -2.50 | 0.00763 | 0.00415 |
| -2.25 | 0.0104 | 0.00505 |
| -2.00 | 0.0157 | 0.0062 |
| -1.75 | 0.0272 | 0.00775 |
| -1.50 | 0.0498 | 0.00993 |
| -1.25 | 0.0823 | 0.0132 |
| -1.00 | 0.114 | 0.0187 |
| -0.75 | 0.139 | 0.0294 |
| -0.50 | 0.16 | 0.0536 |
| -0.25 | 0.18 | 0.108 |
| +0.00 | 0.195 | 0.201 |
| +0.25 | 0.199 | 0.303 |
| +0.50 | 0.19 | 0.347 |
| +0.75 | 0.178 | 0.31 |
| +1.00 | 0.17 | 0.24 |
| +1.25 | 0.165 | 0.184 |
| +1.50 | 0.164 | 0.152 |
| +1.75 | 0.168 | 0.133 |
| +2.00 | 0.173 | 0.12 |
| +2.25 | 0.177 | 0.11 |
| +2.50 | 0.179 | 0.104 |
| +2.75 | 0.179 | 0.103 |
| +3.00 | 0.179 | 0.116 |
| +3.25 | 0.182 | 0.147 |
| +3.50 | 0.186 | 0.185 |
| +3.75 | 0.19 | 0.211 |
| +4.00 | 0.191 | 0.22 |
| +4.25 | 0.191 | 0.22 |
| +4.50 | 0.19 | 0.219 |
| +4.75 | 0.19 | 0.221 |
| +5.00 | 0.189 | 0.229 |
| +5.25 | 0.188 | 0.25 |
| +5.50 | 0.186 | 0.292 |
| +5.75 | 0.184 | 0.344 |
| +6.00 | 0.183 | 0.365 |
| +6.25 | 0.185 | 0.331 |
| +6.50 | 0.19 | 0.272 |
| +6.75 | 0.194 | 0.224 |
| +7.00 | 0.191 | 0.192 |
| +7.25 | 0.182 | 0.167 |
| +7.50 | 0.173 | 0.149 |
| +7.75 | 0.166 | 0.137 |
| +8.00 | 0.16 | 0.128 |
| +8.25 | 0.157 | 0.118 |
| +8.50 | 0.154 | 0.113 |
| +8.75 | 0.152 | 0.119 |
| +9.00 | 0.15 | 0.139 |
| +9.25 | 0.15 | 0.166 |
| +9.50 | 0.152 | 0.191 |
| +9.75 | 0.156 | 0.203 |
| +10.00 | 0.161 | 0.201 |
| +10.25 | 0.164 | 0.19 |
| +10.50 | 0.166 | 0.173 |
| +10.75 | 0.162 | 0.155 |
| +11.00 | 0.154 | 0.141 |
| +11.25 | 0.145 | 0.131 |
| +11.50 | 0.141 | 0.12 |
| +11.75 | 0.141 | 0.105 |
| +12.00 | 0.143 | 0.0887 |
| +12.25 | 0.144 | 0.0755 |
| +12.50 | 0.142 | 0.068 |
| +12.75 | 0.139 | 0.0659 |
| +13.00 | 0.136 | 0.0678 |
| +13.25 | 0.131 | 0.0731 |
| +13.50 | 0.127 | 0.0812 |
| +13.75 | 0.126 | 0.0899 |
| +14.00 | 0.127 | 0.0977 |
| +14.25 | 0.126 | 0.104 |
| +14.50 | 0.125 | 0.107 |
| +14.75 | 0.124 | 0.107 |
| +15.00 | 0.123 | 0.104 |
| +15.25 | 0.123 | 0.0987 |
| +15.50 | 0.124 | 0.096 |
| +15.75 | 0.126 | 0.0974 |
| +16.00 | 0.13 | 0.101 |
| +16.25 | 0.132 | 0.107 |
| +16.50 | 0.134 | 0.115 |
| +16.75 | 0.136 | 0.128 |
| +17.00 | 0.139 | 0.144 |
| +17.25 | 0.142 | 0.16 |
| +17.50 | 0.14 | 0.172 |
| +17.75 |  | 0.181 |
| +18.00 |  | 0.185 |
| +18.25 |  | 0.179 |

| Element | Phase | Reference | Up to five most prominent maxima, in eV (height in Mb) | Misfit to the reference (%) | Shift that aligns them (eV) |
| --- | --- | --- | --- | --- | --- |
| N | Dy5Al2N3F12 (S1) | AlN | -1.3 (1.42), +2.0 (1.38), +4.3 (1.73) | 21.6 | shapes differ |
| N | AlN | AlN | +0.6 (1.94), +3.3 (1.85), +6.1 (1.71), +10.9 (0.643), +14.2 (0.586) | the reference |  |
| Al | Dy5Al2N3F12 (S1) | AlN | +0.2 (0.199), +4.0 (0.191), +6.7 (0.194), +10.4 (0.166) | 34.5 | shapes differ |
| Al | AlN | AlN | +0.5 (0.347), +5.9 (0.365), +9.8 (0.204), +14.6 (0.107) | the reference |  |

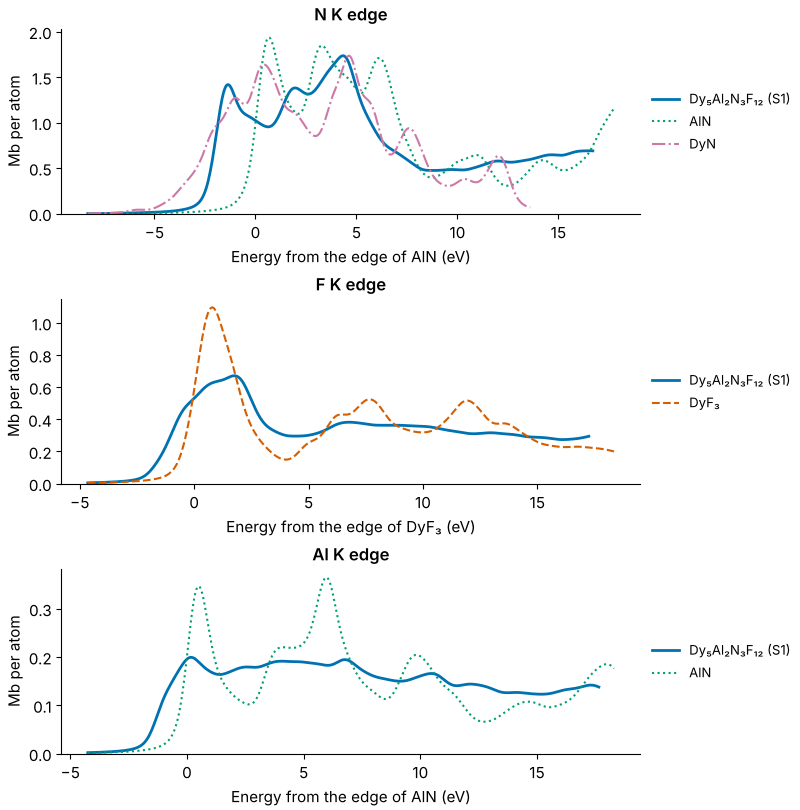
The K edges of a powder of Dy5Al2N3F12 (S1) and of its competing phases, with a whole core hole, in r²SCAN. Lines are broadened by a Gaussian of 0.7 eV and a Lorentzian of 0.4 eV. The hole's lifetime isn't included, and would blur a heavy element's edge much more.

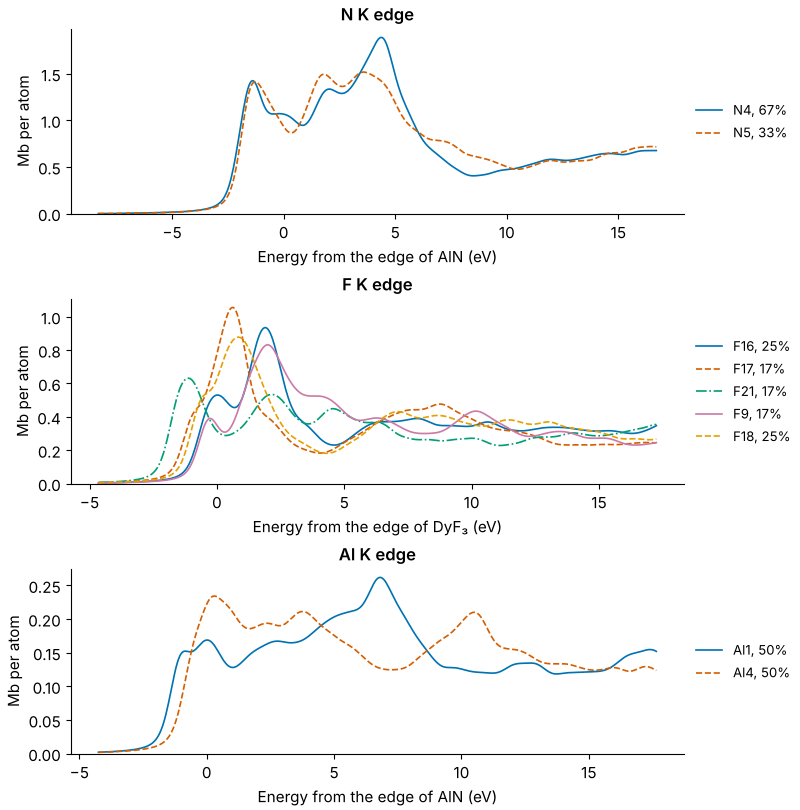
The K edges of single sites of Dy5Al2N3F12 (S1), each with the share of the element's atoms that it stands for.

Each is the whole time from the start to the converged result. Like runs can differ several times over from one machine to another.

```
```

